# Simulated properties of Ti6Sn2PbBr36, polymorph F2

The nominal charges in Ti6Sn2PbBr36 are Ti +4, Sn +4, Pb +4 and Br -1. A structure search gave the polymorphs and their orderings their names. “The learned potential” is the interatomic potential of that search. Our DFT code, like VASP, is a plane-wave DFT code. These logs supplement a report on the compound, whose other calculations supply the inputs that aren't derived here.

F2-3, an ordering of polymorph F2, as relaxed in r²SCAN+rVV10 with no U, in fractional coordinates:
P1; a 10.957, b 13.123, c 13.137, α 79.9, β 65.4, γ 65.3
Ti 0.831 0.168 0.167
Ti 0.500 0.501 0.501
Ti 0.167 0.832 0.833
Ti 0.833 0.832 0.501
Ti 0.167 0.500 0.167
Ti 0.834 0.501 0.833
Sn 0.499 0.834 0.166
Sn 0.166 0.167 0.499
Pb 0.499 0.166 0.834
Br 0.544 0.659 0.500
Br 0.450 0.166 0.660
Br 0.630 0.168 0.326
Br 0.381 0.000 0.498
Br 0.210 0.991 0.832
Br 0.124 0.499 0.008
Br 0.298 0.500 0.659
Br 0.035 0.342 0.833
Br 0.875 0.327 0.167
Br 0.791 0.833 0.341
Br 0.966 0.832 0.992
Br 0.714 0.668 0.167
Br 0.550 0.339 0.835
Br 0.451 0.833 0.000
Br 0.631 0.831 0.659
Br 0.370 0.674 0.833
Br 0.210 0.658 0.167
Br 0.116 0.167 0.333
Br 0.274 0.167 0.005
Br 0.033 0.009 0.167
Br 0.876 0.991 0.501
Br 0.790 0.501 0.674
Br 0.965 0.499 0.325
Br 0.702 0.342 0.501
Br 0.548 0.001 0.166
Br 0.456 0.501 0.342
Br 0.631 0.502 0.991
Br 0.369 0.341 0.167
Br 0.215 0.333 0.498
Br 0.125 0.831 0.675
Br 0.284 0.834 0.333
Br 0.036 0.674 0.500
Br 0.878 0.659 0.832
Br 0.789 0.168 0.008
Br 0.953 0.166 0.667
Br 0.723 0.993 0.833
Ti has 4 Br at 2.32 Å; Sn has 4 Br at 2.45–2.46 Å; Pb has 4 Br at 2.55–2.56 Å.
By those neighbours, no two Ti share an anion; no two Sn share an anion; no two Pb share an anion. All the bonds between cations and anions together form isolated groups.

F2-1, one ordering of polymorph F2, as relaxed in r²SCAN+rVV10 with no U, in fractional coordinates:
I222; a 10.984, b 16.867, c 16.875, α 90.0, β 90.0, γ 90.0
Ti 4g 0.000 0.832 0.000
Ti 8k 0.500 0.332 0.167
Sn 4j 0.000 0.500 0.667
Pb 2d 0.000 0.500 0.000
Br 8k 0.138 0.414 0.086
Br 8k 0.868 0.583 0.750
Br 8k 0.877 0.753 0.921
Br 8k 0.624 0.747 0.754
Br 8k 0.122 0.088 0.079
Br 8k 0.621 0.412 0.753
Br 8k 0.868 0.583 0.416
Br 8k 0.377 0.253 0.088
Br 8k 0.378 0.412 0.913
Ti has 4 Br at 2.32 Å; Sn has 4 Br at 2.46 Å; Pb has 4 Br at 2.55 Å.
By those neighbours, no two Ti share an anion; no two Sn share an anion; no two Pb share an anion. All the bonds between cations and anions together form isolated groups.

F2-6, an ordering of polymorph F2, as relaxed in r²SCAN+rVV10 with no U, in fractional coordinates:
P1; a 10.971, b 13.130, c 13.184, α 80.0, β 65.4, γ 65.3
Ti 0.000 0.500 0.499
Ti 0.000 0.832 0.166
Ti 0.333 0.833 0.500
Ti 0.333 0.500 0.834
Ti 0.666 0.501 0.167
Ti 0.667 0.832 0.834
Sn 0.002 0.166 0.834
Sn 0.669 0.167 0.501
Pb 0.335 0.167 0.167
Br 0.797 0.658 0.500
Br 0.387 0.166 0.338
Br 0.216 0.166 0.668
Br 0.620 0.000 0.501
Br 0.799 0.991 0.166
Br 0.376 0.500 0.992
Br 0.202 0.501 0.342
Br 0.624 0.342 0.167
Br 0.788 0.333 0.833
Br 0.377 0.832 0.658
Br 0.202 0.831 0.009
Br 0.622 0.675 0.833
Br 0.111 0.340 0.167
Br 0.709 0.832 0.992
Br 0.536 0.832 0.342
Br 0.955 0.674 0.166
Br 0.131 0.658 0.833
Br 0.717 0.166 0.666
Br 0.557 0.166 0.995
Br 0.954 0.000 0.833
Br 0.132 0.992 0.500
Br 0.708 0.502 0.325
Br 0.535 0.501 0.676
Br 0.958 0.341 0.499
Br 0.466 0.992 0.833
Br 0.043 0.501 0.658
Br 0.867 0.502 0.009
Br 0.290 0.341 0.833
Br 0.454 0.334 0.501
Br 0.043 0.831 0.325
Br 0.869 0.832 0.676
Br 0.289 0.675 0.500
Br 0.463 0.659 0.167
Br 0.050 0.166 0.000
Br 0.882 0.166 0.334
Br 0.283 0.995 0.167
Ti has 4 Br at 2.32 Å; Sn has 4 Br at 2.45–2.46 Å; Pb has 4 Br at 2.55 Å.
By those neighbours, no two Ti share an anion; no two Sn share an anion; no two Pb share an anion. All the bonds between cations and anions together form isolated groups.

A calculation below may use another cell or other axes, or relax the structure again.

## Charges and bonding of Ti6Sn2PbBr36 in polymorph F2

Values are weighted means over 2 orderings of this polymorph, ordering F2-3 (P1) (46%) and ordering F2-4 (P1) (40%), which together stand for 86% of its weight at 300 K. Each one's share includes the orderings that it stands for, which have no DFT of their own.

Bader's analysis divides space at the surfaces across which the electron density has no gradient, so that each nucleus has a basin. The basins were found in the density of all electrons, rebuilt from the projector-augmented waves, with the weights of Yu and Trinkle in critic2. The smooth valence density was then added up in them, since a grid can't resolve the cusps at the nuclei.

### Ordering F2-3 (P1)

The cell has 45 atoms, and these vectors in Å, which fix the axes x, y and z and all fractional coordinates: a₁ = (10.9574, -0.0005, 0.0024); a₂ = (5.4777, 11.9252, -0.0060); a₃ = (5.4771, -0.0101, 11.9423). The density is that of r²SCAN+rVV10 in VASP at 600 eV, on a 2×2×2 mesh of k-points, and is tabulated on a grid of 160×192×192 points.

```
       N       E                     dE             d eps       ncg     rms          rms(c)
DAV:   1    -0.715874111098E+03   -0.71587E+03   -0.75087E+00  6800   0.256E+01    0.778E+00
DAV:   2    -0.715217437806E+03    0.65667E+00   -0.40727E+00  6760   0.249E+01    0.795E+00
DAV:   3    -0.713965555428E+03    0.12519E+01   -0.95059E-01  7048   0.170E+01    0.123E+00
DAV:   4    -0.714011261596E+03   -0.45706E-01   -0.24067E-01  7216   0.254E+00    0.663E-01
DAV:   5    -0.714010052013E+03    0.12096E-02   -0.48116E-02  7240   0.161E+00    0.368E-01
DAV:   6    -0.714009778656E+03    0.27336E-03   -0.90990E-03  7112   0.663E-01    0.208E-01
DAV:   7    -0.714009472183E+03    0.30647E-03   -0.28487E-03  7128   0.495E-01    0.138E-01
DAV:   8    -0.714009095285E+03    0.37690E-03   -0.69171E-04  6976   0.315E-01    0.265E-02
DAV:   9    -0.714009081292E+03    0.13993E-04   -0.30115E-04  6400   0.667E-02    0.184E-02
DAV:  10    -0.714009076182E+03    0.51093E-05   -0.75517E-06  2880   0.377E-02
   1 F= -.71400908E+03 E0= -.71400908E+03  d E =-.293432E-16
```

This is critic2's table, with the atoms in order of atomic number. Volumes are in bohr³, each of 0.14818 Å³. The last column has the valence electrons in each basin, and the columns cp, ncp and mult, which label the sites, aren't used. Nor are Pop and Lap, the sums of the whole density and its Laplacian, which the cusps spoil.

```
* Integrated atomic properties
# Integrable properties 1 to 4
# Id   cp   ncp   Name  Z   mult     Volume            Pop             Lap          electrons
  1    1    1      Ti   22  --   7.29604143E+01  2.09213049E+01 -7.86154087E+00  1.01604701E+01
  2    2    2      Ti   22  --   7.30194294E+01  2.39439986E+01 -1.42792271E+01  1.01589646E+01
  3    3    3      Ti   22  --   7.29692029E+01  2.22164911E+01 -7.10028429E+00  1.01599917E+01
  4    4    4      Ti   22  --   7.29944439E+01  2.05514280E+01 -5.30429813E+00  1.01594408E+01
  5    5    5      Ti   22  --   7.30137065E+01  2.05701641E+01 -5.05928643E+00  1.01588843E+01
  6    6    6      Ti   22  --   7.30149099E+01  2.07362563E+01 -5.91718537E+00  1.01593849E+01
  7    7    7      Br   35  --   2.71719241E+02  3.45910264E+01  8.80727304E+00  7.46158173E+00
  8    8    8      Br   35  --   2.64790065E+02  3.41608688E+01 -6.38085160E+00  7.34391713E+00
  9    9    9      Br   35  --   2.68287654E+02  3.43030354E+01  3.35089861E+00  7.45799930E+00
  10   10   10     Br   35  --   2.64765886E+02  3.56376853E+01  5.90207674E-01  7.42546641E+00
  11   11   11     Br   35  --   2.70439359E+02  3.53037401E+01  8.66068765E+00  7.45859195E+00
  12   12   12     Br   35  --   2.71211644E+02  3.44005921E+01  1.03656093E+00  7.46223060E+00
  13   13   13     Br   35  --   2.71307624E+02  3.43077554E+01  7.28992149E+00  7.46188685E+00
  14   14   14     Br   35  --   2.72049011E+02  3.53413865E+01  5.32978369E-01  7.45914571E+00
  15   15   15     Br   35  --   2.67103963E+02  3.41924163E+01  4.72962726E+00  7.45944762E+00
  16   16   16     Br   35  --   2.70949313E+02  3.43383508E+01 -5.22878465E-01  7.46001245E+00
  17   17   17     Br   35  --   2.69433213E+02  3.40973189E+01  4.13544035E+00  7.45776786E+00
  18   18   18     Br   35  --   2.68772682E+02  4.27270487E+01 -1.42327504E+00  7.42817591E+00
  19   19   19     Br   35  --   2.63835440E+02  3.39961511E+01 -2.29646822E+01  7.34514436E+00
  20   20   20     Br   35  --   2.67821571E+02  4.31401132E+01 -3.73135200E+00  7.42874395E+00
  21   21   21     Br   35  --   2.69623166E+02  3.39850695E+01  3.04523374E+00  7.46153148E+00
  22   22   22     Br   35  --   2.68270880E+02  3.43322766E+01  6.60675276E-01  7.46036101E+00
  23   23   23     Br   35  --   2.72661614E+02  3.42234515E+01  2.56430945E+00  7.45968953E+00
  24   24   24     Br   35  --   2.65225033E+02  4.70545958E+01  1.59473897E+00  7.42695553E+00
  25   25   25     Br   35  --   2.63939060E+02  3.48473662E+01 -3.31867719E+01  7.34639415E+00
  26   26   26     Br   35  --   2.67390810E+02  3.52319217E+01 -6.49245027E-02  7.45749617E+00
  27   27   27     Br   35  --   2.70682143E+02  3.42551824E+01  2.29344256E+00  7.45938922E+00
  28   28   28     Br   35  --   2.69526691E+02  3.42341679E+01  1.28538940E-01  7.46043807E+00
  29   29   29     Br   35  --   2.71395359E+02  3.46948125E+01  1.66938891E+00  7.46196888E+00
  30   30   30     Br   35  --   2.72414680E+02  3.48815053E+01  6.36797793E-02  7.46026766E+00
  31   31   31     Br   35  --   2.68411126E+02  3.50035571E+01 -4.27816762E-01  7.42881120E+00
  32   32   32     Br   35  --   2.71508738E+02  3.61133148E+01 -1.00442812E+00  7.46195109E+00
  33   33   33     Br   35  --   2.70018838E+02  3.40054506E+01  1.78364628E+00  7.45988450E+00
  34   34   34     Br   35  --   2.71639429E+02  3.43284033E+01  5.66117688E-01  7.46215293E+00
  35   35   35     Br   35  --   2.64688686E+02  3.51620894E+01 -2.17798963E+00  7.42413538E+00
  36   36   36     Br   35  --   2.68127844E+02  3.39297121E+01  5.27065663E-01  7.46001230E+00
  37   37   37     Br   35  --   2.68057992E+02  3.64142143E+01 -2.17907584E+00  7.42774891E+00
  38   38   38     Br   35  --   2.69731773E+02  3.54107535E+01 -5.91232310E-01  7.46166455E+00
  39   39   39     Br   35  --   2.70209195E+02  3.41224371E+01  3.93631013E+00  7.46045655E+00
  40   40   40     Br   35  --   2.69196919E+02  3.42876163E+01 -8.96154342E-01  7.45846304E+00
  41   41   41     Br   35  --   2.67570897E+02  4.95500803E+01 -1.83022153E+01  7.42524754E+00
  42   42   42     Br   35  --   2.63628472E+02  3.72721913E+01  8.27010381E+00  7.34670843E+00
  43   43   43     Sn   50  --   1.27252172E+02  4.67447410E+01  5.77191990E+00  1.22835034E+01
  44   44   44     Sn   50  --   1.27127837E+02  4.68463589E+01  7.70365248E+00  1.22848511E+01
  45   45   45     Pb   82  --   1.61069318E+02  9.78355153E+01  5.96630512E+01  1.46326670E+01
------------------------------------------------------------------------------------------------
  Sum                            1.05298274E+04  1.61424392E+03 -7.40527639E-11  3.67999998E+02
```

critic2 took 21.4 s, reading the grids included, with 16 threads (Intel(R) Xeon(R) Processor).

The basins hold 368.000 of the cell's 368 valence electrons, and fill 1560.36 of its 1560.36 Å³. An atom's charge is the valence count that the calculation gives it, less the electrons N in its basin. Its radius is that of a sphere of the basin's volume.

| Site | Atoms | Fractional position | Valence | N | Charge (e) | Volume (Å³) | Radius (Å) |
| --- | --- | --- | --- | --- | --- | --- | --- |
| Ti1 | 1 | 0.002 0.832 0.167 | 12 | 10.161 | +1.839 | 10.81 | 1.37 |
| Ti2 | 1 | 0.000 0.499 0.501 | 12 | 10.159 | +1.841 | 10.82 | 1.37 |
| Ti3 | 1 | 0.999 0.168 0.833 | 12 | 10.160 | +1.840 | 10.81 | 1.37 |
| Ti4 | 1 | 0.666 0.168 0.501 | 12 | 10.159 | +1.841 | 10.82 | 1.37 |
| Ti5 | 1 | 0.666 0.500 0.167 | 12 | 10.159 | +1.841 | 10.82 | 1.37 |
| Ti6 | 1 | 0.333 0.499 0.833 | 12 | 10.159 | +1.841 | 10.82 | 1.37 |
| Sn1 | 1 | 0.335 0.166 0.166 | 14 | 12.284 | +1.716 | 18.86 | 1.65 |
| Sn2 | 1 | 0.335 0.833 0.499 | 14 | 12.285 | +1.715 | 18.84 | 1.65 |
| Pb | 1 | 0.667 0.834 0.834 | 16 | 14.633 | +1.367 | 23.87 | 1.79 |
| Br1 | 1 | 0.956 0.341 0.500 | 7 | 7.462 | -0.462 | 40.26 | 2.13 |
| Br2 | 1 | 0.890 0.834 0.660 | 7 | 7.344 | -0.344 | 39.24 | 2.11 |
| Br3 | 1 | 0.045 0.832 0.326 | 7 | 7.458 | -0.458 | 39.76 | 2.12 |
| Br4 | 1 | 0.120 0.000 0.498 | 7 | 7.426 | -0.426 | 39.23 | 2.11 |
| Br5 | 1 | 0.958 0.009 0.832 | 7 | 7.459 | -0.459 | 40.07 | 2.12 |
| Br6 | 1 | 0.868 0.501 0.008 | 7 | 7.462 | -0.462 | 40.19 | 2.12 |
| Br7 | 1 | 0.043 0.500 0.659 | 7 | 7.462 | -0.462 | 40.20 | 2.13 |
| Br8 | 1 | 0.132 0.658 0.833 | 7 | 7.459 | -0.459 | 40.31 | 2.13 |
| Br9 | 1 | 0.959 0.673 0.167 | 7 | 7.459 | -0.459 | 39.58 | 2.11 |
| Br10 | 1 | 0.868 0.167 0.341 | 7 | 7.460 | -0.460 | 40.15 | 2.12 |
| Br11 | 1 | 0.042 0.168 0.992 | 7 | 7.458 | -0.458 | 39.93 | 2.12 |
| Br12 | 1 | 0.120 0.332 0.167 | 7 | 7.428 | -0.428 | 39.83 | 2.12 |
| Br13 | 1 | 0.615 0.661 0.835 | 7 | 7.345 | -0.345 | 39.10 | 2.11 |
| Br14 | 1 | 0.549 0.167 0.000 | 7 | 7.429 | -0.429 | 39.69 | 2.12 |
| Br15 | 1 | 0.710 0.169 0.659 | 7 | 7.462 | -0.462 | 39.95 | 2.12 |
| Br16 | 1 | 0.797 0.326 0.833 | 7 | 7.460 | -0.460 | 39.75 | 2.12 |
| Br17 | 1 | 0.624 0.342 0.167 | 7 | 7.460 | -0.460 | 40.40 | 2.13 |
| Br18 | 1 | 0.551 0.833 0.333 | 7 | 7.427 | -0.427 | 39.30 | 2.11 |
| Br19 | 1 | 0.721 0.833 0.005 | 7 | 7.346 | -0.346 | 39.11 | 2.11 |
| Br20 | 1 | 0.800 0.991 0.167 | 7 | 7.457 | -0.457 | 39.62 | 2.11 |
| Br21 | 1 | 0.623 0.009 0.501 | 7 | 7.459 | -0.459 | 40.11 | 2.12 |
| Br22 | 1 | 0.536 0.499 0.674 | 7 | 7.460 | -0.460 | 39.94 | 2.12 |
| Br23 | 1 | 0.710 0.501 0.325 | 7 | 7.462 | -0.462 | 40.22 | 2.13 |
| Br24 | 1 | 0.798 0.658 0.501 | 7 | 7.460 | -0.460 | 40.37 | 2.13 |
| Br25 | 1 | 0.287 0.999 0.166 | 7 | 7.429 | -0.429 | 39.77 | 2.12 |
| Br26 | 1 | 0.202 0.499 0.342 | 7 | 7.462 | -0.462 | 40.23 | 2.13 |
| Br27 | 1 | 0.377 0.498 0.991 | 7 | 7.460 | -0.460 | 40.01 | 2.12 |
| Br28 | 1 | 0.464 0.659 0.167 | 7 | 7.462 | -0.462 | 40.25 | 2.13 |
| Br29 | 1 | 0.287 0.667 0.498 | 7 | 7.424 | -0.424 | 39.22 | 2.11 |
| Br30 | 1 | 0.201 0.169 0.675 | 7 | 7.460 | -0.460 | 39.73 | 2.12 |
| Br31 | 1 | 0.384 0.166 0.333 | 7 | 7.428 | -0.428 | 39.72 | 2.12 |
| Br32 | 1 | 0.464 0.326 0.500 | 7 | 7.462 | -0.462 | 39.97 | 2.12 |
| Br33 | 1 | 0.289 0.341 0.832 | 7 | 7.460 | -0.460 | 40.04 | 2.12 |
| Br34 | 1 | 0.203 0.832 0.008 | 7 | 7.458 | -0.458 | 39.89 | 2.12 |
| Br35 | 1 | 0.380 0.834 0.667 | 7 | 7.425 | -0.425 | 39.65 | 2.12 |
| Br36 | 1 | 0.443 0.007 0.833 | 7 | 7.347 | -0.347 | 39.07 | 2.10 |

For an error bar the charges were found again in r²SCAN with lighter settings: 500 eV, a 2×1×1 mesh, a grid of 144×160×160 points and no rVV10.

```
* Integrated atomic properties
# Integrable properties 1 to 4
# Id   cp   ncp   Name  Z   mult     Volume            Pop             Lap          electrons
  1    1    1      Ti   22  --   7.31532486E+01  2.05971233E+01  9.66885446E+00  1.01631070E+01
  2    2    2      Ti   22  --   7.32026078E+01  2.69968997E+01  2.70332245E+01  1.01610602E+01
  3    3    3      Ti   22  --   7.31573349E+01  2.11942623E+01  1.49418182E+01  1.01620522E+01
  4    4    4      Ti   22  --   7.31803547E+01  2.39044880E+01  1.78626597E+01  1.01615999E+01
  5    5    5      Ti   22  --   7.31982600E+01  2.04273940E+01  9.43607321E+00  1.01609534E+01
  6    6    6      Ti   22  --   7.32045417E+01  2.12957606E+01  1.00992077E+01  1.01616906E+01
  7    7    7      Br   35  --   2.71630043E+02  3.40346603E+01 -1.22476426E+01  7.46103307E+00
  8    8    8      Br   35  --   2.64737020E+02  3.37333050E+01 -2.59131029E+00  7.34350481E+00
  9    9    9      Br   35  --   2.68161965E+02  3.41496256E+01 -5.68001111E+00  7.45695327E+00
  10   10   10     Br   35  --   2.64693784E+02  3.51062588E+01 -4.29150972E-01  7.42402161E+00
  11   11   11     Br   35  --   2.70398463E+02  3.44116806E+01 -5.33782511E+00  7.45855585E+00
  12   12   12     Br   35  --   2.71237933E+02  3.55085547E+01 -2.62622409E-01  7.46157559E+00
  13   13   13     Br   35  --   2.71233970E+02  3.40647790E+01 -1.22713341E+01  7.46127982E+00
  14   14   14     Br   35  --   2.72085056E+02  3.42387213E+01 -1.17041270E+00  7.45853972E+00
  15   15   15     Br   35  --   2.66998727E+02  3.40892231E+01 -4.05037891E+00  7.45858530E+00
  16   16   16     Br   35  --   2.70974619E+02  3.40307166E+01 -6.02596718E-01  7.45955911E+00
  17   17   17     Br   35  --   2.69384510E+02  3.67038901E+01 -6.17784790E+00  7.45777422E+00
  18   18   18     Br   35  --   2.68700119E+02  3.51368572E+01 -2.32157677E+00  7.42678592E+00
  19   19   19     Br   35  --   2.63753965E+02  3.38578430E+01 -1.77044627E-01  7.34519719E+00
  20   20   20     Br   35  --   2.67760234E+02  3.55180156E+01  6.77649355E-01  7.42725903E+00
  21   21   21     Br   35  --   2.69559144E+02  3.39475914E+01 -7.38922781E+00  7.46117514E+00
  22   22   22     Br   35  --   2.68268032E+02  3.55214294E+01 -2.07347148E+00  7.45996064E+00
  23   23   23     Br   35  --   2.72588778E+02  3.38489504E+01 -3.90998637E+00  7.45934002E+00
  24   24   24     Br   35  --   2.65134079E+02  3.38673337E+01 -6.07300116E-01  7.42558869E+00
  25   25   25     Br   35  --   2.63832281E+02  3.48502434E+01  2.70808503E-01  7.34590437E+00
  26   26   26     Br   35  --   2.67382951E+02  3.42666377E+01  4.58916552E-01  7.45643490E+00
  27   27   27     Br   35  --   2.70633189E+02  3.43125325E+01 -6.77728211E+00  7.45891753E+00
  28   28   28     Br   35  --   2.69523553E+02  4.39801775E+01  3.75555498E-02  7.45927725E+00
  29   29   29     Br   35  --   2.71338257E+02  3.55424301E+01 -4.37671717E+00  7.46183554E+00
  30   30   30     Br   35  --   2.72474165E+02  3.61769246E+01  2.54972206E-01  7.45970502E+00
  31   31   31     Br   35  --   2.68292688E+02  3.40954859E+01 -5.62949754E-01  7.42737696E+00
  32   32   32     Br   35  --   2.71527684E+02  3.82460030E+01 -2.10715026E+00  7.46110426E+00
  33   33   33     Br   35  --   2.69946037E+02  3.42496247E+01 -2.32977354E+00  7.45913421E+00
  34   34   34     Br   35  --   2.71678725E+02  3.39839035E+01 -2.29506019E-02  7.46152933E+00
  35   35   35     Br   35  --   2.64543637E+02  3.47289089E+01  4.98047890E-01  7.42270414E+00
  36   36   36     Br   35  --   2.68158664E+02  5.36467207E+01  6.52994630E-01  7.45969057E+00
  37   37   37     Br   35  --   2.67917560E+02  3.41160542E+01  5.40242386E-01  7.42631938E+00
  38   38   38     Br   35  --   2.69719683E+02  4.23746910E+01 -1.99807418E-01  7.46089068E+00
  39   39   39     Br   35  --   2.70101605E+02  3.40143856E+01 -5.31980872E+00  7.45958680E+00
  40   40   40     Br   35  --   2.69197393E+02  3.38952938E+01 -4.42164079E-01  7.45758829E+00
  41   41   41     Br   35  --   2.67401278E+02  3.39410056E+01  3.05083136E+00  7.42386613E+00
  42   42   42     Br   35  --   2.63611467E+02  3.53093071E+01  2.04113766E-01  7.34670359E+00
  43   43   43     Sn   50  --   1.27531606E+02  4.59098717E+01 -6.19048380E-01  1.22891174E+01
  44   44   44     Sn   50  --   1.27410552E+02  4.66446464E+01 -3.14964383E+00  1.22900890E+01
  45   45   45     Pb   82  --   1.61207679E+02  7.34277564E+01 -2.48093425E+00  1.46350735E+01
------------------------------------------------------------------------------------------------
  Sum                            1.05298274E+04  1.58389797E+03 -1.04400932E-11  3.68000001E+02
```

critic2 took 14.8 s, reading the grids included, with 16 threads (AMD EPYC).

Then they were found with those settings in the hybrid HSE06.

```
       N       E                     dE             d eps       ncg     rms          rms(c)
DAV:   1    -0.215112107507E+03   -0.21511E+03   -0.82605E+00  1648   0.236E+01    0.335E+00
DAV:   2    -0.214874455337E+03    0.23765E+00   -0.94397E-01  1752   0.661E+00    0.158E+00
DAV:   3    -0.214900250195E+03   -0.25795E-01   -0.27972E-01  1712   0.346E+00    0.118E+00
DAV:   4    -0.214884696033E+03    0.15554E-01   -0.52085E-02  1760   0.152E+00    0.790E-01
DAV:   5    -0.214876680063E+03    0.80160E-02   -0.17090E-02  1352   0.912E-01    0.504E-01
DAV:   6    -0.214877441140E+03   -0.76108E-03   -0.17402E-02  1264   0.492E-01    0.375E-01
DAV:   7    -0.214876443028E+03    0.99811E-03   -0.14121E-03   744   0.504E-01    0.267E-01
DAV:   8    -0.214876424885E+03    0.18144E-04   -0.10674E-03   616   0.324E-01    0.206E-01
DAV:   9    -0.214876364047E+03    0.60838E-04   -0.92159E-04   568   0.440E-01    0.151E-01
DAV:  10    -0.214876375464E+03   -0.11417E-04   -0.75122E-04   544   0.319E-01    0.114E-01
DAV:  11    -0.214876429301E+03   -0.53837E-04   -0.71279E-04   544   0.372E-01    0.851E-02
DAV:  12    -0.214876496431E+03   -0.67130E-04   -0.69687E-04   512   0.319E-01    0.663E-02
DAV:  13    -0.214876567369E+03   -0.70938E-04   -0.64001E-04   496   0.356E-01    0.490E-02
DAV:  14    -0.214876635868E+03   -0.68499E-04   -0.59799E-04   496   0.299E-01
   1 F= -.21487664E+03 E0= -.21487664E+03  d E =-.856950E-29
```

```
* Integrated atomic properties
# Integrable properties 1 to 4
# Id   cp   ncp   Name  Z   mult     Volume            Pop             Lap          electrons
  1    1    1      Ti   22  --   7.27656960E+01  2.05389565E+01  9.45716133E+00  1.01053825E+01
  2    2    2      Ti   22  --   7.28186218E+01  2.69398220E+01  2.83029286E+01  1.01033914E+01
  3    3    3      Ti   22  --   7.27704393E+01  2.11362058E+01  1.52074222E+01  1.01043939E+01
  4    4    4      Ti   22  --   7.27974734E+01  2.38470776E+01  1.88567470E+01  1.01040246E+01
  5    5    5      Ti   22  --   7.28120199E+01  2.03693716E+01  9.66486759E+00  1.01032291E+01
  6    6    6      Ti   22  --   7.28166591E+01  2.12377582E+01  1.06096678E+01  1.01039505E+01
  7    7    7      Br   35  --   2.71767733E+02  3.40485319E+01 -1.27618983E+01  7.47512676E+00
  8    8    8      Br   35  --   2.65265471E+02  3.37414232E+01 -2.48968801E+00  7.35129299E+00
  9    9    9      Br   35  --   2.68305356E+02  3.41641835E+01 -5.52321186E+00  7.47134802E+00
  10   10   10     Br   35  --   2.64826484E+02  3.51107802E+01 -2.91660150E-01  7.42813176E+00
  11   11   11     Br   35  --   2.70620571E+02  3.44259337E+01 -5.57700041E+00  7.47278022E+00
  12   12   12     Br   35  --   2.71394733E+02  3.55228050E+01 -3.29194136E-01  7.47593293E+00
  13   13   13     Br   35  --   2.71395329E+02  3.40788980E+01 -1.29059109E+01  7.47564015E+00
  14   14   14     Br   35  --   2.72328932E+02  3.42530871E+01 -1.10812793E+00  7.47294389E+00
  15   15   15     Br   35  --   2.67078737E+02  3.41042232E+01 -4.08456546E+00  7.47336300E+00
  16   16   16     Br   35  --   2.71115851E+02  3.40447988E+01 -7.06441967E-01  7.47364120E+00
  17   17   17     Br   35  --   2.69551452E+02  3.67185244E+01 -6.26940329E+00  7.47234614E+00
  18   18   18     Br   35  --   2.68743128E+02  3.51404773E+01 -2.27316379E+00  7.43012922E+00
  19   19   19     Br   35  --   2.64190310E+02  3.38658715E+01 -5.26872754E-01  7.35283161E+00
  20   20   20     Br   35  --   2.67877513E+02  3.55215566E+01  6.99588579E-01  7.43056159E+00
  21   21   21     Br   35  --   2.69695712E+02  3.39617747E+01 -7.83537166E+00  7.47535935E+00
  22   22   22     Br   35  --   2.68339677E+02  3.55359052E+01 -2.07927686E+00  7.47421104E+00
  23   23   23     Br   35  --   2.72755636E+02  3.38629495E+01 -4.02921791E+00  7.47351584E+00
  24   24   24     Br   35  --   2.65236356E+02  3.38709275E+01 -5.23717259E-01  7.42898781E+00
  25   25   25     Br   35  --   2.64330310E+02  3.48580205E+01  2.58954675E-01  7.35336092E+00
  26   26   26     Br   35  --   2.67542587E+02  3.42817056E+01  3.98323823E-01  7.47129402E+00
  27   27   27     Br   35  --   2.70854934E+02  3.43266533E+01 -7.16255483E+00  7.47311306E+00
  28   28   28     Br   35  --   2.69689911E+02  4.39950014E+01 -3.47567866E-01  7.47398124E+00
  29   29   29     Br   35  --   2.71475504E+02  3.55563656E+01 -4.47797209E+00  7.47586996E+00
  30   30   30     Br   35  --   2.72717494E+02  3.61910412E+01  1.16972701E-01  7.47404944E+00
  31   31   31     Br   35  --   2.68471971E+02  3.40987062E+01 -4.12031822E-01  7.43046335E+00
  32   32   32     Br   35  --   2.71668046E+02  3.82600148E+01 -2.17546335E+00  7.47525240E+00
  33   33   33     Br   35  --   2.70121589E+02  3.42644331E+01 -2.77250987E+00  7.47391391E+00
  34   34   34     Br   35  --   2.71895733E+02  3.39979050E+01  3.92978311E-02  7.47574649E+00
  35   35   35     Br   35  --   2.64611311E+02  3.47335589E+01  6.80465516E-01  7.42695975E+00
  36   36   36     Br   35  --   2.68298428E+02  5.36613912E+01  4.91670544E-01  7.47418367E+00
  37   37   37     Br   35  --   2.68017639E+02  3.41193762E+01  4.06340190E-01  7.42944682E+00
  38   38   38     Br   35  --   2.69772766E+02  4.23888483E+01  2.82999135E-02  7.47490977E+00
  39   39   39     Br   35  --   2.70257506E+02  3.40288272E+01 -5.51198785E+00  7.47401544E+00
  40   40   40     Br   35  --   2.69345727E+02  3.39098933E+01 -4.19831475E-01  7.47205584E+00
  41   41   41     Br   35  --   2.67530421E+02  3.39448604E+01  3.21782841E+00  7.42744356E+00
  42   42   42     Br   35  --   2.64107330E+02  3.53172217E+01  4.30462080E-01  7.35419764E+00
  43   43   43     Sn   50  --   1.26822530E+02  4.58991910E+01 -9.23961406E-01  1.22787708E+01
  44   44   44     Sn   50  --   1.26688950E+02  4.66338484E+01 -3.59755657E+00  1.22795692E+01
  45   45   45     Pb   82  --   1.58336867E+02  7.33913307E+01 -1.75083894E+00  1.45988883E+01
------------------------------------------------------------------------------------------------
  Sum                            1.05298274E+04  1.58390004E+03 -4.95312680E-11  3.68000001E+02
```

The error bar is the root of the sum of the squares of the two changes in each element's mean. It covers the settings and the choice between these two functionals, and not the choice of how to divide space.

| Element | First run (e) | Lighter settings (e) | HSE06 (e) | ± |
| --- | --- | --- | --- | --- |
| Ti | +1.840 | +1.838 | +1.896 | 0.058 |
| Sn | +1.716 | +1.710 | +1.721 | 0.012 |
| Pb | +1.367 | +1.365 | +1.401 | 0.036 |
| Br | -0.440 | -0.439 | -0.451 | 0.011 |

Hirshfeld's rule divides space otherwise. It shares the density at each point among the atoms in proportion to their free, neutral densities, and usually gives smaller charges. Here it was applied to the smooth valence density of the first run.

```
* Integrated atomic properties
# Integrable properties 1 to 4
# Id   cp   ncp   Name  Z   mult     Volume            Pop             Lap          electrons
  1    1    1      Ti   22  --   2.19854813E+02  2.24664421E+01  2.48523674E+00  1.16443210E+01
  2    2    2      Ti   22  --   2.21533652E+02  2.54910255E+01  2.43409738E+00  1.16448443E+01
  3    3    3      Ti   22  --   2.20230314E+02  2.37626059E+01  2.46056490E+00  1.16448777E+01
  4    4    4      Ti   22  --   2.20578438E+02  2.20975556E+01  2.49566277E+00  1.16443792E+01
  5    5    5      Ti   22  --   2.21542641E+02  2.21172812E+01  2.50212392E+00  1.16448375E+01
  6    6    6      Ti   22  --   2.21019544E+02  2.22832662E+01  2.49342563E+00  1.16452079E+01
  7    7    7      Br   35  --   2.34967937E+02  3.42084758E+01 -5.94452227E-01  7.09428739E+00
  8    8    8      Br   35  --   2.37082437E+02  3.39190358E+01 -3.97813576E-01  7.10647835E+00
  9    9    9      Br   35  --   2.32456069E+02  3.39218504E+01 -6.05149256E-01  7.09212126E+00
  10   10   10     Br   35  --   2.35013213E+02  3.53080588E+01 -5.01437864E-01  7.10263458E+00
  11   11   11     Br   35  --   2.35108392E+02  3.49251554E+01 -5.94143130E-01  7.09531226E+00
  12   12   12     Br   35  --   2.34898225E+02  3.40166023E+01 -6.18156386E-01  7.09348919E+00
  13   13   13     Br   35  --   2.34776102E+02  3.39240157E+01 -5.98577162E-01  7.09339799E+00
  14   14   14     Br   35  --   2.36465267E+02  3.49627456E+01 -6.03473927E-01  7.09581502E+00
  15   15   15     Br   35  --   2.30918099E+02  3.38061621E+01 -6.20120749E-01  7.08841969E+00
  16   16   16     Br   35  --   2.34968971E+02  3.39560661E+01 -6.11279756E-01  7.09297756E+00
  17   17   17     Br   35  --   2.33839483E+02  3.37160028E+01 -5.98888206E-01  7.09170217E+00
  18   18   18     Br   35  --   2.37166365E+02  4.23937495E+01 -5.22597146E-01  7.10166939E+00
  19   19   19     Br   35  --   2.35368830E+02  3.37480382E+01 -4.14264424E-01  7.10144262E+00
  20   20   20     Br   35  --   2.37017639E+02  4.28095082E+01 -5.15782908E-01  7.10495823E+00
  21   21   21     Br   35  --   2.33325657E+02  3.36014132E+01 -6.15897562E-01  7.09314076E+00
  22   22   22     Br   35  --   2.31714200E+02  3.39461909E+01 -6.13949161E-01  7.08954344E+00
  23   23   23     Br   35  --   2.36076856E+02  3.38420192E+01 -6.08791683E-01  7.09352801E+00
  24   24   24     Br   35  --   2.34944039E+02  4.67252073E+01 -5.15117773E-01  7.10440606E+00
  25   25   25     Br   35  --   2.35969640E+02  3.46031866E+01 -4.06358873E-01  7.10663501E+00
  26   26   26     Br   35  --   2.32404045E+02  3.48499160E+01 -6.10345653E-01  7.09073931E+00
  27   27   27     Br   35  --   2.35380054E+02  3.38764318E+01 -6.00926021E-01  7.09592157E+00
  28   28   28     Br   35  --   2.33849238E+02  3.38512342E+01 -6.11856870E-01  7.09273314E+00
  29   29   29     Br   35  --   2.34986465E+02  3.43117991E+01 -6.16804936E-01  7.09418220E+00
  30   30   30     Br   35  --   2.36774516E+02  3.45025094E+01 -5.87811836E-01  7.09655920E+00
  31   31   31     Br   35  --   2.38137764E+02  3.46765465E+01 -4.93203170E-01  7.10861896E+00
  32   32   32     Br   35  --   2.35299899E+02  3.57300600E+01 -6.02588801E-01  7.09391815E+00
  33   33   33     Br   35  --   2.34186477E+02  3.36231462E+01 -6.09291573E-01  7.09278897E+00
  34   34   34     Br   35  --   2.35789318E+02  3.39483844E+01 -6.07609453E-01  7.09741888E+00
  35   35   35     Br   35  --   2.34064936E+02  3.48291131E+01 -5.08618215E-01  7.09795708E+00
  36   36   36     Br   35  --   2.32628739E+02  3.35469779E+01 -6.04022268E-01  7.09251843E+00
  37   37   37     Br   35  --   2.37271729E+02  3.60845589E+01 -5.01534427E-01  7.10489151E+00
  38   38   38     Br   35  --   2.32862984E+02  3.50240437E+01 -6.25463352E-01  7.09020333E+00
  39   39   39     Br   35  --   2.33738509E+02  3.37402519E+01 -6.11465789E-01  7.09354664E+00
  40   40   40     Br   35  --   2.33279274E+02  3.39052829E+01 -6.08457290E-01  7.09145696E+00
  41   41   41     Br   35  --   2.36932395E+02  4.92214240E+01 -5.18388540E-01  7.10343105E+00
  42   42   42     Br   35  --   2.36022671E+02  3.70272400E+01 -4.08614224E-01  7.10616568E+00
  43   43   43     Sn   50  --   2.42722563E+02  4.80323188E+01  1.93639651E+00  1.35442084E+01
  44   44   44     Sn   50  --   2.41517800E+02  4.81330369E+01  1.94592764E+00  1.35445817E+01
  45   45   45     Pb   82  --   2.65141245E+02  9.87779805E+01  1.52981870E+00  1.55577300E+01
------------------------------------------------------------------------------------------------
  Sum                            1.05298274E+04  1.61424392E+03  4.74315320E-09  3.67999998E+02
```

critic2 took 31.8 s, reading the grids included, with 16 threads (Intel(R) Xeon(R) Processor).

| Element | Valence | Mean N | Hirshfeld charge (e) | Bader charge (e) |
| --- | --- | --- | --- | --- |
| Ti | 12 | 11.645 | +0.355 | +1.840 |
| Sn | 14 | 13.544 | +0.456 | +1.716 |
| Pb | 16 | 15.558 | +0.442 | +1.367 |
| Br | 7 | 7.097 | -0.097 | -0.440 |

The nominal charges are oxidation states that were assumed with the composition, and not calculated, so they need not be this structure's. Against them the mean Bader charges are Ti +1.84 for +4 (46%), Sn +1.72 for +4 (43%), Pb +1.37 for +4 (34%) and Br -0.44 for -1 (44%).

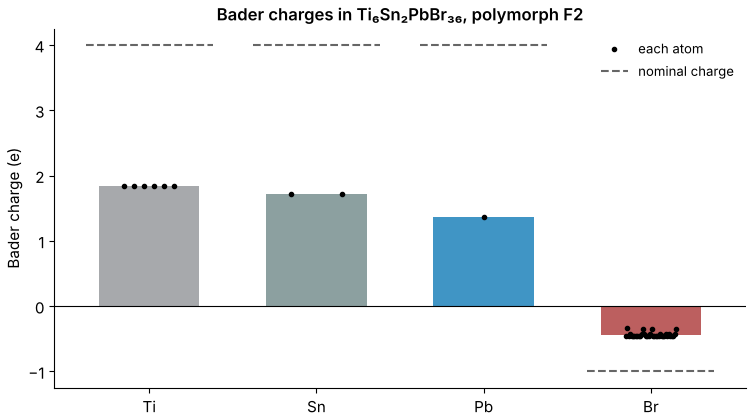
Ordering F2-3 (P1). The Bader charge of each atom (dots) and each element's mean (bars), with the assumed nominal charges (dashed).

Neighbours are pairs with no third atom in the sphere that they span, and within 1.2 times either atom's nearest distance, with each distance scaled by the two covalent radii. A contact with under a fifth of the density of the densest one between the same elements is left out, as is one whose line dips twice. Along each pair's straight line the density of all electrons was interpolated, and its least value found. That lies close to the bond critical point of an unbent bond. It is low where closed shells touch, and higher where electrons are shared. Its place divides the distance into two radii.

| Pair | Distance (Å) | In the cell | Least density (e/Å³) | First radius (Å) | Second radius (Å) |
| --- | --- | --- | --- | --- | --- |
| Ti1–Br3 | 2.321 | 1 | 0.615 | 1.07 | 1.25 |
| Ti1–Br34 | 2.321 | 1 | 0.615 | 1.07 | 1.25 |
| Ti2–Br24 | 2.321 | 1 | 0.614 | 1.07 | 1.25 |
| Ti3–Br5 | 2.321 | 1 | 0.615 | 1.07 | 1.25 |
| Ti4–Br21 | 2.321 | 1 | 0.614 | 1.07 | 1.25 |
| Ti5–Br17 | 2.321 | 1 | 0.614 | 1.07 | 1.25 |
| Ti6–Br8 | 2.321 | 1 | 0.615 | 1.07 | 1.25 |
| Ti2–Br1 | 2.322 | 1 | 0.612 | 1.07 | 1.25 |
| Ti3–Br16 | 2.322 | 1 | 0.612 | 1.07 | 1.25 |
| Ti3–Br11 | 2.322 | 1 | 0.613 | 1.07 | 1.25 |
| Ti4–Br10 | 2.322 | 1 | 0.613 | 1.07 | 1.25 |
| Ti5–Br28 | 2.322 | 1 | 0.613 | 1.07 | 1.25 |
| Ti6–Br33 | 2.322 | 1 | 0.613 | 1.07 | 1.25 |
| Ti1–Br20 | 2.323 | 1 | 0.612 | 1.07 | 1.25 |
| Ti2–Br7 | 2.323 | 1 | 0.611 | 1.07 | 1.25 |
| Ti2–Br26 | 2.323 | 1 | 0.611 | 1.07 | 1.25 |
| Ti3–Br30 | 2.323 | 1 | 0.611 | 1.07 | 1.25 |
| Ti4–Br32 | 2.323 | 1 | 0.611 | 1.07 | 1.25 |
| Ti4–Br15 | 2.323 | 1 | 0.611 | 1.07 | 1.25 |
| Ti5–Br23 | 2.323 | 1 | 0.611 | 1.05 | 1.28 |
| Ti5–Br6 | 2.323 | 1 | 0.611 | 1.07 | 1.25 |
| Ti6–Br22 | 2.323 | 1 | 0.611 | 1.07 | 1.25 |
| Ti1–Br9 | 2.324 | 1 | 0.610 | 1.05 | 1.28 |
| Ti6–Br27 | 2.324 | 1 | 0.610 | 1.05 | 1.28 |
| Sn2–Br35 | 2.454 | 1 | 0.569 | 1.15 | 1.30 |
| Sn2–Br18 | 2.455 | 1 | 0.568 | 1.15 | 1.30 |
| Sn1–Br25 | 2.457 | 1 | 0.566 | 1.15 | 1.30 |
| Sn1–Br14 | 2.457 | 1 | 0.566 | 1.15 | 1.30 |
| Sn1–Br31 | 2.457 | 1 | 0.566 | 1.15 | 1.30 |
| Sn1–Br12 | 2.458 | 1 | 0.565 | 1.16 | 1.30 |
| Sn2–Br4 | 2.458 | 1 | 0.565 | 1.16 | 1.30 |
| Sn2–Br29 | 2.458 | 1 | 0.565 | 1.16 | 1.30 |
| Pb–Br2 | 2.553 | 1 | 0.518 | 1.25 | 1.30 |
| Pb–Br19 | 2.554 | 1 | 0.517 | 1.25 | 1.30 |
| Pb–Br13 | 2.555 | 1 | 0.516 | 1.25 | 1.30 |
| Pb–Br36 | 2.556 | 1 | 0.515 | 1.25 | 1.30 |

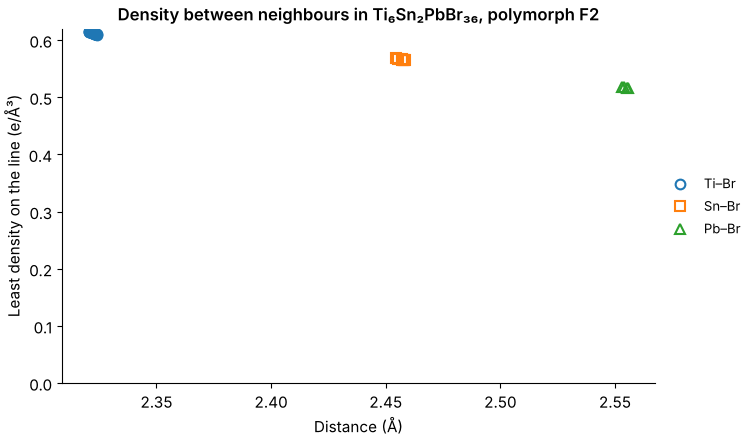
Ordering F2-3 (P1). The least electron density on the straight line between each pair of neighbours, against their distance.

This is the density in e/Å³ along the densest contact of each pair of elements, against the share of the way from the first atom to the second.

| Share | Ti–Br, 2.32 Å | Sn–Br, 2.45 Å | Pb–Br, 2.55 Å |
| --- | --- | --- | --- |
| 0.15 | 10.3 | 25.3 | 29.7 |
| 0.20 | 6.95 | 13.3 | 13.2 |
| 0.25 | 3.85 | 5.49 | 5.77 |
| 0.30 | 1.97 | 2.24 | 2.53 |
| 0.35 | 1.07 | 1.08 | 1.24 |
| 0.40 | 0.709 | 0.684 | 0.738 |
| 0.45 | 0.615 | 0.575 | 0.557 |
| 0.50 | 0.656 | 0.583 | 0.518 |
| 0.55 | 0.784 | 0.664 | 0.568 |
| 0.60 | 0.983 | 0.815 | 0.698 |
| 0.65 | 1.26 | 1.04 | 0.907 |
| 0.70 | 1.67 | 1.37 | 1.23 |
| 0.75 | 2.74 | 2.16 | 1.89 |
| 0.80 | 7.4 | 5.54 | 4.56 |
| 0.85 | 29 | 22.7 | 19 |

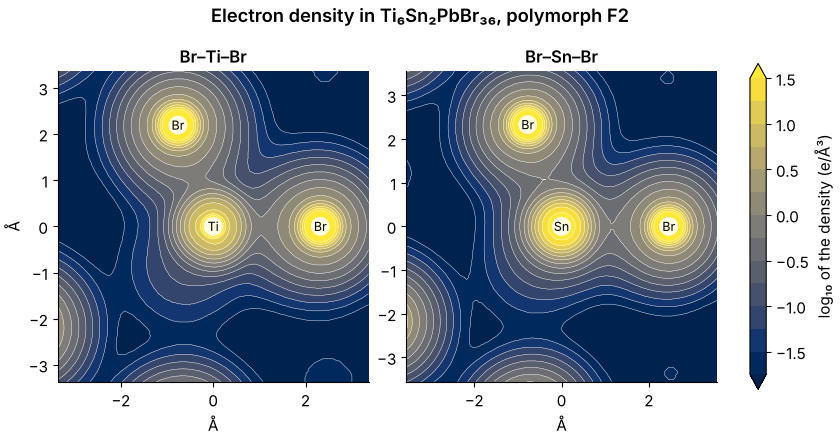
Ordering F2-3 (P1). The density of all electrons in planes through Br–Ti–Br and Br–Sn–Br, with contours a quarter of a decade apart. Atoms within 0.35 Å of a plane are labelled.

The electron localisation function, ELF, is near 1 where electrons pair, 0.5 in a uniform gas, and near 0 between closed shells. It was found from the smooth valence orbitals on a grid of 70×80×80 points, so it is only qualitative near a nucleus, and means nothing inside the cores. These are its values along the same lines.

| Share | Ti–Br | Sn–Br | Pb–Br |
| --- | --- | --- | --- |
| 0.25 | 0.76 | 0.11 | 0.15 |
| 0.30 | 0.59 | 0.22 | 0.25 |
| 0.35 | 0.35 | 0.30 | 0.36 |
| 0.40 | 0.25 | 0.33 | 0.38 |
| 0.45 | 0.34 | 0.41 | 0.36 |
| 0.50 | 0.57 | 0.57 | 0.45 |
| 0.55 | 0.75 | 0.72 | 0.61 |
| 0.60 | 0.82 | 0.78 | 0.72 |
| 0.65 | 0.84 | 0.79 | 0.76 |
| 0.70 | 0.82 | 0.77 | 0.76 |
| 0.75 | 0.78 | 0.72 | 0.72 |

| Pair | Mean ELF where the density is least |
| --- | --- |
| Ti–Br | 0.38 |
| Sn–Br | 0.47 |
| Pb–Br | 0.42 |

Its maxima above 0.6 that lie over 0.45 Å from every nucleus mark bonding pairs, lone pairs, or the closed outer shell of an anion or a cation. One this close to a heavy atom can lie inside its core. In a void with almost no density the function is unreliable. Those over 0.5 Å beyond the nearest atom's covalent radius aren't listed. This is the highest beside each site.

| Nearest site | ELF | Fractional position | Distance (Å) | Next nearest | Its distance (Å) |
| --- | --- | --- | --- | --- | --- |
| Br2 | 0.91 | 0.857 0.900 0.638 | 0.84 | Pb | 2.82 |
| Br19 | 0.91 | 0.714 0.775 0.038 | 0.83 | Pb | 2.85 |
| Br36 | 0.91 | 0.400 0.025 0.900 | 0.82 | Pb | 2.85 |
| Br13 | 0.91 | 0.600 0.638 0.900 | 0.83 | Pb | 2.87 |
| Br25 | 0.91 | 0.357 0.962 0.112 | 0.82 | Sn1 | 2.76 |
| Br4 | 0.91 | 0.086 0.025 0.562 | 0.82 | Sn2 | 2.75 |
| Br14 | 0.91 | 0.571 0.112 0.962 | 0.82 | Sn1 | 2.78 |
| Br35 | 0.91 | 0.300 0.875 0.712 | 0.84 | Sn2 | 2.78 |
| Br18 | 0.91 | 0.529 0.900 0.312 | 0.84 | Sn2 | 2.78 |
| Br29 | 0.91 | 0.343 0.638 0.438 | 0.81 | Sn2 | 2.79 |
| Br31 | 0.91 | 0.414 0.100 0.350 | 0.82 | Sn1 | 2.78 |
| Br12 | 0.91 | 0.143 0.388 0.162 | 0.85 | Sn1 | 2.80 |
| Br24 | 0.90 | 0.771 0.712 0.538 | 0.81 | Ti2 | 2.81 |
| Br21 | 0.90 | 0.629 0.962 0.550 | 0.81 | Ti4 | 2.82 |
| Br17 | 0.90 | 0.686 0.275 0.162 | 0.85 | Ti5 | 2.89 |
| Br27 | 0.90 | 0.329 0.550 0.038 | 0.83 | Ti6 | 2.86 |
| Br8 | 0.90 | 0.143 0.712 0.800 | 0.80 | Ti6 | 2.80 |
| Br23 | 0.90 | 0.657 0.488 0.388 | 0.82 | Ti5 | 2.84 |
| Br30 | 0.90 | 0.257 0.112 0.638 | 0.82 | Ti3 | 2.83 |
| Br5 | 0.90 | 0.000 0.950 0.862 | 0.85 | Ti3 | 2.82 |
| Br10 | 0.90 | 0.900 0.125 0.288 | 0.84 | Ti4 | 2.84 |
| Br6 | 0.90 | 0.914 0.450 0.962 | 0.81 | Ti5 | 2.84 |
| Br26 | 0.90 | 0.229 0.462 0.288 | 0.81 | Ti2 | 2.82 |
| Br34 | 0.90 | 0.200 0.862 0.950 | 0.81 | Ti1 | 2.86 |
| Br32 | 0.90 | 0.471 0.388 0.488 | 0.82 | Ti4 | 2.81 |
| Br3 | 0.90 | 0.986 0.825 0.388 | 0.82 | Ti1 | 2.82 |
| Br22 | 0.90 | 0.529 0.550 0.625 | 0.85 | Ti6 | 2.86 |
| Br28 | 0.90 | 0.471 0.712 0.125 | 0.83 | Ti5 | 2.85 |
| Br15 | 0.90 | 0.714 0.112 0.700 | 0.83 | Ti4 | 2.80 |
| Br11 | 0.90 | 0.000 0.138 0.050 | 0.84 | Ti3 | 2.81 |
| Br7 | 0.90 | 0.971 0.538 0.712 | 0.83 | Ti2 | 2.78 |
| Br16 | 0.90 | 0.786 0.388 0.850 | 0.82 | Ti3 | 2.83 |
| Br1 | 0.90 | 0.014 0.275 0.500 | 0.83 | Ti2 | 2.88 |
| Br20 | 0.90 | 0.743 0.025 0.225 | 0.81 | Ti1 | 2.81 |
| Br9 | 0.90 | 0.943 0.638 0.225 | 0.82 | Ti1 | 2.79 |
| Br33 | 0.90 | 0.286 0.300 0.888 | 0.82 | Ti6 | 2.79 |
| Ti2 | 0.86 | 0.043 0.462 0.500 | 0.52 | Br1 | 2.17 |
| Ti4 | 0.86 | 0.714 0.138 0.500 | 0.51 | Br10 | 2.16 |
| Ti6 | 0.86 | 0.371 0.462 0.838 | 0.50 | Br33 | 2.16 |
| Ti5 | 0.86 | 0.671 0.538 0.162 | 0.50 | Br28 | 2.15 |
| Ti1 | 0.86 | 0.957 0.838 0.200 | 0.49 | Br20 | 2.16 |
| Ti3 | 0.86 | 0.043 0.138 0.838 | 0.50 | Br11 | 2.13 |

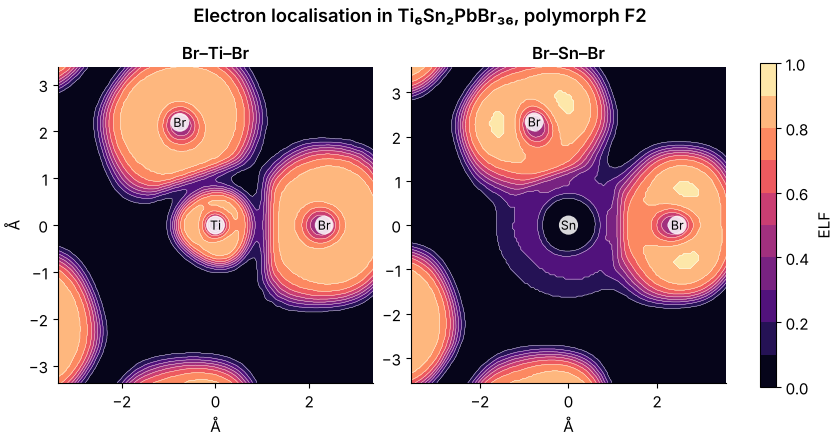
Ordering F2-3 (P1). The electron localisation function of the valence electrons in planes through Br–Ti–Br and Br–Sn–Br. Atoms within 0.35 Å of a plane are labelled, and values inside their cores mean nothing. Any specks or ragged edges where the density is low are numerical noise.

VASP averages an electron's electrostatic energy in the smooth density over a small sphere round each nucleus. Between atoms of one element, a lower energy tends to bind the core electrons more tightly. It isn't a core level, which also feels exchange and correlation, and the true shape of the atom's own shells inside its sphere. So calculated core levels can split by more or less. These are VASP's values in eV, with the atoms in order of atomic number.

```
 average (electrostatic) potential at core
       1-110.0887       2-110.0687       3-110.0764       4-110.0777       5-110.0667
       6-110.0683       7 -69.7853       8 -69.8318       9 -69.8154      10 -69.8710
      11 -69.7959      12 -69.7845      13 -69.7869      14 -69.7833      15 -69.8243
      16 -69.7981      17 -69.8033      18 -69.8468      19 -69.8389      20 -69.8419
      21 -69.7968      22 -69.8044      23 -69.7831      24 -69.8630      25 -69.8313
      26 -69.8219      27 -69.7942      28 -69.7933      29 -69.7865      30 -69.7811
      31 -69.8451      32 -69.7878      33 -69.7936      34 -69.7805      35 -69.8790
      36 -69.8043      37 -69.8501      38 -69.8026      39 -69.7879      40 -69.8143
      41 -69.8597      42 -69.8293      43 -86.7718      44 -86.7853      45 -61.7125
```

| Site | Energy at the core (eV) | Below the element's mean (eV) | Madelung potential of the Bader charges (V) | Of the nominal charges (V) |
| --- | --- | --- | --- | --- |
| Ti1 | -110.089 | +0.01 | -13.01 | -28.55 |
| Ti2 | -110.069 | -0.01 | -13.01 | -28.38 |
| Ti3 | -110.076 | 0.00 | -13.00 | -28.48 |
| Ti4 | -110.078 | 0.00 | -13.02 | -28.44 |
| Ti5 | -110.067 | -0.01 | -13.01 | -28.38 |
| Ti6 | -110.068 | -0.01 | -12.99 | -28.42 |
| Sn1 | -86.772 | -0.01 | -11.61 | -26.98 |
| Sn2 | -86.785 | +0.01 | -11.59 | -27.08 |
| Pb | -61.712 | 0.00 | -9.32 | -26.16 |
| Br1 | -69.785 | -0.03 | +4.83 | +10.33 |
| Br2 | -69.832 | +0.02 | +2.88 | +9.22 |
| Br3 | -69.815 | 0.00 | +4.80 | +10.22 |
| Br4 | -69.871 | +0.06 | +4.12 | +9.60 |
| Br5 | -69.796 | -0.02 | +4.79 | +10.36 |
| Br6 | -69.784 | -0.03 | +4.79 | +10.35 |
| Br7 | -69.787 | -0.03 | +4.80 | +10.36 |
| Br8 | -69.783 | -0.03 | +4.80 | +10.41 |
| Br9 | -69.824 | +0.01 | +4.77 | +10.11 |
| Br10 | -69.798 | -0.02 | +4.79 | +10.23 |
| Br11 | -69.803 | -0.01 | +4.78 | +10.20 |
| Br12 | -69.847 | +0.03 | +4.09 | +9.57 |
| Br13 | -69.839 | +0.03 | +2.84 | +9.11 |
| Br14 | -69.842 | +0.03 | +4.11 | +9.75 |
| Br15 | -69.797 | -0.02 | +4.80 | +10.34 |
| Br16 | -69.804 | -0.01 | +4.79 | +10.19 |
| Br17 | -69.783 | -0.03 | +4.80 | +10.28 |
| Br18 | -69.863 | +0.05 | +4.15 | +9.68 |
| Br19 | -69.831 | +0.02 | +2.90 | +9.25 |
| Br20 | -69.822 | +0.01 | +4.78 | +10.16 |
| Br21 | -69.794 | -0.02 | +4.81 | +10.38 |
| Br22 | -69.793 | -0.02 | +4.82 | +10.28 |
| Br23 | -69.787 | -0.03 | +4.82 | +10.29 |
| Br24 | -69.781 | -0.03 | +4.82 | +10.45 |
| Br25 | -69.845 | +0.03 | +4.15 | +9.84 |
| Br26 | -69.788 | -0.03 | +4.81 | +10.27 |
| Br27 | -69.794 | -0.02 | +4.80 | +10.23 |
| Br28 | -69.781 | -0.03 | +4.84 | +10.46 |
| Br29 | -69.879 | +0.07 | +4.08 | +9.51 |
| Br30 | -69.804 | -0.01 | +4.82 | +10.24 |
| Br31 | -69.850 | +0.04 | +4.13 | +9.67 |
| Br32 | -69.803 | -0.01 | +4.79 | +10.20 |
| Br33 | -69.788 | -0.03 | +4.83 | +10.32 |
| Br34 | -69.814 | 0.00 | +4.75 | +10.25 |
| Br35 | -69.860 | +0.05 | +4.08 | +9.69 |
| Br36 | -69.829 | +0.02 | +2.89 | +9.21 |

The Madelung potentials are Ewald sums over point charges at the other nuclei. A higher one binds electrons more tightly, but it leaves out the atom's own charge and the shapes of its neighbours, so it need not follow small shifts. Their energy, E = ½ Σ qV, is -2.97 eV per atom with the Bader charges and -15.16 with the nominal ones.

### Ordering F2-4 (P1)

The cell has 45 atoms, and these vectors in Å, which fix the axes x, y and z and all fractional coordinates: a₁ = (10.9537, 0.0008, 0.0003); a₂ = (5.4758, 11.9442, -0.0096); a₃ = (5.4763, -0.0163, 11.9405). The density is that of r²SCAN+rVV10 in VASP at 600 eV, on a 2×2×2 mesh of k-points, and is tabulated on a grid of 160×192×192 points.

```
       N       E                     dE             d eps       ncg     rms          rms(c)
DAV:   1    -0.714902754746E+03   -0.71490E+03   -0.75383E+00  6584   0.191E+01    0.577E+00
DAV:   2    -0.714679687150E+03    0.22307E+00   -0.25401E+00  6832   0.191E+01    0.588E+00
DAV:   3    -0.713978626773E+03    0.70106E+00   -0.60089E-01  7232   0.123E+01    0.102E+00
DAV:   4    -0.714009497892E+03   -0.30871E-01   -0.13578E-01  7232   0.215E+00    0.572E-01
DAV:   5    -0.714007968404E+03    0.15295E-02   -0.29113E-02  7184   0.121E+00    0.367E-01
DAV:   6    -0.714007081774E+03    0.88663E-03   -0.63492E-03  7264   0.737E-01    0.183E-01
DAV:   7    -0.714006817670E+03    0.26410E-03   -0.16645E-03  6956   0.363E-01    0.771E-02
DAV:   8    -0.714006808733E+03    0.89371E-05   -0.26511E-04  6536   0.166E-01    0.209E-02
DAV:   9    -0.714006799405E+03    0.93271E-05   -0.26243E-05  3072   0.550E-02
   1 F= -.71400680E+03 E0= -.71400680E+03  d E =-.643595E-19
```

This is critic2's table, with the atoms in order of atomic number. Volumes are in bohr³, each of 0.14818 Å³. The last column has the valence electrons in each basin, and the columns cp, ncp and mult, which label the sites, aren't used. Nor are Pop and Lap, the sums of the whole density and its Laplacian, which the cusps spoil.

```
* Integrated atomic properties
# Integrable properties 1 to 4
# Id   cp   ncp   Name  Z   mult     Volume            Pop             Lap          electrons
  1    1    1      Ti   22  --   7.29947056E+01  2.18286730E+01 -7.90086141E+00  1.01599645E+01
  2    2    2      Ti   22  --   7.30162210E+01  2.25081207E+01 -9.25282433E+00  1.01593921E+01
  3    3    3      Ti   22  --   7.29984673E+01  1.98906890E+01 -4.12433038E+00  1.01594862E+01
  4    4    4      Ti   22  --   7.30256694E+01  2.10391397E+01 -7.48760156E+00  1.01591137E+01
  5    5    5      Ti   22  --   7.29966529E+01  1.97024800E+01 -4.62387018E+00  1.01600161E+01
  6    6    6      Ti   22  --   7.30498059E+01  2.05557785E+01 -4.92896627E+00  1.01584923E+01
  7    7    7      Br   35  --   2.67226553E+02  3.80363552E+01 -7.00233464E+00  7.42733044E+00
  8    8    8      Br   35  --   2.64487144E+02  3.39708871E+01 -2.48619244E+00  7.34378042E+00
  9    9    9      Br   35  --   2.70087783E+02  3.40675080E+01  5.54328816E+00  7.45828778E+00
  10   10   10     Br   35  --   2.63455746E+02  3.55292785E+01  9.04350512E-01  7.42450253E+00
  11   11   11     Br   35  --   2.72556062E+02  3.46295427E+01  5.42816231E+00  7.45904309E+00
  12   12   12     Br   35  --   2.71390993E+02  3.41324282E+01 -1.27340964E+00  7.46184581E+00
  13   13   13     Br   35  --   2.66737963E+02  3.46487833E+01 -8.19256159E+00  7.42817551E+00
  14   14   14     Br   35  --   2.70361329E+02  3.53582057E+01  1.51267014E+00  7.45882358E+00
  15   15   15     Br   35  --   2.68296628E+02  3.42591077E+01  4.45359060E+00  7.45958948E+00
  16   16   16     Br   35  --   2.69998035E+02  3.47968909E+01 -2.78634652E-01  7.46185902E+00
  17   17   17     Br   35  --   2.70385311E+02  3.48003891E+01  5.40649111E+00  7.46000469E+00
  18   18   18     Br   35  --   2.73301783E+02  3.52235602E+01 -1.53564851E-01  7.46243879E+00
  19   19   19     Br   35  --   2.63757901E+02  3.45143869E+01 -1.09766578E+01  7.34543179E+00
  20   20   20     Br   35  --   2.73247393E+02  3.41104822E+01  7.86969051E-01  7.46215593E+00
  21   21   21     Br   35  --   2.69805825E+02  3.42203855E+01 -3.74282155E-01  7.46122196E+00
  22   22   22     Br   35  --   2.70005571E+02  3.40776766E+01  5.81226288E-01  7.46040992E+00
  23   23   23     Br   35  --   2.71836004E+02  3.41276375E+01  4.10029987E+00  7.46160048E+00
  24   24   24     Br   35  --   2.63976192E+02  4.99944914E+01 -1.37018997E+00  7.42622605E+00
  25   25   25     Br   35  --   2.64675060E+02  3.51199166E+01 -1.19194777E+01  7.34619524E+00
  26   26   26     Br   35  --   2.68507331E+02  3.47619632E+01  2.99851160E-01  7.45982082E+00
  27   27   27     Br   35  --   2.71187493E+02  3.42227059E+01  3.66704069E+00  7.45954714E+00
  28   28   28     Br   35  --   2.69097772E+02  3.40485804E+01 -2.53377302E-01  7.45764144E+00
  29   29   29     Br   35  --   2.72749851E+02  3.66563913E+01  4.72975311E+00  7.45962413E+00
  30   30   30     Br   35  --   2.67554546E+02  3.48123277E+01  2.37563032E+00  7.42747339E+00
  31   31   31     Br   35  --   2.73729852E+02  3.41934455E+01 -2.08434947E-01  7.46186221E+00
  32   32   32     Br   35  --   2.67244205E+02  3.79924908E+01  1.36924508E+00  7.42743623E+00
  33   33   33     Br   35  --   2.68733937E+02  3.46152516E+01  9.12958645E-01  7.45963184E+00
  34   34   34     Br   35  --   2.72092832E+02  3.40578804E+01 -1.17474926E-01  7.46249890E+00
  35   35   35     Br   35  --   2.64767834E+02  3.70268069E+01 -7.17134532E+00  7.42293060E+00
  36   36   36     Br   35  --   2.70414442E+02  3.41624405E+01 -4.28127103E-01  7.46093061E+00
  37   37   37     Br   35  --   2.73658898E+02  3.43344781E+01  3.79312936E+00  7.46222026E+00
  38   38   38     Br   35  --   2.71685661E+02  3.41986389E+01 -7.40889700E-01  7.45952118E+00
  39   39   39     Br   35  --   2.69287726E+02  3.41064668E+01  2.69688617E+00  7.46030553E+00
  40   40   40     Br   35  --   2.71382177E+02  3.42171385E+01 -1.19694279E-01  7.45878817E+00
  41   41   41     Br   35  --   2.65960837E+02  3.65138995E+01 -1.13012597E+01  7.42437756E+00
  42   42   42     Br   35  --   2.64662019E+02  3.85182467E+01  1.45684872E+00  7.34695362E+00
  43   43   43     Sn   50  --   1.27255102E+02  5.23918126E+01  1.80114145E+01  1.22845110E+01
  44   44   44     Sn   50  --   1.27065746E+02  4.69600161E+01  7.40464937E+00  1.22857942E+01
  45   45   45     Pb   82  --   1.61146863E+02  8.63790451E+01  2.72519077E+01  1.46327416E+01
------------------------------------------------------------------------------------------------
  Sum                            1.05418559E+04  1.58531282E+03 -5.12230258E-11  3.67999998E+02
```

critic2 took 26.4 s, reading the grids included, with 16 threads (AMD EPYC).

The basins hold 368.000 of the cell's 368 valence electrons, and fill 1562.14 of its 1562.14 Å³. An atom's charge is the valence count that the calculation gives it, less the electrons N in its basin. Its radius is that of a sphere of the basin's volume.

| Site | Atoms | Fractional position | Valence | N | Charge (e) | Volume (Å³) | Radius (Å) |
| --- | --- | --- | --- | --- | --- | --- | --- |
| Ti1 | 1 | 0.999 0.833 0.167 | 12 | 10.160 | +1.840 | 10.82 | 1.37 |
| Ti2 | 1 | 0.001 0.167 0.833 | 12 | 10.159 | +1.841 | 10.82 | 1.37 |
| Ti3 | 1 | 0.334 0.500 0.834 | 12 | 10.159 | +1.841 | 10.82 | 1.37 |
| Ti4 | 1 | 0.332 0.834 0.500 | 12 | 10.159 | +1.841 | 10.82 | 1.37 |
| Ti5 | 1 | 0.667 0.165 0.502 | 12 | 10.160 | +1.840 | 10.82 | 1.37 |
| Ti6 | 1 | 0.667 0.833 0.833 | 12 | 10.159 | +1.841 | 10.82 | 1.37 |
| Sn1 | 1 | 0.002 0.499 0.500 | 14 | 12.284 | +1.716 | 18.86 | 1.65 |
| Sn2 | 1 | 0.666 0.500 0.167 | 14 | 12.286 | +1.714 | 18.83 | 1.65 |
| Pb | 1 | 0.331 0.167 0.168 | 16 | 14.633 | +1.367 | 23.88 | 1.79 |
| Br1 | 1 | 0.051 0.499 0.666 | 7 | 7.427 | -0.427 | 39.60 | 2.11 |
| Br2 | 1 | 0.109 0.340 0.166 | 7 | 7.344 | -0.344 | 39.19 | 2.11 |
| Br3 | 1 | 0.955 0.675 0.166 | 7 | 7.458 | -0.458 | 40.02 | 2.12 |
| Br4 | 1 | 0.881 0.502 0.001 | 7 | 7.425 | -0.425 | 39.04 | 2.10 |
| Br5 | 1 | 0.045 0.167 0.991 | 7 | 7.459 | -0.459 | 40.39 | 2.13 |
| Br6 | 1 | 0.129 0.992 0.501 | 7 | 7.462 | -0.462 | 40.22 | 2.13 |
| Br7 | 1 | 0.953 0.333 0.500 | 7 | 7.428 | -0.428 | 39.53 | 2.11 |
| Br8 | 1 | 0.868 0.166 0.343 | 7 | 7.459 | -0.459 | 40.06 | 2.12 |
| Br9 | 1 | 0.042 0.833 0.326 | 7 | 7.460 | -0.460 | 39.76 | 2.12 |
| Br10 | 1 | 0.132 0.659 0.834 | 7 | 7.462 | -0.462 | 40.01 | 2.12 |
| Br11 | 1 | 0.957 0.008 0.833 | 7 | 7.460 | -0.460 | 40.07 | 2.12 |
| Br12 | 1 | 0.869 0.832 0.675 | 7 | 7.462 | -0.462 | 40.50 | 2.13 |
| Br13 | 1 | 0.385 0.166 0.340 | 7 | 7.345 | -0.345 | 39.08 | 2.11 |
| Br14 | 1 | 0.465 0.991 0.833 | 7 | 7.462 | -0.462 | 40.49 | 2.13 |
| Br15 | 1 | 0.291 0.342 0.834 | 7 | 7.461 | -0.461 | 39.98 | 2.12 |
| Br16 | 1 | 0.204 0.166 0.675 | 7 | 7.460 | -0.460 | 40.01 | 2.12 |
| Br17 | 1 | 0.376 0.834 0.659 | 7 | 7.462 | -0.462 | 40.28 | 2.13 |
| Br18 | 1 | 0.451 0.666 0.166 | 7 | 7.426 | -0.426 | 39.12 | 2.11 |
| Br19 | 1 | 0.279 0.995 0.168 | 7 | 7.346 | -0.346 | 39.22 | 2.11 |
| Br20 | 1 | 0.201 0.834 0.008 | 7 | 7.460 | -0.460 | 39.79 | 2.12 |
| Br21 | 1 | 0.378 0.501 0.992 | 7 | 7.460 | -0.460 | 40.19 | 2.12 |
| Br22 | 1 | 0.465 0.324 0.502 | 7 | 7.458 | -0.458 | 39.88 | 2.12 |
| Br23 | 1 | 0.289 0.676 0.501 | 7 | 7.460 | -0.460 | 40.42 | 2.13 |
| Br24 | 1 | 0.215 0.500 0.333 | 7 | 7.428 | -0.428 | 39.65 | 2.12 |
| Br25 | 1 | 0.710 0.834 0.992 | 7 | 7.462 | -0.462 | 40.56 | 2.13 |
| Br26 | 1 | 0.786 0.666 0.501 | 7 | 7.427 | -0.427 | 39.60 | 2.11 |
| Br27 | 1 | 0.623 0.007 0.502 | 7 | 7.460 | -0.460 | 39.82 | 2.12 |
| Br28 | 1 | 0.534 0.835 0.342 | 7 | 7.463 | -0.463 | 40.32 | 2.13 |
| Br29 | 1 | 0.711 0.501 0.334 | 7 | 7.423 | -0.423 | 39.23 | 2.11 |
| Br30 | 1 | 0.800 0.326 0.832 | 7 | 7.461 | -0.461 | 40.07 | 2.12 |
| Br31 | 1 | 0.623 0.675 0.833 | 7 | 7.462 | -0.462 | 40.55 | 2.13 |
| Br32 | 1 | 0.536 0.500 0.675 | 7 | 7.460 | -0.460 | 40.26 | 2.13 |
| Br33 | 1 | 0.711 0.166 0.660 | 7 | 7.460 | -0.460 | 39.90 | 2.12 |
| Br34 | 1 | 0.797 0.992 0.167 | 7 | 7.459 | -0.459 | 40.21 | 2.13 |
| Br35 | 1 | 0.621 0.332 0.166 | 7 | 7.424 | -0.424 | 39.41 | 2.11 |
| Br36 | 1 | 0.555 0.166 0.994 | 7 | 7.347 | -0.347 | 39.22 | 2.11 |

For an error bar the charges were found again in r²SCAN with lighter settings: 500 eV, a 2×1×1 mesh, a grid of 144×160×160 points and no rVV10.

```
* Integrated atomic properties
# Integrable properties 1 to 4
# Id   cp   ncp   Name  Z   mult     Volume            Pop             Lap          electrons
  1    1    1      Ti   22  --   7.31889076E+01  1.94615887E+01  7.52950457E+00  1.01622266E+01
  2    2    2      Ti   22  --   7.32139503E+01  1.96623487E+01  6.67433039E+00  1.01613708E+01
  3    3    3      Ti   22  --   7.31988386E+01  1.95099732E+01  6.24873657E+00  1.01617049E+01
  4    4    4      Ti   22  --   7.32094406E+01  1.96333482E+01  7.45804657E+00  1.01609477E+01
  5    5    5      Ti   22  --   7.31988642E+01  1.91830133E+01  8.43396665E+00  1.01624975E+01
  6    6    6      Ti   22  --   7.32410981E+01  1.93244322E+01  6.53441056E+00  1.01604107E+01
  7    7    7      Br   35  --   2.67053190E+02  3.40785938E+01  2.53550423E+00  7.42585992E+00
  8    8    8      Br   35  --   2.64452626E+02  3.37255366E+01 -2.62057705E-01  7.34333688E+00
  9    9    9      Br   35  --   2.69983090E+02  3.40420892E+01 -3.41722961E+00  7.45747709E+00
  10   10   10     Br   35  --   2.63359589E+02  3.68276464E+01 -1.28521772E+00  7.42318483E+00
  11   11   11     Br   35  --   2.72497966E+02  3.40060339E+01 -2.29706552E+00  7.45883447E+00
  12   12   12     Br   35  --   2.71415251E+02  3.42491208E+01  6.36508344E-01  7.46127191E+00
  13   13   13     Br   35  --   2.66622557E+02  3.46813276E+01  5.67848698E+00  7.42708597E+00
  14   14   14     Br   35  --   2.70376111E+02  3.40354452E+01  2.99317427E-01  7.45799013E+00
  15   15   15     Br   35  --   2.68231186E+02  3.59567329E+01 -4.42694392E+00  7.45895221E+00
  16   16   16     Br   35  --   2.69984948E+02  3.38454398E+01 -7.36568872E-01  7.46107255E+00
  17   17   17     Br   35  --   2.70314377E+02  3.48174493E+01 -3.08258893E+00  7.45993814E+00
  18   18   18     Br   35  --   2.73331953E+02  3.52927176E+01 -3.37412717E-01  7.46184172E+00
  19   19   19     Br   35  --   2.63697589E+02  3.37395579E+01  1.14695584E+00  7.34547540E+00
  20   20   20     Br   35  --   2.73281888E+02  3.40969951E+01  2.55470245E-01  7.46150009E+00
  21   21   21     Br   35  --   2.69754019E+02  3.40711196E+01 -3.17532698E+00  7.46082812E+00
  22   22   22     Br   35  --   2.70005114E+02  3.40234680E+01 -1.10037867E-01  7.45980549E+00
  23   23   23     Br   35  --   2.71767225E+02  3.38498927E+01 -3.13752941E+00  7.46151360E+00
  24   24   24     Br   35  --   2.63866394E+02  3.38114743E+01 -1.96829321E+00  7.42476303E+00
  25   25   25     Br   35  --   2.64561417E+02  3.62984244E+01  1.86815888E+00  7.34572956E+00
  26   26   26     Br   35  --   2.68482779E+02  3.40563497E+01  4.00358618E-01  7.45878003E+00
  27   27   27     Br   35  --   2.71123406E+02  3.41140807E+01 -1.12407121E+00  7.45907972E+00
  28   28   28     Br   35  --   2.69107220E+02  3.47009136E+01  1.97123992E-01  7.45656766E+00
  29   29   29     Br   35  --   2.72710871E+02  3.54514919E+01 -6.27983083E+00  7.45952588E+00
  30   30   30     Br   35  --   2.67504576E+02  3.90366469E+01  2.42829600E+00  7.42601590E+00
  31   31   31     Br   35  --   2.73679036E+02  3.39549036E+01 -1.57351302E+00  7.46159222E+00
  32   32   32     Br   35  --   2.67192070E+02  3.42235719E+01 -1.63657464E+00  7.42645452E+00
  33   33   33     Br   35  --   2.68620541E+02  3.70760907E+01 -5.26939682E+00  7.45873875E+00
  34   34   34     Br   35  --   2.72145348E+02  3.38556460E+01 -2.93493539E-01  7.46201458E+00
  35   35   35     Br   35  --   2.64626214E+02  3.38994439E+01  4.45973498E+00  7.42165057E+00
  36   36   36     Br   35  --   2.70454792E+02  3.53832895E+01  1.15527868E+00  7.46043922E+00
  37   37   37     Br   35  --   2.73603725E+02  3.56620755E+01 -4.33986516E+00  7.46195205E+00
  38   38   38     Br   35  --   2.71709401E+02  4.55437650E+01 -1.19746320E+00  7.45903090E+00
  39   39   39     Br   35  --   2.69146214E+02  3.38488676E+01 -1.75732740E+00  7.45929779E+00
  40   40   40     Br   35  --   2.71396237E+02  3.38815779E+01 -3.08997708E-02  7.45820707E+00
  41   41   41     Br   35  --   2.65798548E+02  3.39111836E+01  2.16602140E+00  7.42290920E+00
  42   42   42     Br   35  --   2.64631655E+02  3.41567053E+01 -1.98075175E-01  7.34695533E+00
  43   43   43     Sn   50  --   1.27511781E+02  5.65427872E+01 -7.35955684E+00  1.22897611E+01
  44   44   44     Sn   50  --   1.27329389E+02  4.72828316E+01 -6.22428651E+00  1.22903563E+01
  45   45   45     Pb   82  --   1.61274525E+02  7.49512013E+01 -4.58558437E+00  1.46350497E+01
------------------------------------------------------------------------------------------------
  Sum                            1.05418559E+04  1.55375719E+03 -4.45297133E-11  3.67999998E+02
```

critic2 took 16.4 s, reading the grids included, with 16 threads (Intel(R) Xeon(R) Processor).

Then they were found with those settings in the hybrid HSE06.

```
       N       E                     dE             d eps       ncg     rms          rms(c)
DAV:   1    -0.215127489537E+03   -0.21513E+03   -0.82766E+00  1640   0.237E+01    0.339E+00
DAV:   2    -0.214878429984E+03    0.24906E+00   -0.93367E-01  1752   0.673E+00    0.158E+00
DAV:   3    -0.214905888277E+03   -0.27458E-01   -0.28947E-01  1736   0.348E+00    0.119E+00
DAV:   4    -0.214889812154E+03    0.16076E-01   -0.47979E-02  1704   0.148E+00    0.793E-01
DAV:   5    -0.214881633275E+03    0.81789E-02   -0.16853E-02  1272   0.941E-01    0.506E-01
DAV:   6    -0.214882593417E+03   -0.96014E-03   -0.19148E-02  1288   0.519E-01    0.376E-01
DAV:   7    -0.214881554814E+03    0.10386E-02   -0.10338E-03   704   0.494E-01    0.266E-01
DAV:   8    -0.214881534753E+03    0.20062E-04   -0.10764E-03   648   0.307E-01    0.205E-01
DAV:   9    -0.214881474129E+03    0.60624E-04   -0.93496E-04   600   0.434E-01    0.150E-01
DAV:  10    -0.214881482733E+03   -0.86045E-05   -0.75057E-04   536   0.321E-01    0.113E-01
DAV:  11    -0.214881532796E+03   -0.50063E-04   -0.70696E-04   520   0.371E-01    0.845E-02
DAV:  12    -0.214881598081E+03   -0.65285E-04   -0.70105E-04   504   0.312E-01    0.657E-02
DAV:  13    -0.214881668125E+03   -0.70044E-04   -0.64613E-04   496   0.359E-01    0.485E-02
DAV:  14    -0.214881736596E+03   -0.68470E-04   -0.61041E-04   496   0.294E-01
   1 F= -.21488174E+03 E0= -.21488174E+03  d E =-.570670E-24
```

```
* Integrated atomic properties
# Integrable properties 1 to 4
# Id   cp   ncp   Name  Z   mult     Volume            Pop             Lap          electrons
  1    1    1      Ti   22  --   7.27971299E+01  1.94030008E+01  7.61819250E+00  1.01045202E+01
  2    2    2      Ti   22  --   7.28094747E+01  1.96033894E+01  6.77779523E+00  1.01032985E+01
  3    3    3      Ti   22  --   7.28069962E+01  1.94513151E+01  6.43986623E+00  1.01040091E+01
  4    4    4      Ti   22  --   7.28103783E+01  1.95744647E+01  7.58517277E+00  1.01029328E+01
  5    5    5      Ti   22  --   7.28052036E+01  1.91241369E+01  8.59858929E+00  1.01047127E+01
  6    6    6      Ti   22  --   7.28413799E+01  1.92652813E+01  6.72491783E+00  1.01024099E+01
  7    7    7      Br   35  --   2.67066393E+02  3.40819735E+01  3.71097023E+00  7.42899687E+00
  8    8    8      Br   35  --   2.65031920E+02  3.37333206E+01  1.19092638E-01  7.35085548E+00
  9    9    9      Br   35  --   2.70211674E+02  3.40566255E+01 -3.43703573E+00  7.47183807E+00
  10   10   10     Br   35  --   2.63407587E+02  3.68322728E+01 -1.16944966E+00  7.42734552E+00
  11   11   11     Br   35  --   2.72752082E+02  3.40204704E+01 -2.48536429E+00  7.47328709E+00
  12   12   12     Br   35  --   2.71568868E+02  3.42635454E+01  6.68128165E-01  7.47563895E+00
  13   13   13     Br   35  --   2.66709518E+02  3.46845150E+01  6.68894115E+00  7.43015253E+00
  14   14   14     Br   35  --   2.70610301E+02  3.40501425E+01  2.99727620E-01  7.47247800E+00
  15   15   15     Br   35  --   2.68396179E+02  3.59717979E+01 -4.88310530E+00  7.47373826E+00
  16   16   16     Br   35  --   2.70047875E+02  3.38597693E+01 -7.59412731E-01  7.47525380E+00
  17   17   17     Br   35  --   2.70429126E+02  3.48323307E+01 -3.11957954E+00  7.47472751E+00
  18   18   18     Br   35  --   2.73490456E+02  3.53070026E+01 -5.43255434E-01  7.47604392E+00
  19   19   19     Br   35  --   2.64186277E+02  3.37471892E+01  4.10538177E-02  7.35279920E+00
  20   20   20     Br   35  --   2.73463042E+02  3.41114521E+01  2.53825448E-01  7.47596200E+00
  21   21   21     Br   35  --   2.69904133E+02  3.40855653E+01 -3.28013872E+00  7.47516075E+00
  22   22   22     Br   35  --   2.70161422E+02  3.40379736E+01 -1.16891213E-01  7.47421542E+00
  23   23   23     Br   35  --   2.71847279E+02  3.38641819E+01 -3.26784497E+00  7.47573303E+00
  24   24   24     Br   35  --   2.63889915E+02  3.38153251E+01 -1.80315017E+00  7.42826664E+00
  25   25   25     Br   35  --   2.64990811E+02  3.63062499E+01  2.17278726E+00  7.35331498E+00
  26   26   26     Br   35  --   2.68577372E+02  3.40714090E+01  3.66219346E-01  7.47361110E+00
  27   27   27     Br   35  --   2.71349912E+02  3.41283966E+01 -1.21625628E+00  7.47334760E+00
  28   28   28     Br   35  --   2.69347300E+02  3.47159675E+01  2.12381581E-01  7.47138816E+00
  29   29   29     Br   35  --   2.72934244E+02  3.54656143E+01 -6.46728499E+00  7.47361656E+00
  30   30   30     Br   35  --   2.67679286E+02  3.90398888E+01  2.16571278E+00  7.42915051E+00
  31   31   31     Br   35  --   2.73921149E+02  3.39691639E+01 -1.74703870E+00  7.47589425E+00
  32   32   32     Br   35  --   2.67204330E+02  3.42269366E+01 -1.17472486E+00  7.42959748E+00
  33   33   33     Br   35  --   2.68711126E+02  3.70912096E+01 -5.29662262E+00  7.47353287E+00
  34   34   34     Br   35  --   2.72370494E+02  3.38699241E+01 -4.41229142E-01  7.47631046E+00
  35   35   35     Br   35  --   2.64743765E+02  3.39038489E+01  4.72959551E+00  7.42563738E+00
  36   36   36     Br   35  --   2.70691330E+02  3.53979795E+01  1.16781262E+00  7.47507237E+00
  37   37   37     Br   35  --   2.73829791E+02  3.56761802E+01 -4.45569273E+00  7.47603946E+00
  38   38   38     Br   35  --   2.71854536E+02  4.55580619E+01 -1.60595029E+00  7.47315289E+00
  39   39   39     Br   35  --   2.69234941E+02  3.38637084E+01 -1.84031339E+00  7.47384946E+00
  40   40   40     Br   35  --   2.71567635E+02  3.38961620E+01  6.95508634E-02  7.47266654E+00
  41   41   41     Br   35  --   2.65906532E+02  3.39150485E+01  2.41638539E+00  7.42645187E+00
  42   42   42     Br   35  --   2.65061604E+02  3.41647485E+01 -1.22675194E-01  7.35460097E+00
  43   43   43     Sn   50  --   1.26809719E+02  5.65326135E+01 -9.68401093E+00  1.22794587E+01
  44   44   44     Sn   50  --   1.26617156E+02  4.72725714E+01 -6.36960866E+00  1.22799875E+01
  45   45   45     Pb   82  --   1.58408276E+02  7.49149362E+01 -3.54008273E+00  1.45989403E+01
------------------------------------------------------------------------------------------------
  Sum                            1.05418559E+04  1.55375766E+03 -1.12292398E-11  3.67999998E+02
```

The error bar is the root of the sum of the squares of the two changes in each element's mean. It covers the settings and the choice between these two functionals, and not the choice of how to divide space.

| Element | First run (e) | Lighter settings (e) | HSE06 (e) | ± |
| --- | --- | --- | --- | --- |
| Ti | +1.841 | +1.838 | +1.896 | 0.058 |
| Sn | +1.715 | +1.710 | +1.720 | 0.011 |
| Pb | +1.367 | +1.365 | +1.401 | 0.036 |
| Br | -0.440 | -0.439 | -0.451 | 0.011 |

Hirshfeld's rule divides space otherwise. It shares the density at each point among the atoms in proportion to their free, neutral densities, and usually gives smaller charges. Here it was applied to the smooth valence density of the first run.

```
* Integrated atomic properties
# Integrable properties 1 to 4
# Id   cp   ncp   Name  Z   mult     Volume            Pop             Lap          electrons
  1    1    1      Ti   22  --   2.20616047E+02  2.33745987E+01  2.47370416E+00  1.16446903E+01
  2    2    2      Ti   22  --   2.21343293E+02  2.40550111E+01  2.46000724E+00  1.16451565E+01
  3    3    3      Ti   22  --   2.20983509E+02  2.14367907E+01  2.51205386E+00  1.16443806E+01
  4    4    4      Ti   22  --   2.21754509E+02  2.25860126E+01  2.49668955E+00  1.16448551E+01
  5    5    5      Ti   22  --   2.20531153E+02  2.12484808E+01  2.51215486E+00  1.16447726E+01
  6    6    6      Ti   22  --   2.22724981E+02  2.21036496E+01  2.50683529E+00  1.16452942E+01
  7    7    7      Br   35  --   2.35656344E+02  3.77031286E+01 -5.08482889E-01  7.10090505E+00
  8    8    8      Br   35  --   2.37614991E+02  3.37328633E+01 -3.85079155E-01  7.11014281E+00
  9    9    9      Br   35  --   2.34628745E+02  3.36900502E+01 -5.91014535E-01  7.09613954E+00
  10   10   10     Br   35  --   2.33055894E+02  3.51961179E+01 -5.10662524E-01  7.09813749E+00
  11   11   11     Br   35  --   2.36671673E+02  3.42511952E+01 -5.89460672E-01  7.09599196E+00
  12   12   12     Br   35  --   2.34788439E+02  3.37489977E+01 -6.15448294E-01  7.09369077E+00
  13   13   13     Br   35  --   2.36068504E+02  3.43177151E+01 -5.00293675E-01  7.10390889E+00
  14   14   14     Br   35  --   2.35179508E+02  3.49790370E+01 -6.09125176E-01  7.09497422E+00
  15   15   15     Br   35  --   2.32881265E+02  3.38763747E+01 -6.09317545E-01  7.09206771E+00
  16   16   16     Br   35  --   2.33288521E+02  3.44095258E+01 -6.28906070E-01  7.08972345E+00
  17   17   17     Br   35  --   2.33574895E+02  3.44144609E+01 -6.14454535E-01  7.08927906E+00
  18   18   18     Br   35  --   2.36554399E+02  3.48405218E+01 -6.18310009E-01  7.09463451E+00
  19   19   19     Br   35  --   2.36071285E+02  3.42698596E+01 -4.02447579E-01  7.10530403E+00
  20   20   20     Br   35  --   2.36456032E+02  3.37269560E+01 -6.16090182E-01  7.09387850E+00
  21   21   21     Br   35  --   2.33800604E+02  3.38365669E+01 -6.19582746E-01  7.09265552E+00
  22   22   22     Br   35  --   2.33829652E+02  3.36955200E+01 -6.02314898E-01  7.09352913E+00
  23   23   23     Br   35  --   2.34507126E+02  3.37412307E+01 -6.19148473E-01  7.09041617E+00
  24   24   24     Br   35  --   2.33263024E+02  4.96612587E+01 -5.31248490E-01  7.09981109E+00
  25   25   25     Br   35  --   2.35800281E+02  3.48721851E+01 -4.12172523E-01  7.10287074E+00
  26   26   26     Br   35  --   2.32363658E+02  3.43753834E+01 -6.19885552E-01  7.08844901E+00
  27   27   27     Br   35  --   2.35427698E+02  3.38441385E+01 -6.06948436E-01  7.09629770E+00
  28   28   28     Br   35  --   2.34530970E+02  3.36704344E+01 -6.02959507E-01  7.09477285E+00
  29   29   29     Br   35  --   2.37011895E+02  3.62785516E+01 -6.06510640E-01  7.09705610E+00
  30   30   30     Br   35  --   2.37749973E+02  3.44868390E+01 -4.84418682E-01  7.10879275E+00
  31   31   31     Br   35  --   2.37501640E+02  3.38138658E+01 -6.08536075E-01  7.09753270E+00
  32   32   32     Br   35  --   2.36027922E+02  3.76586805E+01 -5.12983951E-01  7.10041044E+00
  33   33   33     Br   35  --   2.32105136E+02  3.42293778E+01 -6.26367501E-01  7.08899869E+00
  34   34   34     Br   35  --   2.36428198E+02  3.36772893E+01 -6.04618917E-01  7.09715274E+00
  35   35   35     Br   35  --   2.35141321E+02  3.66988851E+01 -4.96601376E-01  7.10180614E+00
  36   36   36     Br   35  --   2.35389963E+02  3.37830322E+01 -5.96260720E-01  7.09673831E+00
  37   37   37     Br   35  --   2.37487540E+02  3.39552569E+01 -6.04853656E-01  7.09823428E+00
  38   38   38     Br   35  --   2.35343200E+02  3.38171395E+01 -6.13555378E-01  7.09331954E+00
  39   39   39     Br   35  --   2.32308328E+02  3.37204728E+01 -6.25663076E-01  7.08957886E+00
  40   40   40     Br   35  --   2.34958876E+02  3.38352515E+01 -6.04353208E-01  7.09221692E+00
  41   41   41     Br   35  --   2.35723985E+02  3.61849502E+01 -4.99431120E-01  7.10226050E+00
  42   42   42     Br   35  --   2.36102926E+02  3.82695838E+01 -4.16815368E-01  7.10268872E+00
  43   43   43     Sn   50  --   2.42159927E+02  5.36782757E+01  1.90063424E+00  1.35440841E+01
  44   44   44     Sn   50  --   2.41035292E+02  4.82458821E+01  1.93263333E+00  1.35446756E+01
  45   45   45     Pb   82  --   2.65412796E+02  8.73214223E+01  1.51961060E+00  1.55577219E+01
------------------------------------------------------------------------------------------------
  Sum                            1.05418559E+04  1.58531282E+03 -1.04741193E-09  3.67999998E+02
```

critic2 took 31.5 s, reading the grids included, with 16 threads (AMD EPYC).

| Element | Valence | Mean N | Hirshfeld charge (e) | Bader charge (e) |
| --- | --- | --- | --- | --- |
| Ti | 12 | 11.645 | +0.355 | +1.841 |
| Sn | 14 | 13.544 | +0.456 | +1.715 |
| Pb | 16 | 15.558 | +0.442 | +1.367 |
| Br | 7 | 7.097 | -0.097 | -0.440 |

The nominal charges are oxidation states that were assumed with the composition, and not calculated, so they need not be this structure's. Against them the mean Bader charges are Ti +1.84 for +4 (46%), Sn +1.71 for +4 (43%), Pb +1.37 for +4 (34%) and Br -0.44 for -1 (44%).

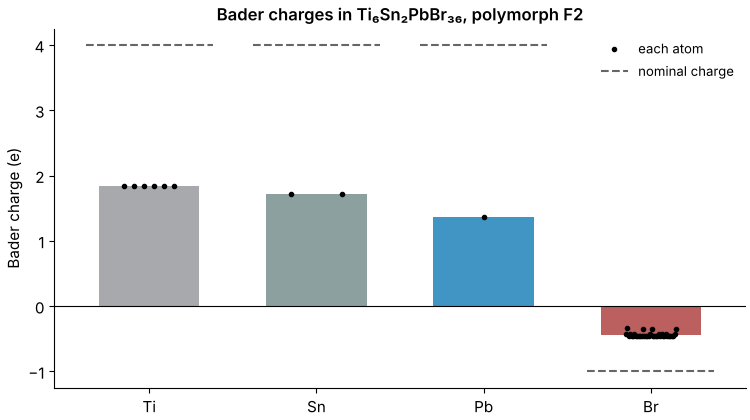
Ordering F2-4 (P1). The Bader charge of each atom (dots) and each element's mean (bars), with the assumed nominal charges (dashed).

Neighbours are pairs with no third atom in the sphere that they span, and within 1.2 times either atom's nearest distance, with each distance scaled by the two covalent radii. A contact with under a fifth of the density of the densest one between the same elements is left out, as is one whose line dips twice. Along each pair's straight line the density of all electrons was interpolated, and its least value found. That lies close to the bond critical point of an unbent bond. It is low where closed shells touch, and higher where electrons are shared. Its place divides the distance into two radii.

| Pair | Distance (Å) | In the cell | Least density (e/Å³) | First radius (Å) | Second radius (Å) |
| --- | --- | --- | --- | --- | --- |
| Ti1–Br3 | 2.320 | 1 | 0.615 | 1.07 | 1.25 |
| Ti1–Br34 | 2.320 | 1 | 0.615 | 1.07 | 1.25 |
| Ti2–Br5 | 2.321 | 1 | 0.615 | 1.07 | 1.25 |
| Ti3–Br21 | 2.321 | 1 | 0.615 | 1.07 | 1.25 |
| Ti3–Br32 | 2.321 | 1 | 0.614 | 1.07 | 1.25 |
| Ti4–Br23 | 2.321 | 1 | 0.614 | 1.07 | 1.25 |
| Ti5–Br8 | 2.321 | 1 | 0.615 | 1.07 | 1.25 |
| Ti2–Br16 | 2.322 | 1 | 0.613 | 1.07 | 1.25 |
| Ti4–Br6 | 2.322 | 1 | 0.612 | 1.07 | 1.25 |
| Ti5–Br22 | 2.322 | 1 | 0.613 | 1.07 | 1.25 |
| Ti6–Br25 | 2.322 | 1 | 0.612 | 1.07 | 1.25 |
| Ti6–Br31 | 2.322 | 1 | 0.612 | 1.07 | 1.25 |
| Ti2–Br30 | 2.323 | 1 | 0.611 | 1.07 | 1.25 |
| Ti4–Br28 | 2.323 | 1 | 0.611 | 1.07 | 1.25 |
| Ti5–Br33 | 2.323 | 1 | 0.611 | 1.07 | 1.25 |
| Ti6–Br14 | 2.323 | 1 | 0.612 | 1.07 | 1.25 |
| Ti6–Br12 | 2.323 | 1 | 0.612 | 1.07 | 1.25 |
| Ti1–Br20 | 2.324 | 1 | 0.610 | 1.07 | 1.25 |
| Ti1–Br9 | 2.324 | 1 | 0.610 | 1.05 | 1.28 |
| Ti2–Br11 | 2.324 | 1 | 0.610 | 1.05 | 1.28 |
| Ti3–Br15 | 2.324 | 1 | 0.610 | 1.07 | 1.25 |
| Ti3–Br10 | 2.324 | 1 | 0.610 | 1.07 | 1.25 |
| Ti4–Br17 | 2.324 | 1 | 0.611 | 1.07 | 1.25 |
| Ti5–Br27 | 2.324 | 1 | 0.610 | 1.07 | 1.25 |
| Sn2–Br35 | 2.455 | 1 | 0.569 | 1.15 | 1.30 |
| Sn1–Br1 | 2.456 | 1 | 0.567 | 1.15 | 1.30 |
| Sn1–Br24 | 2.456 | 1 | 0.568 | 1.15 | 1.30 |
| Sn2–Br18 | 2.456 | 1 | 0.567 | 1.15 | 1.30 |
| Sn2–Br29 | 2.456 | 1 | 0.568 | 1.15 | 1.30 |
| Sn2–Br4 | 2.457 | 1 | 0.566 | 1.15 | 1.30 |
| Sn1–Br26 | 2.458 | 1 | 0.565 | 1.16 | 1.30 |
| Sn1–Br7 | 2.458 | 1 | 0.565 | 1.16 | 1.30 |
| Pb–Br2 | 2.553 | 1 | 0.518 | 1.25 | 1.30 |
| Pb–Br19 | 2.554 | 1 | 0.517 | 1.25 | 1.30 |
| Pb–Br13 | 2.555 | 1 | 0.516 | 1.25 | 1.30 |
| Pb–Br36 | 2.556 | 1 | 0.515 | 1.25 | 1.30 |

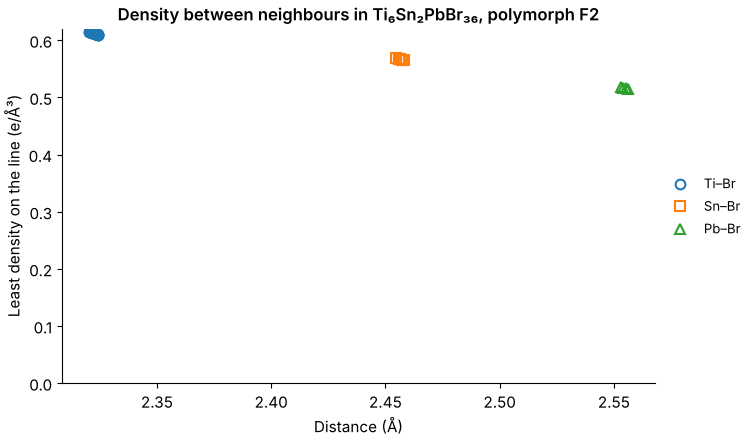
Ordering F2-4 (P1). The least electron density on the straight line between each pair of neighbours, against their distance.

This is the density in e/Å³ along the densest contact of each pair of elements, against the share of the way from the first atom to the second.

| Share | Ti–Br, 2.32 Å | Sn–Br, 2.45 Å | Pb–Br, 2.55 Å |
| --- | --- | --- | --- |
| 0.15 | 10.2 | 25.3 | 29.7 |
| 0.20 | 6.95 | 13.3 | 13.2 |
| 0.25 | 3.85 | 5.48 | 5.77 |
| 0.30 | 1.97 | 2.24 | 2.53 |
| 0.35 | 1.07 | 1.08 | 1.24 |
| 0.40 | 0.709 | 0.684 | 0.738 |
| 0.45 | 0.615 | 0.575 | 0.556 |
| 0.50 | 0.656 | 0.583 | 0.518 |
| 0.55 | 0.785 | 0.664 | 0.568 |
| 0.60 | 0.983 | 0.815 | 0.697 |
| 0.65 | 1.26 | 1.04 | 0.906 |
| 0.70 | 1.67 | 1.37 | 1.23 |
| 0.75 | 2.75 | 2.16 | 1.89 |
| 0.80 | 7.4 | 5.54 | 4.56 |
| 0.85 | 29 | 22.7 | 19 |

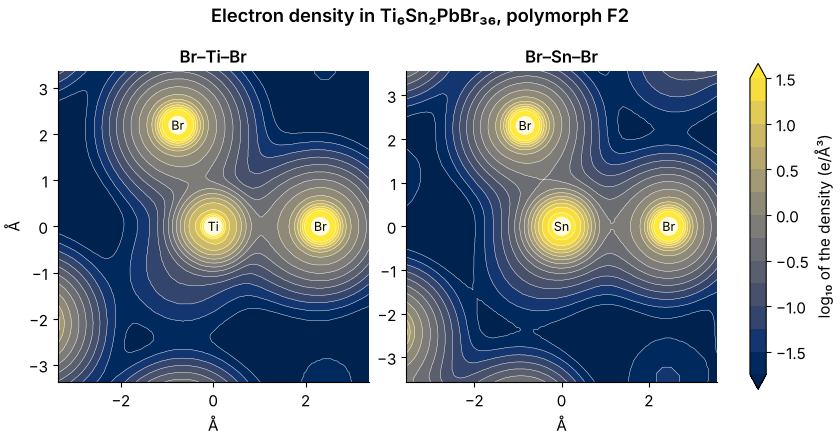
Ordering F2-4 (P1). The density of all electrons in planes through Br–Ti–Br and Br–Sn–Br, with contours a quarter of a decade apart. Atoms within 0.35 Å of a plane are labelled.

The electron localisation function, ELF, is near 1 where electrons pair, 0.5 in a uniform gas, and near 0 between closed shells. It was found from the smooth valence orbitals on a grid of 70×80×80 points, so it is only qualitative near a nucleus, and means nothing inside the cores. These are its values along the same lines.

| Share | Ti–Br | Sn–Br | Pb–Br |
| --- | --- | --- | --- |
| 0.25 | 0.76 | 0.11 | 0.15 |
| 0.30 | 0.59 | 0.22 | 0.25 |
| 0.35 | 0.35 | 0.30 | 0.36 |
| 0.40 | 0.25 | 0.33 | 0.38 |
| 0.45 | 0.34 | 0.41 | 0.36 |
| 0.50 | 0.56 | 0.58 | 0.45 |
| 0.55 | 0.75 | 0.72 | 0.61 |
| 0.60 | 0.82 | 0.78 | 0.72 |
| 0.65 | 0.84 | 0.79 | 0.76 |
| 0.70 | 0.82 | 0.77 | 0.76 |
| 0.75 | 0.78 | 0.72 | 0.72 |

| Pair | Mean ELF where the density is least |
| --- | --- |
| Ti–Br | 0.38 |
| Sn–Br | 0.47 |
| Pb–Br | 0.42 |

Its maxima above 0.6 that lie over 0.45 Å from every nucleus mark bonding pairs, lone pairs, or the closed outer shell of an anion or a cation. One this close to a heavy atom can lie inside its core. In a void with almost no density the function is unreliable. Those over 0.5 Å beyond the nearest atom's covalent radius aren't listed. This is the highest beside each site.

| Nearest site | ELF | Fractional position | Distance (Å) | Next nearest | Its distance (Å) |
| --- | --- | --- | --- | --- | --- |
| Br2 | 0.92 | 0.086 0.375 0.225 | 0.85 | Pb | 2.86 |
| Br13 | 0.91 | 0.314 0.225 0.375 | 0.86 | Pb | 2.86 |
| Br19 | 0.91 | 0.200 0.025 0.162 | 0.82 | Pb | 2.82 |
| Br36 | 0.91 | 0.600 0.100 0.975 | 0.82 | Pb | 2.87 |
| Br35 | 0.91 | 0.629 0.300 0.225 | 0.84 | Sn2 | 2.76 |
| Br29 | 0.91 | 0.714 0.438 0.362 | 0.85 | Sn2 | 2.76 |
| Br4 | 0.91 | 0.900 0.450 0.962 | 0.82 | Sn2 | 2.77 |
| Br24 | 0.91 | 0.186 0.562 0.300 | 0.86 | Sn1 | 2.81 |
| Br18 | 0.91 | 0.471 0.688 0.100 | 0.83 | Sn2 | 2.79 |
| Br7 | 0.91 | 0.014 0.300 0.438 | 0.86 | Sn1 | 2.81 |
| Br1 | 0.91 | 0.971 0.538 0.712 | 0.83 | Sn1 | 2.78 |
| Br26 | 0.91 | 0.786 0.712 0.538 | 0.84 | Sn1 | 2.77 |
| Br23 | 0.90 | 0.343 0.612 0.512 | 0.83 | Ti4 | 2.85 |
| Br8 | 0.90 | 0.857 0.200 0.288 | 0.81 | Ti5 | 2.82 |
| Br15 | 0.90 | 0.286 0.300 0.888 | 0.82 | Ti3 | 2.82 |
| Br31 | 0.90 | 0.671 0.612 0.850 | 0.82 | Ti6 | 2.85 |
| Br27 | 0.90 | 0.671 0.962 0.450 | 0.81 | Ti5 | 2.84 |
| Br32 | 0.90 | 0.543 0.488 0.612 | 0.83 | Ti3 | 2.83 |
| Br30 | 0.90 | 0.771 0.375 0.875 | 0.80 | Ti2 | 2.79 |
| Br3 | 0.90 | 0.000 0.612 0.188 | 0.84 | Ti1 | 2.86 |
| Br9 | 0.90 | 0.029 0.788 0.375 | 0.81 | Ti1 | 2.82 |
| Br14 | 0.90 | 0.443 0.050 0.862 | 0.82 | Ti6 | 2.84 |
| Br34 | 0.90 | 0.786 0.050 0.188 | 0.80 | Ti1 | 2.80 |
| Br10 | 0.90 | 0.100 0.712 0.875 | 0.82 | Ti3 | 2.84 |
| Br5 | 0.90 | 0.986 0.200 0.050 | 0.82 | Ti2 | 2.88 |
| Br21 | 0.90 | 0.371 0.450 0.038 | 0.82 | Ti3 | 2.80 |
| Br12 | 0.90 | 0.871 0.838 0.612 | 0.81 | Ti6 | 2.84 |
| Br25 | 0.90 | 0.643 0.862 0.050 | 0.81 | Ti6 | 2.83 |
| Br28 | 0.90 | 0.529 0.875 0.288 | 0.82 | Ti4 | 2.86 |
| Br17 | 0.90 | 0.343 0.800 0.712 | 0.81 | Ti4 | 2.79 |
| Br22 | 0.90 | 0.486 0.375 0.462 | 0.82 | Ti5 | 2.76 |
| Br11 | 0.90 | 0.000 0.950 0.862 | 0.84 | Ti2 | 2.81 |
| Br6 | 0.90 | 0.143 0.038 0.450 | 0.82 | Ti4 | 2.79 |
| Br16 | 0.90 | 0.200 0.212 0.625 | 0.82 | Ti2 | 2.85 |
| Br20 | 0.90 | 0.257 0.775 0.975 | 0.81 | Ti1 | 2.80 |
| Br33 | 0.90 | 0.657 0.162 0.725 | 0.82 | Ti5 | 2.88 |
| Ti4 | 0.86 | 0.286 0.838 0.538 | 0.53 | Br6 | 2.18 |
| Ti1 | 0.86 | 0.043 0.800 0.162 | 0.49 | Br20 | 2.17 |
| Ti5 | 0.86 | 0.629 0.162 0.538 | 0.49 | Br33 | 2.16 |
| Ti6 | 0.86 | 0.657 0.838 0.800 | 0.48 | Br14 | 2.17 |
| Ti3 | 0.86 | 0.343 0.538 0.838 | 0.55 | Br21 | 2.16 |
| Ti2 | 0.86 | 0.014 0.200 0.838 | 0.53 | Br5 | 2.13 |

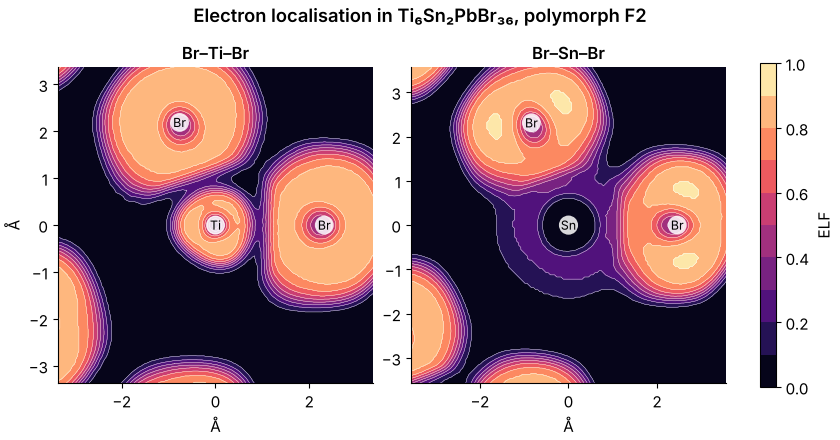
Ordering F2-4 (P1). The electron localisation function of the valence electrons in planes through Br–Ti–Br and Br–Sn–Br. Atoms within 0.35 Å of a plane are labelled, and values inside their cores mean nothing. Any specks or ragged edges where the density is low are numerical noise.

VASP averages an electron's electrostatic energy in the smooth density over a small sphere round each nucleus. Between atoms of one element, a lower energy tends to bind the core electrons more tightly. It isn't a core level, which also feels exchange and correlation, and the true shape of the atom's own shells inside its sphere. So calculated core levels can split by more or less. These are VASP's values in eV, with the atoms in order of atomic number.

```
 average (electrostatic) potential at core
       1-110.0862       2-110.0746       3-110.0855       4-110.0758       5-110.0863
       6-110.0636       7 -69.8735       8 -69.8406       9 -69.8054      10 -69.8963
      11 -69.7903      12 -69.7915      13 -69.8692      14 -69.8081      15 -69.8170
      16 -69.8138      17 -69.8031      18 -69.7802      19 -69.8456      20 -69.7777
      21 -69.8089      22 -69.7956      23 -69.7972      24 -69.8850      25 -69.8397
      26 -69.8191      27 -69.8017      28 -69.8130      29 -69.7892      30 -69.8572
      31 -69.7751      32 -69.8722      33 -69.8182      34 -69.7896      35 -69.8878
      36 -69.7969      37 -69.7775      38 -69.8055      39 -69.8144      40 -69.8065
      41 -69.8835      42 -69.8344      43 -86.7909      44 -86.8017      45 -61.7213
```

| Site | Energy at the core (eV) | Below the element's mean (eV) | Madelung potential of the Bader charges (V) | Of the nominal charges (V) |
| --- | --- | --- | --- | --- |
| Ti1 | -110.086 | +0.01 | -13.00 | -28.48 |
| Ti2 | -110.075 | 0.00 | -12.99 | -28.41 |
| Ti3 | -110.085 | +0.01 | -13.02 | -28.44 |
| Ti4 | -110.076 | 0.00 | -13.01 | -28.38 |
| Ti5 | -110.086 | +0.01 | -13.00 | -28.47 |
| Ti6 | -110.064 | -0.02 | -13.01 | -28.33 |
| Sn1 | -86.791 | -0.01 | -11.61 | -27.02 |
| Sn2 | -86.802 | +0.01 | -11.60 | -27.14 |
| Pb | -61.721 | 0.00 | -9.32 | -26.16 |
| Br1 | -69.874 | +0.05 | +4.10 | +9.58 |
| Br2 | -69.841 | +0.02 | +2.92 | +9.33 |
| Br3 | -69.805 | -0.02 | +4.84 | +10.35 |
| Br4 | -69.896 | +0.07 | +4.08 | +9.49 |
| Br5 | -69.790 | -0.03 | +4.80 | +10.42 |
| Br6 | -69.791 | -0.03 | +4.81 | +10.40 |
| Br7 | -69.869 | +0.05 | +4.11 | +9.73 |
| Br8 | -69.808 | -0.01 | +4.80 | +10.38 |
| Br9 | -69.817 | 0.00 | +4.80 | +10.20 |
| Br10 | -69.814 | -0.01 | +4.78 | +10.15 |
| Br11 | -69.803 | -0.02 | +4.77 | +10.17 |
| Br12 | -69.780 | -0.04 | +4.83 | +10.33 |
| Br13 | -69.846 | +0.02 | +2.89 | +9.23 |
| Br14 | -69.778 | -0.04 | +4.80 | +10.38 |
| Br15 | -69.809 | -0.01 | +4.78 | +10.28 |
| Br16 | -69.796 | -0.03 | +4.83 | +10.32 |
| Br17 | -69.797 | -0.02 | +4.78 | +10.20 |
| Br18 | -69.885 | +0.06 | +4.09 | +9.52 |
| Br19 | -69.840 | +0.02 | +2.85 | +9.13 |
| Br20 | -69.819 | 0.00 | +4.77 | +10.13 |
| Br21 | -69.802 | -0.02 | +4.82 | +10.44 |
| Br22 | -69.813 | -0.01 | +4.83 | +10.30 |
| Br23 | -69.789 | -0.03 | +4.83 | +10.37 |
| Br24 | -69.857 | +0.04 | +4.15 | +9.83 |
| Br25 | -69.775 | -0.05 | +4.82 | +10.45 |
| Br26 | -69.872 | +0.05 | +4.09 | +9.54 |
| Br27 | -69.818 | 0.00 | +4.78 | +10.16 |
| Br28 | -69.790 | -0.03 | +4.83 | +10.42 |
| Br29 | -69.888 | +0.07 | +4.10 | +9.57 |
| Br30 | -69.797 | -0.02 | +4.85 | +10.35 |
| Br31 | -69.778 | -0.04 | +4.86 | +10.41 |
| Br32 | -69.805 | -0.02 | +4.80 | +10.27 |
| Br33 | -69.814 | -0.01 | +4.78 | +10.19 |
| Br34 | -69.806 | -0.02 | +4.76 | +10.30 |
| Br35 | -69.883 | +0.06 | +4.07 | +9.66 |
| Br36 | -69.834 | +0.01 | +2.85 | +9.09 |

The Madelung potentials are Ewald sums over point charges at the other nuclei. A higher one binds electrons more tightly, but it leaves out the atom's own charge and the shapes of its neighbours, so it need not follow small shifts. Their energy, E = ½ Σ qV, is -2.97 eV per atom with the Bader charges and -15.16 with the nominal ones.

### Means over the orderings

The weights are scaled to add to one: 0.538 and 0.462. The spread is the weighted standard deviation.

| Element | Bader charge (e) | Spread between orderings (e) | Volume (Å³) |
| --- | --- | --- | --- |
| Ti | +1.841 | 0.000 | 10.82 |
| Sn | +1.715 | 0.000 | 18.85 |
| Pb | +1.367 | 0.000 | 23.87 |
| Br | -0.440 | 0.000 | 39.85 |

| Pair | Distance (Å) | Least density (e/Å³) | Orderings that have it |
| --- | --- | --- | --- |
| Ti–Br | 2.322 | 0.612 | F2-3 (P1) and F2-4 (P1) |
| Sn–Br | 2.457 | 0.566 | F2-3 (P1) and F2-4 (P1) |
| Pb–Br | 2.555 | 0.516 | F2-3 (P1) and F2-4 (P1) |

## Thermal conductivity of the lattice of polymorph F2

The phonons here are calculated in the learned interatomic potential that was used for the structure search.

Phonons carry heat in two ways. Each mode travels as a particle until it is scattered, which gives κ = Σ c·v·v·τ/V from its heat capacity c, group velocity v and lifetime τ. Where branches lie closer together than their widths, heat also passes between them like a wave. That second part, the coherence, comes from the terms of the Green–Kubo formula that join two different branches at one wave vector, each weighted by a Lorentzian of their difference in frequency with the sum of their widths. It is negligible in simple crystals, but its share grows with temperature, and it can dominate in large or soft cells. Both need the modes' widths, and so the cubic part of the energy.

Polymorph F2 is an ensemble of orderings. The values are for ordering F2-3 (P1, 45 atoms), ordering F2-1 (I222, 45 atoms) and ordering F2-6 (P1, 45 atoms), which stand for 86%, 8% and 6% of its weight at 300 K, each for itself and for any uncalculated orderings that are assigned to it. Its values are their averages with those weights, scaled to add up to one, at every temperature, and a spread is their weighted standard deviation. Each is a periodic ordering, so disorder within a crystal isn't included. The structure F2-4 wasn't calculated here. Its share is assigned to F2-3, which has nearly the same energy and volume in DFT.

### Ordering F2-3

The structure (45 atoms in the primitive cell) is at rest in the potential, and its harmonic constants come from a supercell of 1260 atoms.

#### How anharmonic it is

Six supercells were drawn at each temperature from the harmonic phonons' own distribution of displacements, with zero-point motion and without modes under 0.3 THz. The measure is the rms of the force that the harmonic constants miss, over the rms of the whole force. The test's supercell is smaller than the phonons', and has harmonic constants of its own. Perturbation theory is taken here to be rough where that passes 0.4.

| T (K) | All atoms | Ti | Br | Sn | Pb |
| --- | --- | --- | --- | --- | --- |
| 100 | 0.188 | 0.165 | 0.211 | 0.162 | 0.159 |
| 300 | 0.379 | 0.306 | 0.432 | 0.292 | 0.261 |
| 600 | 0.503 | 0.387 | 0.555 | 0.438 | 0.474 |

#### Third-order force constants

Each atom of the primitive cell was moved by ±0.03 Å along each axis, together with each atom within 7.02 Å of it, in a supercell of 135 atoms. That took 78,084 supercells. From the force F on a third atom, Φ = −[F(+,+) − F(+,−) − F(−,+) + F(−,−)]/(4h²), where h is the step. The constants were kept for the 51,237 ordered sets of three atoms, the first in the primitive cell, that all lie within that range of one another. They should not depend on the order of the three, and averaging over the orders changed them by 0.29%. They should also sum to zero over any one atom, since moving the whole crystal costs nothing. The cut-off breaks that rule slightly, and restoring it changed them by 0.37%.

#### Widths

A mode decays into two others, or merges with one, at a rate given by the golden rule, and its width is that rate over 2π. The sum runs over a mesh of 96 wave vectors, of which 52 are distinct, with tetrahedra for the conservation of energy. Natural isotopes add a width that doesn't depend on temperature. Widths here are full widths in THz, and a lifetime is τ = 1/(2π × width). These are the optical modes at Γ. The rule fails for a mode that is wider than its frequency, and overstates the isotopes' width in a flat branch. No separate long-range electric term is added to the phonons, so the splitting of longitudinal from transverse optical modes is missing at Γ and rough near it.

| Mode | THz | Width at 100 K | 300 K | 600 K | From isotopes | Lifetime at 300 K (ps) |
| --- | --- | --- | --- | --- | --- | --- |
| 4 | 0.76 | 0.0103 | 0.0318 | 0.0638 | 0.0001 | 4.99 |
| 5 | 0.78 | 0.0100 | 0.0307 | 0.0616 | 0.0001 | 5.17 |
| 6 | 0.78 | 0.0097 | 0.0299 | 0.0600 | 0.0000 | 5.31 |
| 7 | 0.78 | 0.0105 | 0.0322 | 0.0646 | 0.0001 | 4.93 |
| 8 | 0.79 | 0.0107 | 0.0330 | 0.0662 | 0.0001 | 4.80 |
| 9 | 0.81 | 0.0112 | 0.0346 | 0.0694 | 0.0001 | 4.59 |
| 10 | 0.83 | 0.0107 | 0.0332 | 0.0666 | 0.0001 | 4.78 |
| 11 | 0.86 | 0.0105 | 0.0325 | 0.0651 | 0.0001 | 4.89 |
| 12 | 0.92 | 0.0103 | 0.0318 | 0.0639 | 0.0001 | 4.98 |
| 13 | 0.94 | 0.0094 | 0.0290 | 0.0582 | 0.0002 | 5.45 |
| 14 | 0.95 | 0.0086 | 0.0266 | 0.0534 | 0.0001 | 5.94 |
| 15 | 0.95 | 0.0084 | 0.0262 | 0.0525 | 0.0001 | 6.05 |
| 16 | 1.01 | 0.0183 | 0.0570 | 0.1143 | 0.0001 | 2.79 |
| 17 | 1.02 | 0.0174 | 0.0542 | 0.1088 | 0.0001 | 2.93 |
| 18 | 1.03 | 0.0190 | 0.0591 | 0.1186 | 0.0001 | 2.69 |
| 19 | 1.03 | 0.0157 | 0.0487 | 0.0977 | 0.0001 | 3.26 |
| 20 | 1.04 | 0.0172 | 0.0536 | 0.1077 | 0.0001 | 2.96 |
| 21 | 1.05 | 0.0174 | 0.0539 | 0.1081 | 0.0001 | 2.95 |
| 22 | 1.06 | 0.0171 | 0.0532 | 0.1067 | 0.0001 | 2.98 |
| 23 | 1.07 | 0.0185 | 0.0577 | 0.1158 | 0.0002 | 2.75 |
| 24 | 1.07 | 0.0172 | 0.0534 | 0.1072 | 0.0002 | 2.97 |
| 25 | 1.08 | 0.0186 | 0.0579 | 0.1163 | 0.0002 | 2.74 |
| 26 | 1.09 | 0.0187 | 0.0581 | 0.1166 | 0.0002 | 2.73 |
| 27 | 1.10 | 0.0195 | 0.0608 | 0.1220 | 0.0002 | 2.61 |
| 28 | 1.12 | 0.0191 | 0.0598 | 0.1201 | 0.0003 | 2.65 |
| 29 | 1.14 | 0.0171 | 0.0533 | 0.1069 | 0.0001 | 2.98 |
| 30 | 1.16 | 0.0190 | 0.0591 | 0.1186 | 0.0002 | 2.69 |
| 31 | 1.17 | 0.0196 | 0.0609 | 0.1223 | 0.0001 | 2.61 |
| 32 | 1.23 | 0.0273 | 0.0850 | 0.1707 | 0.0003 | 1.87 |
| 33 | 1.24 | 0.0275 | 0.0854 | 0.1715 | 0.0003 | 1.86 |
| 34 | 1.24 | 0.0251 | 0.0781 | 0.1566 | 0.0003 | 2.03 |
| 35 | 1.26 | 0.0231 | 0.0718 | 0.1441 | 0.0002 | 2.21 |
| 36 | 1.28 | 0.0271 | 0.0846 | 0.1698 | 0.0003 | 1.87 |
| 37 | 1.28 | 0.0253 | 0.0787 | 0.1580 | 0.0001 | 2.02 |
| 38 | 1.30 | 0.0286 | 0.0888 | 0.1782 | 0.0005 | 1.78 |
| 39 | 1.31 | 0.0271 | 0.0842 | 0.1690 | 0.0004 | 1.88 |
| 40 | 1.32 | 0.0303 | 0.0935 | 0.1876 | 0.0004 | 1.69 |
| 41 | 1.33 | 0.0323 | 0.0998 | 0.2002 | 0.0004 | 1.59 |
| 42 | 1.34 | 0.0239 | 0.0745 | 0.1495 | 0.0003 | 2.13 |
| 43 | 1.34 | 0.0264 | 0.0819 | 0.1642 | 0.0004 | 1.94 |
| 44 | 1.37 | 0.0343 | 0.1062 | 0.2131 | 0.0003 | 1.49 |
| 45 | 1.38 | 0.0297 | 0.0923 | 0.1852 | 0.0005 | 1.72 |
| 46 | 1.38 | 0.0368 | 0.1138 | 0.2282 | 0.0003 | 1.40 |
| 47 | 1.40 | 0.0389 | 0.1201 | 0.2408 | 0.0002 | 1.32 |
| 48 | 1.41 | 0.0341 | 0.1058 | 0.2123 | 0.0003 | 1.50 |
| 49 | 1.43 | 0.0439 | 0.1347 | 0.2700 | 0.0002 | 1.18 |
| 50 | 1.47 | 0.0481 | 0.1477 | 0.2961 | 0.0004 | 1.07 |
| 51 | 1.48 | 0.0433 | 0.1326 | 0.2658 | 0.0006 | 1.20 |
| 52 | 1.49 | 0.0395 | 0.1211 | 0.2427 | 0.0004 | 1.31 |
| 53 | 1.50 | 0.0422 | 0.1290 | 0.2585 | 0.0003 | 1.23 |
| 54 | 1.71 | 0.0432 | 0.1310 | 0.2622 | 0.0000 | 1.22 |
| 55 | 1.86 | 0.0324 | 0.0968 | 0.1936 | 0.0017 | 1.61 |
| 56 | 1.94 | 0.0500 | 0.1485 | 0.2967 | 0.0027 | 1.05 |
| 57 | 2.00 | 0.0344 | 0.1024 | 0.2046 | 0.0012 | 1.54 |
| 58 | 2.06 | 0.0521 | 0.1542 | 0.3079 | 0.0012 | 1.02 |
| 59 | 2.09 | 0.0451 | 0.1334 | 0.2664 | 0.0005 | 1.19 |
| 60 | 2.13 | 0.0453 | 0.1337 | 0.2670 | 0.0007 | 1.18 |
| 61 | 2.14 | 0.0544 | 0.1605 | 0.3205 | 0.0007 | 0.987 |
| 62 | 2.21 | 0.0401 | 0.1181 | 0.2359 | 0.0031 | 1.31 |
| 63 | 2.24 | 0.0453 | 0.1333 | 0.2661 | 0.0011 | 1.18 |
| 64 | 2.25 | 0.0538 | 0.1583 | 0.3159 | 0.0009 | 1.000 |
| 65 | 2.28 | 0.0503 | 0.1478 | 0.2951 | 0.0027 | 1.06 |
| 66 | 2.29 | 0.0540 | 0.1588 | 0.3170 | 0.0004 | 1.000 |
| 67 | 2.30 | 0.0555 | 0.1629 | 0.3252 | 0.0011 | 0.970 |
| 68 | 2.31 | 0.0470 | 0.1379 | 0.2753 | 0.0008 | 1.15 |
| 69 | 2.32 | 0.0545 | 0.1600 | 0.3193 | 0.0014 | 0.987 |
| 70 | 2.35 | 0.0715 | 0.2099 | 0.4190 | 0.0016 | 0.752 |
| 71 | 2.38 | 0.0818 | 0.2399 | 0.4787 | 0.0002 | 0.663 |
| 72 | 2.42 | 0.0737 | 0.2159 | 0.4308 | 0.0009 | 0.734 |
| 73 | 2.44 | 0.0786 | 0.2301 | 0.4590 | 0.0016 | 0.687 |
| 74 | 2.45 | 0.1092 | 0.3198 | 0.6381 | 0.0009 | 0.496 |
| 75 | 2.47 | 0.0826 | 0.2416 | 0.4821 | 0.0003 | 0.658 |
| 76 | 2.52 | 0.0293 | 0.0857 | 0.1711 | 0.0007 | 1.84 |
| 77 | 2.57 | 0.0206 | 0.0600 | 0.1198 | 0.0005 | 2.63 |
| 78 | 2.60 | 0.0297 | 0.0867 | 0.1729 | 0.0015 | 1.80 |
| 79 | 2.61 | 0.0227 | 0.0661 | 0.1319 | 0.0048 | 2.24 |
| 80 | 2.63 | 0.0303 | 0.0883 | 0.1761 | 0.0073 | 1.66 |
| 81 | 2.65 | 0.0215 | 0.0628 | 0.1253 | 0.0040 | 2.38 |
| 82 | 2.65 | 0.0220 | 0.0641 | 0.1278 | 0.0012 | 2.44 |
| 83 | 2.66 | 0.0242 | 0.0707 | 0.1410 | 0.0032 | 2.15 |
| 84 | 2.67 | 0.0262 | 0.0764 | 0.1524 | 0.0023 | 2.02 |
| 85 | 2.68 | 0.0263 | 0.0766 | 0.1527 | 0.0039 | 1.98 |
| 86 | 2.68 | 0.0283 | 0.0825 | 0.1646 | 0.0027 | 1.87 |
| 87 | 2.68 | 0.0262 | 0.0764 | 0.1524 | 0.0023 | 2.02 |
| 88 | 2.69 | 0.0213 | 0.0622 | 0.1240 | 0.0046 | 2.38 |
| 89 | 2.70 | 0.0243 | 0.0707 | 0.1410 | 0.0052 | 2.10 |
| 90 | 2.71 | 0.0202 | 0.0588 | 0.1172 | 0.0025 | 2.60 |
| 91 | 2.72 | 0.0351 | 0.1022 | 0.2039 | 0.0028 | 1.51 |
| 92 | 2.73 | 0.0306 | 0.0891 | 0.1776 | 0.0018 | 1.75 |
| 93 | 2.74 | 0.0292 | 0.0850 | 0.1695 | 0.0043 | 1.78 |
| 94 | 2.75 | 0.0322 | 0.0938 | 0.1871 | 0.0035 | 1.63 |
| 95 | 2.76 | 0.0130 | 0.0379 | 0.0756 | 0.0036 | 3.84 |
| 96 | 2.76 | 0.0332 | 0.0966 | 0.1927 | 0.0023 | 1.61 |
| 97 | 2.77 | 0.0185 | 0.0538 | 0.1073 | 0.0037 | 2.77 |
| 98 | 2.78 | 0.0161 | 0.0468 | 0.0934 | 0.0022 | 3.25 |
| 99 | 2.78 | 0.0188 | 0.0547 | 0.1090 | 0.0032 | 2.75 |
| 100 | 6.05 | 0.0044 | 0.0147 | 0.0297 | the rule fails | none |
| 101 | 6.65 | 0.0002 | 0.0008 | 0.0016 | the rule fails | none |
| 102 | 6.66 | 0.0003 | 0.0010 | 0.0020 | the rule fails | none |
| 103 | 7.01 | 0.0028 | 0.0078 | 0.0155 | 0.0000 | 20.3 |
| 104 | 7.01 | 0.0001 | 0.0002 | 0.0003 | 0.1496 | 1.06 |
| 105 | 7.02 | 0.0001 | 0.0002 | 0.0004 | 0.2864 | 0.555 |
| 106 | 7.02 | 0.0001 | 0.0002 | 0.0005 | 0.0958 | 1.66 |
| 107 | 7.02 | 0.0001 | 0.0003 | 0.0006 | 0.2136 | 0.744 |
| 108 | 7.03 | 0.0001 | 0.0004 | 0.0008 | the rule fails | none |
| 109 | 7.03 | 0.0008 | 0.0023 | 0.0045 | the rule fails | none |
| 110 | 7.04 | 0.0023 | 0.0063 | 0.0125 | 0.0173 | 6.75 |
| 111 | 7.09 | 0.0013 | 0.0037 | 0.0073 | 0.0233 | 5.90 |
| 112 | 8.34 | 0.0003 | 0.0009 | 0.0018 | 0.0000 | 173 |
| 113 | 8.41 | 0.0003 | 0.0008 | 0.0015 | 0.1688 | 0.939 |
| 114 | 8.43 | 0.0003 | 0.0007 | 0.0015 | 0.0000 | 213 |
| 115 | 8.47 | 0.0001 | 0.0004 | 0.0008 | 0.0715 | 2.21 |
| 116 | 8.48 | 0.0004 | 0.0010 | 0.0019 | 0.1956 | 0.810 |
| 117 | 8.50 | 0.0011 | 0.0029 | 0.0058 | 0.0368 | 4.00 |
| 118 | 11.46 | 0.0010 | 0.0033 | 0.0066 | 0.0000 | 48.9 |
| 119 | 11.47 | 0.0009 | 0.0028 | 0.0056 | 0.0072 | 16.0 |
| 120 | 11.54 | 0.0008 | 0.0025 | 0.0051 | 0.0923 | 1.68 |
| 121 | 11.55 | 0.0006 | 0.0019 | 0.0037 | 0.1329 | 1.18 |
| 122 | 11.58 | 0.0004 | 0.0014 | 0.0028 | 0.0605 | 2.57 |
| 123 | 11.63 | 0.0006 | 0.0019 | 0.0038 | 0.0614 | 2.51 |
| 124 | 11.64 | 0.0005 | 0.0016 | 0.0032 | 0.0871 | 1.79 |
| 125 | 11.74 | 0.0002 | 0.0007 | 0.0015 | 0.0744 | 2.12 |
| 126 | 11.75 | 0.0004 | 0.0012 | 0.0025 | 0.1290 | 1.22 |
| 127 | 11.79 | 0.0002 | 0.0006 | 0.0012 | 0.0015 | 76.2 |
| 128 | 11.79 | 0.0004 | 0.0013 | 0.0026 | 0.0085 | 16.2 |
| 129 | 11.85 | 0.0002 | 0.0006 | 0.0012 | 0.0764 | 2.07 |
| 130 | 11.87 | 0.0002 | 0.0005 | 0.0010 | 0.0823 | 1.92 |
| 131 | 11.92 | 0.0004 | 0.0013 | 0.0026 | 0.0143 | 10.2 |
| 132 | 11.93 | 0.0003 | 0.0009 | 0.0018 | 0.0157 | 9.55 |
| 133 | 11.96 | 0.0005 | 0.0015 | 0.0030 | 0.0590 | 2.63 |
| 134 | 11.97 | 0.0007 | 0.0019 | 0.0038 | 0.0657 | 2.35 |
| 135 | 11.98 | 0.0008 | 0.0022 | 0.0044 | 0.1328 | 1.18 |

Over the whole mesh at 300 K, with the branches numbered by frequency and the means weighted by heat capacity:

| Branch | Mean THz | Heat capacity (kJ/(m³ K)) | Mean speed (km/s) | Mean width (THz) | Particle conductivity (mW/(m K)) |
| --- | --- | --- | --- | --- | --- |
| 1 | 0.44 | 8.7 | 0.966 | 0.0297 | 19.3 |
| 2 | 0.48 | 8.9 | 0.880 | 0.0308 | 16.9 |
| 3 | 0.58 | 8.9 | 0.853 | 0.0330 | 19.8 |
| 4 | 0.65 | 9.0 | 0.549 | 0.0346 | 5.5 |
| 5 | 0.70 | 9.0 | 0.368 | 0.0338 | 2.6 |
| 6 | 0.72 | 9.0 | 0.365 | 0.0340 | 2.6 |
| 7 | 0.74 | 9.0 | 0.412 | 0.0337 | 3.9 |
| 8 | 0.77 | 9.0 | 0.332 | 0.0336 | 2.2 |
| 9 | 0.79 | 9.0 | 0.322 | 0.0345 | 1.8 |
| 10 | 0.82 | 9.0 | 0.313 | 0.0348 | 1.6 |
| 11 | 0.84 | 9.0 | 0.269 | 0.0350 | 1.3 |
| 12 | 0.86 | 9.0 | 0.289 | 0.0357 | 1.6 |
| 13 | 0.88 | 9.0 | 0.272 | 0.0360 | 1.3 |
| 14 | 0.90 | 9.0 | 0.262 | 0.0364 | 1.2 |
| 15 | 0.92 | 9.0 | 0.230 | 0.0376 | 1.1 |
| 16 | 0.93 | 9.0 | 0.185 | 0.0396 | 0.6 |
| 17 | 0.95 | 9.0 | 0.222 | 0.0398 | 1.1 |
| 18 | 0.97 | 9.0 | 0.194 | 0.0400 | 0.7 |
| 19 | 0.98 | 9.0 | 0.252 | 0.0416 | 1.3 |
| 20 | 1.02 | 9.0 | 0.238 | 0.0512 | 0.7 |
| 21 | 1.04 | 9.0 | 0.216 | 0.0571 | 0.7 |
| 22 | 1.07 | 9.0 | 0.133 | 0.0617 | 0.2 |
| 23 | 1.08 | 9.0 | 0.164 | 0.0634 | 0.3 |
| 24 | 1.10 | 9.0 | 0.124 | 0.0655 | 0.2 |
| 25 | 1.11 | 9.0 | 0.111 | 0.0687 | 0.1 |
| 26 | 1.12 | 9.0 | 0.117 | 0.0699 | 0.1 |
| 27 | 1.14 | 9.0 | 0.124 | 0.0723 | 0.1 |
| 28 | 1.15 | 9.0 | 0.120 | 0.0737 | 0.1 |
| 29 | 1.17 | 9.0 | 0.116 | 0.0793 | 0.1 |
| 30 | 1.18 | 9.0 | 0.121 | 0.0796 | 0.1 |
| 31 | 1.19 | 9.0 | 0.115 | 0.0816 | 0.1 |
| 32 | 1.21 | 9.0 | 0.147 | 0.0851 | 0.2 |
| 33 | 1.22 | 9.0 | 0.128 | 0.0864 | 0.1 |
| 34 | 1.23 | 9.0 | 0.135 | 0.0879 | 0.1 |
| 35 | 1.24 | 9.0 | 0.134 | 0.0877 | 0.1 |
| 36 | 1.26 | 9.0 | 0.127 | 0.0854 | 0.1 |
| 37 | 1.27 | 9.0 | 0.109 | 0.0869 | 0.1 |
| 38 | 1.29 | 9.0 | 0.109 | 0.0920 | 0.1 |
| 39 | 1.30 | 9.0 | 0.097 | 0.0890 | 0.1 |
| 40 | 1.32 | 9.0 | 0.102 | 0.0924 | 0.1 |
| 41 | 1.33 | 9.0 | 0.106 | 0.0924 | 0.1 |
| 42 | 1.34 | 9.0 | 0.093 | 0.0949 | 0.1 |
| 43 | 1.35 | 9.0 | 0.125 | 0.0993 | 0.1 |
| 44 | 1.37 | 9.0 | 0.124 | 0.1003 | 0.1 |
| 45 | 1.38 | 9.0 | 0.137 | 0.1015 | 0.1 |
| 46 | 1.41 | 9.0 | 0.159 | 0.1101 | 0.1 |
| 47 | 1.43 | 9.0 | 0.155 | 0.1114 | 0.1 |
| 48 | 1.45 | 9.0 | 0.158 | 0.1185 | 0.1 |
| 49 | 1.47 | 9.0 | 0.151 | 0.1243 | 0.1 |
| 50 | 1.49 | 9.0 | 0.155 | 0.1274 | 0.1 |
| 51 | 1.50 | 9.0 | 0.164 | 0.1244 | 0.1 |
| 52 | 1.53 | 9.0 | 0.170 | 0.1332 | 0.1 |
| 53 | 1.55 | 9.0 | 0.186 | 0.1439 | 0.1 |
| 54 | 1.62 | 9.0 | 0.246 | 0.1271 | 0.3 |
| 55 | 1.85 | 9.0 | 0.155 | 0.1048 | 0.1 |
| 56 | 1.94 | 9.0 | 0.078 | 0.1459 | 0.0 |
| 57 | 2.01 | 8.9 | 0.136 | 0.1291 | 0.1 |
| 58 | 2.06 | 8.9 | 0.141 | 0.1460 | 0.1 |
| 59 | 2.10 | 8.9 | 0.111 | 0.1382 | 0.1 |
| 60 | 2.14 | 8.9 | 0.156 | 0.1321 | 0.1 |
| 61 | 2.17 | 8.9 | 0.174 | 0.1565 | 0.1 |
| 62 | 2.21 | 8.9 | 0.048 | 0.1302 | 0.0 |
| 63 | 2.23 | 8.9 | 0.093 | 0.1321 | 0.0 |
| 64 | 2.24 | 8.9 | 0.107 | 0.1342 | 0.1 |
| 65 | 2.26 | 8.9 | 0.135 | 0.1530 | 0.1 |
| 66 | 2.28 | 8.9 | 0.155 | 0.1603 | 0.1 |
| 67 | 2.30 | 8.9 | 0.116 | 0.1690 | 0.0 |
| 68 | 2.32 | 8.9 | 0.108 | 0.1753 | 0.0 |
| 69 | 2.34 | 8.9 | 0.109 | 0.1835 | 0.0 |
| 70 | 2.36 | 8.9 | 0.097 | 0.2002 | 0.0 |
| 71 | 2.37 | 8.9 | 0.100 | 0.2137 | 0.0 |
| 72 | 2.40 | 8.9 | 0.104 | 0.2236 | 0.0 |
| 73 | 2.42 | 8.9 | 0.114 | 0.2468 | 0.0 |
| 74 | 2.44 | 8.9 | 0.108 | 0.2622 | 0.0 |
| 75 | 2.49 | 8.9 | 0.184 | 0.2076 | 0.1 |
| 76 | 2.55 | 8.9 | 0.120 | 0.1234 | 0.1 |
| 77 | 2.58 | 8.9 | 0.041 | 0.0653 | 0.0 |
| 78 | 2.60 | 8.9 | 0.071 | 0.0783 | 0.0 |
| 79 | 2.61 | 8.9 | 0.052 | 0.0843 | 0.0 |
| 80 | 2.63 | 8.9 | 0.043 | 0.0904 | 0.0 |
| 81 | 2.64 | 8.9 | 0.042 | 0.0836 | 0.0 |
| 82 | 2.65 | 8.9 | 0.036 | 0.0799 | 0.0 |
| 83 | 2.66 | 8.9 | 0.039 | 0.0839 | 0.0 |
| 84 | 2.67 | 8.9 | 0.042 | 0.0831 | 0.0 |
| 85 | 2.68 | 8.9 | 0.050 | 0.0870 | 0.0 |
| 86 | 2.69 | 8.9 | 0.045 | 0.0840 | 0.0 |
| 87 | 2.69 | 8.9 | 0.041 | 0.0862 | 0.0 |
| 88 | 2.70 | 8.9 | 0.038 | 0.0924 | 0.0 |
| 89 | 2.71 | 8.9 | 0.036 | 0.0938 | 0.0 |
| 90 | 2.71 | 8.9 | 0.033 | 0.0939 | 0.0 |
| 91 | 2.72 | 8.9 | 0.043 | 0.0925 | 0.0 |
| 92 | 2.73 | 8.9 | 0.037 | 0.0877 | 0.0 |
| 93 | 2.74 | 8.9 | 0.034 | 0.0698 | 0.0 |
| 94 | 2.74 | 8.9 | 0.042 | 0.0631 | 0.0 |
| 95 | 2.75 | 8.9 | 0.040 | 0.0661 | 0.0 |
| 96 | 2.75 | 8.9 | 0.042 | 0.0690 | 0.0 |
| 97 | 2.76 | 8.9 | 0.047 | 0.0646 | 0.0 |
| 98 | 2.77 | 8.9 | 0.044 | 0.0642 | 0.0 |
| 99 | 2.78 | 8.9 | 0.043 | 0.0604 | 0.0 |
| 100 | 6.05 | 8.4 | 0.009 | the rule fails | 0.0 |
| 101 | 6.65 | 8.2 | 0.005 | the rule fails | 0.0 |
| 102 | 6.66 | 8.2 | 0.005 | the rule fails | 0.0 |
| 103 | 7.01 | 8.1 | 0.024 | 0.1743 | 0.0 |
| 104 | 7.02 | 8.1 | 0.020 | 0.2825 | 0.0 |
| 105 | 7.02 | 8.1 | 0.019 | 0.2750 | 0.0 |
| 106 | 7.02 | 8.1 | 0.020 | 0.2062 | 0.0 |
| 107 | 7.03 | 8.1 | 0.015 | 0.4215 | 0.0 |
| 108 | 7.03 | 8.1 | 0.020 | the rule fails | 0.0 |
| 109 | 7.03 | 8.1 | 0.016 | the rule fails | 0.0 |
| 110 | 7.05 | 8.1 | 0.065 | 0.1119 | 0.0 |
| 111 | 7.10 | 8.1 | 0.059 | 0.0567 | 0.0 |
| 112 | 8.36 | 7.8 | 0.093 | 0.1358 | 0.3 |
| 113 | 8.40 | 7.8 | 0.035 | 0.4798 | 0.0 |
| 114 | 8.45 | 7.8 | 0.097 | 0.1074 | 0.1 |
| 115 | 8.48 | 7.8 | 0.040 | 0.2482 | 0.0 |
| 116 | 8.49 | 7.8 | 0.067 | 0.1642 | 0.0 |
| 117 | 8.54 | 7.7 | 0.135 | 0.0613 | 0.3 |
| 118 | 11.51 | 6.9 | 0.165 | 0.0822 | 0.2 |
| 119 | 11.54 | 6.8 | 0.171 | 0.1029 | 0.2 |
| 120 | 11.56 | 6.8 | 0.097 | 0.1436 | 0.0 |
| 121 | 11.58 | 6.8 | 0.089 | 0.1382 | 0.2 |
| 122 | 11.62 | 6.8 | 0.126 | 0.0910 | 0.2 |
| 123 | 11.64 | 6.8 | 0.141 | 0.1045 | 0.1 |
| 124 | 11.66 | 6.8 | 0.144 | 0.0854 | 0.1 |
| 125 | 11.69 | 6.8 | 0.162 | 0.0822 | 0.1 |
| 126 | 11.72 | 6.8 | 0.137 | 0.0977 | 0.1 |
| 127 | 11.75 | 6.8 | 0.157 | 0.1081 | 0.3 |
| 128 | 11.81 | 6.8 | 0.138 | 0.0856 | 0.3 |
| 129 | 11.85 | 6.7 | 0.147 | 0.0764 | 0.2 |
| 130 | 11.89 | 6.7 | 0.202 | 0.0588 | 0.4 |
| 131 | 11.95 | 6.7 | 0.135 | 0.0910 | 0.2 |
| 132 | 11.97 | 6.7 | 0.155 | 0.0914 | 0.1 |
| 133 | 12.02 | 6.7 | 0.171 | 0.0886 | 0.3 |
| 134 | 12.04 | 6.7 | 0.198 | 0.0750 | 0.4 |
| 135 | 12.12 | 6.7 | 0.396 | 0.0443 | 2.7 |

The heat capacity comes to 1.15 MJ/(m³ K), and the last column to 0.100 W/(m K). The mean mode moves at 0.15 km/s and has a width of 0.14 THz, against a mean spacing between branches of 12.21/135 = 0.090 THz. Weighted by the particle conductivity, the median speed is 0.96 km/s, the median lifetime 5.0 ps and the median mean free path 4.9 nm.

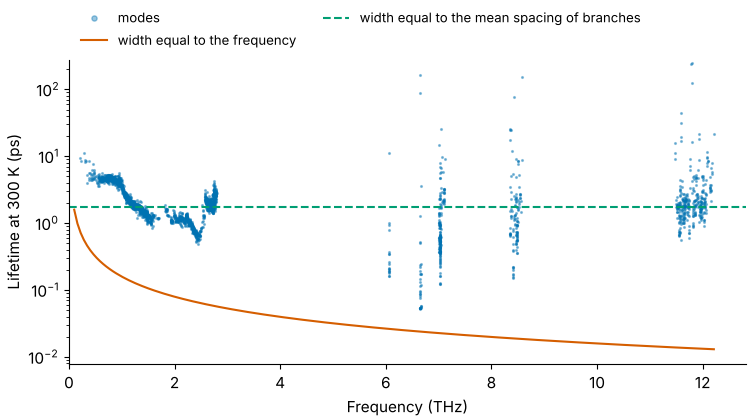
The lifetimes at 300 K of 2,500 modes of ordering F2-3, picked at random from the mesh's distinct wave vectors. Modes below the dashed line overlap their neighbours, as do some above it where branches crowd. Below the solid line a mode would hardly oscillate, and none of those drawn lies there. The short lifetimes in flat branches from 6.1 THz up are probably artefacts of the rule for isotopes, which fails there.

#### The conductivity

Conductivities are in W/(m K). x, y and z are the Cartesian axes in which the conventional cell's unit vectors are a = (−1.000, 0.000, 0.000), b = (−0.419, −0.908, 0.000), c = (−0.419, 0.000, 0.908).

| T (K) | xx | yy | zz | yz | xz | xy | Mean as particles | Mean between branches | Mean in total | Width ÷ frequency, capped at 100%, mean by heat capacity |
| --- | --- | --- | --- | --- | --- | --- | --- | --- | --- | --- |
| 50 | 0.699 | 0.649 | 0.676 | −0.006 | 0.010 | 0.005 | 0.595 | 0.079 | 0.675 | 0.9% |
| 100 | 0.400 | 0.382 | 0.397 | −0.002 | 0.003 | 0.003 | 0.286 | 0.107 | 0.393 | 1.7% |
| 150 | 0.312 | 0.303 | 0.313 | −0.001 | 0.001 | 0.002 | 0.191 | 0.118 | 0.309 | 2.4% |
| 200 | 0.269 | 0.264 | 0.271 | 0.000 | 0.000 | 0.002 | 0.146 | 0.122 | 0.268 | 3.0% |
| 300 | 0.225 | 0.223 | 0.227 | 0.000 | −0.001 | 0.002 | 0.100 | 0.125 | 0.225 | 4.4% |
| 400 | 0.203 | 0.201 | 0.204 | 0.000 | −0.001 | 0.002 | 0.077 | 0.125 | 0.203 | 5.7% |
| 500 | 0.189 | 0.188 | 0.189 | 0.000 | −0.001 | 0.001 | 0.063 | 0.125 | 0.188 | 7.1% |
| 600 | 0.179 | 0.178 | 0.179 | 0.000 | −0.001 | 0.001 | 0.054 | 0.125 | 0.179 | 8.4% |
| 750 | 0.170 | 0.169 | 0.169 | 0.000 | −0.001 | 0.001 | 0.044 | 0.125 | 0.169 | 10.5% |
| 900 | 0.164 | 0.163 | 0.163 | 0.000 | −0.001 | 0.001 | 0.038 | 0.125 | 0.163 | 12.5% |

At 300 K the principal values are 0.222, 0.226 and 0.228, and the terms between branches give 55% of the mean. From 300 to 600 K the mean goes as T to the power −0.33, where particles with a classical heat capacity would give −1. The value at 50 K hangs on few modes, and is the least sure.

With the heat capacity C, the mean conductivity gives the diffusivity κ/C, which sets how fast a change of temperature spreads, and the effusivity √(κC), which sets how much heat a surface takes up.

| T (K) | κ (W/(m K)) | C (MJ/(m³ K)) | Diffusivity (mm²/s) | Effusivity (W √s/(m² K)) |
| --- | --- | --- | --- | --- |
| 100 | 0.393 | 0.917 | 0.428 | 600 |
| 300 | 0.225 | 1.15 | 0.195 | 510 |
| 600 | 0.179 | 1.20 | 0.149 | 460 |

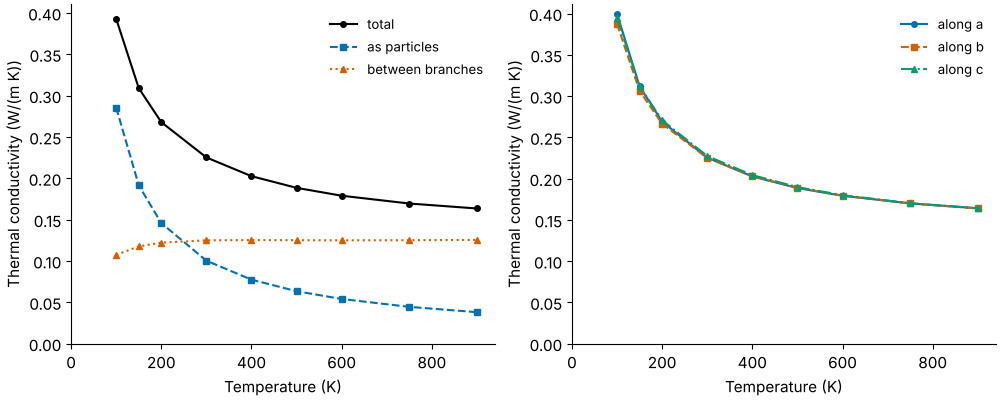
The lattice's thermal conductivity of ordering F2-3, from the first run (on a mesh, with Lorentzian lines), as the mean over directions with its two parts (left), and in total along the conventional cell's axes (right).

#### Which phonons carry it

| Frequency (THz) | Particle conductivity at 300 K (mW/(m K)) |
| --- | --- |
| 0.00 to 0.61 | 52.4 |
| 0.61 to 1.22 | 36.8 |
| 1.22 to 1.83 | 2.5 |
| 1.83 to 2.44 | 1.2 |
| 2.44 to 3.05 | 0.5 |
| 3.05 to 3.66 | 0.0 |
| 3.66 to 4.27 | 0.0 |
| 4.27 to 4.89 | 0.0 |
| 4.89 to 5.50 | 0.0 |
| 5.50 to 6.11 | 0.0 |
| 6.11 to 6.72 | 0.0 |
| 6.72 to 7.33 | 0.1 |
| 7.33 to 7.94 | 0.0 |
| 7.94 to 8.55 | 0.5 |
| 8.55 to 9.16 | 0.1 |
| 9.16 to 9.77 | 0.0 |
| 9.77 to 10.38 | 0.0 |
| 10.38 to 10.99 | 0.0 |
| 10.99 to 11.60 | 0.7 |
| 11.60 to 12.21 | 5.4 |

| Mean free path up to (nm) | Share of the particle conductivity |
| --- | --- |
| 0.12 | 0.5% |
| 0.24 | 2.3% |
| 0.48 | 6.5% |
| 0.96 | 10.3% |
| 1.9 | 20.4% |
| 3.9 | 40.0% |
| 7.7 | 68.1% |
| 15 | 90.7% |

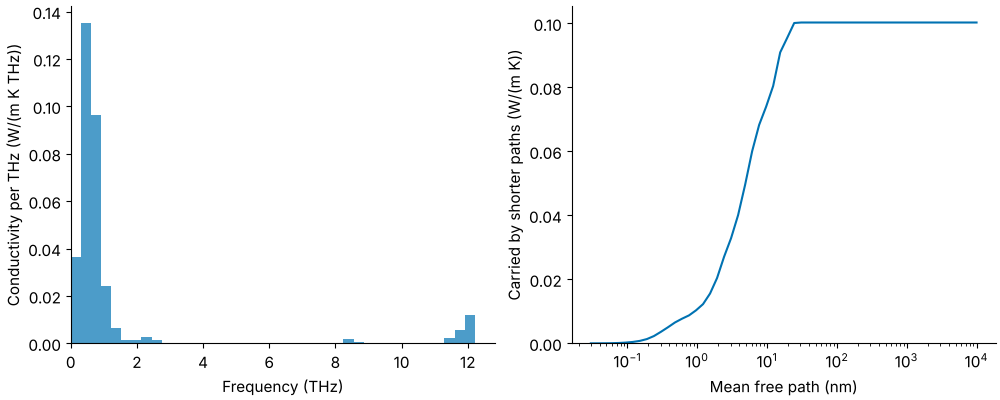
Which phonons of ordering F2-3 carry the particle part of the conductivity at 300 K, by frequency (left) and accumulated over mean free path (right). Half of it comes from under 0.6 THz, and half from paths shorter than 4.9 nm.

Walls a distance L apart add a rate of about v/L to each mode. This is the mean conductivity with them, taking the terms between branches as unchanged, beside that of an isotopically pure crystal.

| T (K) | Large crystal | L = 10 nm | L = 30 nm | L = 100 nm | L = 1,000 nm | No isotopes |
| --- | --- | --- | --- | --- | --- | --- |
| 100 | 0.393 | 0.229 | 0.292 | 0.348 | 0.387 | unbounded in this theory |
| 300 | 0.225 | 0.191 | 0.209 | 0.219 | 0.225 | unbounded in this theory |
| 600 | 0.179 | 0.167 | 0.174 | 0.177 | 0.179 | unbounded in this theory |

#### Convergence

At 300 K, as means over directions in W/(m K):

| Run | Wave vectors | Range of the constants (Å) | As particles | Between branches | Total |
| --- | --- | --- | --- | --- | --- |
| Main | 96 | 7.02 | 0.100 | 0.125 | 0.225 |
| Coarser mesh | 36 | 7.02 | 0.106 | 0.122 | 0.228 |
| Coarser mesh and shorter range | 36 | 5.82 | 0.131 | 0.123 | 0.254 |

The runs' differences give an error bar on the mean at 300 K. Where the finer mesh gives more, what a mesh misses is taken to go as its spacing.

| Source | Arithmetic | Change (W/(m K)) |
| --- | --- | --- |
| Mesh | 0.228 − 0.225 | 0.003 |
| Range of the constants | 0.254 − 0.228 | 0.026 |

The root of the sum of their squares is 0.026 W/(m K).

A finite mesh misses the longest sound waves, and relaxation times treat collisions that keep the crystal momentum as if they resisted the flow. Both tend to make the value too low, and leaving out four-phonon scattering and defects makes it too high.

### Ordering F2-1

The structure (45 atoms in the primitive cell) is at rest in the potential, and its harmonic constants come from a supercell of 1260 atoms.

#### How anharmonic it is

Six supercells were drawn at each temperature from the harmonic phonons' own distribution of displacements, with zero-point motion and without modes under 0.3 THz. The measure is the rms of the force that the harmonic constants miss, over the rms of the whole force. The test's supercell is smaller than the phonons', and has harmonic constants of its own. Perturbation theory is taken here to be rough where that passes 0.4.

| T (K) | All atoms | Ti | Br | Sn | Pb |
| --- | --- | --- | --- | --- | --- |
| 100 | 0.186 | 0.160 | 0.210 | 0.160 | 0.175 |
| 300 | 0.381 | 0.292 | 0.434 | 0.329 | 0.295 |
| 600 | 0.524 | 0.429 | 0.575 | 0.372 | 0.508 |

#### Third-order force constants

Each atom of the primitive cell was moved by ±0.03 Å along each axis, together with each atom within 7.02 Å of it, in a supercell of 135 atoms. That took 78,084 supercells. From the force F on a third atom, Φ = −[F(+,+) − F(+,−) − F(−,+) + F(−,−)]/(4h²), where h is the step. The constants were kept for the 51,237 ordered sets of three atoms, the first in the primitive cell, that all lie within that range of one another. They should not depend on the order of the three, and averaging over the orders changed them by 0.29%. They should also sum to zero over any one atom, since moving the whole crystal costs nothing. The cut-off breaks that rule slightly, and restoring it changed them by 0.37%.

#### Widths

A mode decays into two others, or merges with one, at a rate given by the golden rule, and its width is that rate over 2π. The sum runs over a mesh of 90 wave vectors, of which 24 are distinct, with tetrahedra for the conservation of energy. Natural isotopes add a width that doesn't depend on temperature. Widths here are full widths in THz, and a lifetime is τ = 1/(2π × width). These are the optical modes at Γ. The rule fails for a mode that is wider than its frequency, and overstates the isotopes' width in a flat branch. No separate long-range electric term is added to the phonons, so the splitting of longitudinal from transverse optical modes is missing at Γ and rough near it.

| Mode | THz | Width at 100 K | 300 K | 600 K | From isotopes | Lifetime at 300 K (ps) |
| --- | --- | --- | --- | --- | --- | --- |
| 4 | 0.76 | 0.0100 | 0.0308 | 0.0617 | 0.0001 | 5.16 |
| 5 | 0.77 | 0.0090 | 0.0279 | 0.0559 | 0.0001 | 5.70 |
| 6 | 0.78 | 0.0104 | 0.0320 | 0.0642 | 0.0001 | 4.96 |
| 7 | 0.78 | 0.0102 | 0.0315 | 0.0632 | 0.0001 | 5.04 |
| 8 | 0.80 | 0.0101 | 0.0311 | 0.0624 | 0.0001 | 5.10 |
| 9 | 0.82 | 0.0097 | 0.0299 | 0.0599 | 0.0001 | 5.32 |
| 10 | 0.82 | 0.0105 | 0.0325 | 0.0652 | 0.0001 | 4.88 |
| 11 | 0.83 | 0.0132 | 0.0408 | 0.0818 | 0.0001 | 3.90 |
| 12 | 0.92 | 0.0099 | 0.0307 | 0.0617 | 0.0001 | 5.16 |
| 13 | 0.93 | 0.0097 | 0.0301 | 0.0604 | 0.0001 | 5.26 |
| 14 | 0.96 | 0.0083 | 0.0257 | 0.0515 | 0.0001 | 6.16 |
| 15 | 0.96 | 0.0085 | 0.0264 | 0.0530 | 0.0001 | 6.00 |
| 16 | 1.01 | 0.0182 | 0.0565 | 0.1135 | 0.0001 | 2.81 |
| 17 | 1.01 | 0.0182 | 0.0566 | 0.1135 | 0.0001 | 2.81 |
| 18 | 1.03 | 0.0172 | 0.0534 | 0.1072 | 0.0001 | 2.97 |
| 19 | 1.04 | 0.0161 | 0.0503 | 0.1010 | 0.0001 | 3.16 |
| 20 | 1.06 | 0.0157 | 0.0489 | 0.0982 | 0.0001 | 3.24 |
| 21 | 1.06 | 0.0176 | 0.0549 | 0.1101 | 0.0001 | 2.89 |
| 22 | 1.07 | 0.0167 | 0.0518 | 0.1041 | 0.0002 | 3.06 |
| 23 | 1.08 | 0.0171 | 0.0533 | 0.1070 | 0.0002 | 2.97 |
| 24 | 1.09 | 0.0182 | 0.0565 | 0.1134 | 0.0002 | 2.81 |
| 25 | 1.09 | 0.0162 | 0.0505 | 0.1015 | 0.0002 | 3.13 |
| 26 | 1.10 | 0.0212 | 0.0657 | 0.1318 | 0.0002 | 2.41 |
| 27 | 1.10 | 0.0188 | 0.0585 | 0.1174 | 0.0002 | 2.71 |
| 28 | 1.12 | 0.0149 | 0.0464 | 0.0931 | 0.0002 | 3.42 |
| 29 | 1.12 | 0.0160 | 0.0498 | 0.1001 | 0.0003 | 3.18 |
| 30 | 1.19 | 0.0225 | 0.0703 | 0.1411 | 0.0002 | 2.26 |
| 31 | 1.19 | 0.0232 | 0.0724 | 0.1453 | 0.0002 | 2.19 |
| 32 | 1.22 | 0.0256 | 0.0798 | 0.1602 | 0.0003 | 1.99 |
| 33 | 1.24 | 0.0214 | 0.0665 | 0.1336 | 0.0003 | 2.38 |
| 34 | 1.27 | 0.0278 | 0.0864 | 0.1735 | 0.0002 | 1.84 |
| 35 | 1.27 | 0.0238 | 0.0739 | 0.1484 | 0.0002 | 2.15 |
| 36 | 1.28 | 0.0220 | 0.0689 | 0.1383 | 0.0004 | 2.30 |
| 37 | 1.30 | 0.0336 | 0.1040 | 0.2087 | 0.0003 | 1.53 |
| 38 | 1.31 | 0.0308 | 0.0955 | 0.1916 | 0.0002 | 1.66 |
| 39 | 1.31 | 0.0261 | 0.0809 | 0.1623 | 0.0003 | 1.96 |
| 40 | 1.31 | 0.0270 | 0.0838 | 0.1682 | 0.0003 | 1.89 |
| 41 | 1.32 | 0.0336 | 0.1044 | 0.2096 | 0.0003 | 1.52 |
| 42 | 1.32 | 0.0172 | 0.0535 | 0.1074 | 0.0006 | 2.94 |
| 43 | 1.35 | 0.0298 | 0.0927 | 0.1861 | 0.0004 | 1.71 |
| 44 | 1.36 | 0.0270 | 0.0843 | 0.1692 | 0.0004 | 1.88 |
| 45 | 1.38 | 0.0339 | 0.1046 | 0.2097 | 0.0002 | 1.52 |
| 46 | 1.39 | 0.0410 | 0.1266 | 0.2540 | 0.0001 | 1.26 |
| 47 | 1.41 | 0.0382 | 0.1177 | 0.2360 | 0.0003 | 1.35 |
| 48 | 1.42 | 0.0385 | 0.1182 | 0.2370 | 0.0003 | 1.34 |
| 49 | 1.42 | 0.0317 | 0.0982 | 0.1970 | 0.0002 | 1.62 |
| 50 | 1.48 | 0.0380 | 0.1164 | 0.2332 | 0.0003 | 1.36 |
| 51 | 1.49 | 0.0393 | 0.1203 | 0.2412 | 0.0003 | 1.32 |
| 52 | 1.49 | 0.0465 | 0.1424 | 0.2854 | 0.0002 | 1.12 |
| 53 | 1.50 | 0.0452 | 0.1383 | 0.2771 | 0.0003 | 1.15 |
| 54 | 1.72 | 0.0427 | 0.1292 | 0.2587 | 0.0000 | 1.23 |
| 55 | 1.85 | 0.0331 | 0.0993 | 0.1987 | 0.0011 | 1.58 |
| 56 | 1.91 | 0.0272 | 0.0814 | 0.1627 | 0.0002 | 1.95 |
| 57 | 1.94 | 0.0480 | 0.1428 | 0.2852 | 0.0027 | 1.09 |
| 58 | 2.08 | 0.0614 | 0.1818 | 0.3631 | 0.0025 | 0.863 |
| 59 | 2.11 | 0.0295 | 0.0873 | 0.1743 | 0.0023 | 1.78 |
| 60 | 2.16 | 0.0580 | 0.1709 | 0.3412 | 0.0005 | 0.929 |
| 61 | 2.20 | 0.0387 | 0.1140 | 0.2276 | 0.0003 | 1.39 |
| 62 | 2.21 | 0.0338 | 0.0997 | 0.1991 | 0.0009 | 1.58 |
| 63 | 2.21 | 0.0378 | 0.1113 | 0.2223 | 0.0082 | 1.33 |
| 64 | 2.26 | 0.0567 | 0.1666 | 0.3326 | 0.0015 | 0.947 |
| 65 | 2.27 | 0.0573 | 0.1683 | 0.3361 | 0.0018 | 0.935 |
| 66 | 2.29 | 0.0510 | 0.1498 | 0.2989 | 0.0013 | 1.05 |
| 67 | 2.30 | 0.0596 | 0.1751 | 0.3494 | 0.0011 | 0.904 |
| 68 | 2.31 | 0.0827 | 0.2429 | 0.4849 | 0.0008 | 0.653 |
| 69 | 2.31 | 0.0481 | 0.1414 | 0.2822 | 0.0011 | 1.12 |
| 70 | 2.34 | 0.0553 | 0.1622 | 0.3237 | 0.0012 | 0.974 |
| 71 | 2.40 | 0.0706 | 0.2070 | 0.4130 | 0.0007 | 0.766 |
| 72 | 2.41 | 0.0752 | 0.2203 | 0.4397 | 0.0008 | 0.720 |
| 73 | 2.45 | 0.1142 | 0.3344 | 0.6672 | 0.0010 | 0.474 |
| 74 | 2.45 | 0.0879 | 0.2573 | 0.5134 | 0.0011 | 0.616 |
| 75 | 2.48 | 0.0823 | 0.2407 | 0.4803 | 0.0003 | 0.660 |
| 76 | 2.58 | 0.0215 | 0.0627 | 0.1251 | 0.0060 | 2.32 |
| 77 | 2.59 | 0.0379 | 0.1107 | 0.2209 | 0.0032 | 1.40 |
| 78 | 2.59 | 0.0257 | 0.0751 | 0.1497 | 0.0019 | 2.07 |
| 79 | 2.61 | 0.0308 | 0.0898 | 0.1791 | 0.0034 | 1.71 |
| 80 | 2.63 | 0.0372 | 0.1085 | 0.2163 | 0.0040 | 1.41 |
| 81 | 2.65 | 0.0212 | 0.0619 | 0.1235 | 0.0006 | 2.54 |
| 82 | 2.66 | 0.0241 | 0.0704 | 0.1404 | 0.0048 | 2.12 |
| 83 | 2.67 | 0.0217 | 0.0633 | 0.1262 | 0.0038 | 2.37 |
| 84 | 2.67 | 0.0336 | 0.0979 | 0.1953 | 0.0032 | 1.57 |
| 85 | 2.68 | 0.0260 | 0.0758 | 0.1511 | 0.0046 | 1.98 |
| 86 | 2.68 | 0.0233 | 0.0680 | 0.1357 | 0.0041 | 2.21 |
| 87 | 2.68 | 0.0213 | 0.0622 | 0.1240 | 0.0045 | 2.39 |
| 88 | 2.69 | 0.0235 | 0.0685 | 0.1366 | 0.0036 | 2.21 |
| 89 | 2.70 | 0.0213 | 0.0621 | 0.1239 | 0.0044 | 2.39 |
| 90 | 2.71 | 0.0210 | 0.0611 | 0.1219 | 0.0035 | 2.46 |
| 91 | 2.73 | 0.0298 | 0.0868 | 0.1730 | 0.0020 | 1.79 |
| 92 | 2.73 | 0.0434 | 0.1264 | 0.2520 | 0.0020 | 1.24 |
| 93 | 2.74 | 0.0288 | 0.0840 | 0.1675 | 0.0035 | 1.82 |
| 94 | 2.75 | 0.0171 | 0.0497 | 0.0991 | 0.0070 | 2.81 |
| 95 | 2.77 | 0.0372 | 0.1082 | 0.2158 | 0.0013 | 1.45 |
| 96 | 2.77 | 0.0214 | 0.0624 | 0.1244 | 0.0029 | 2.44 |
| 97 | 2.77 | 0.0151 | 0.0438 | 0.0874 | 0.0034 | 3.37 |
| 98 | 2.78 | 0.0171 | 0.0498 | 0.0993 | 0.0036 | 2.98 |
| 99 | 2.78 | 0.0166 | 0.0483 | 0.0963 | 0.0019 | 3.17 |
| 100 | 6.04 | 0.0046 | 0.0154 | 0.0311 | the rule fails | none |
| 101 | 6.65 | 0.0011 | 0.0043 | 0.0088 | the rule fails | none |
| 102 | 6.65 | 0.0001 | 0.0005 | 0.0010 | the rule fails | none |
| 103 | 6.99 | 0.0041 | 0.0116 | 0.0230 | 0.0000 | 13.7 |
| 104 | 7.01 | 0.0023 | 0.0064 | 0.0128 | 0.0028 | 17.2 |
| 105 | 7.02 | 0.0001 | 0.0003 | 0.0006 | 0.1266 | 1.25 |
| 106 | 7.02 | 0.0001 | 0.0003 | 0.0006 | 0.2443 | 0.651 |
| 107 | 7.02 | 0.0001 | 0.0002 | 0.0004 | 0.2579 | 0.617 |
| 108 | 7.03 | 0.0000 | 0.0001 | 0.0001 | 0.1984 | 0.802 |
| 109 | 7.03 | 0.0001 | 0.0003 | 0.0006 | 0.3402 | 0.467 |
| 110 | 7.03 | 0.0002 | 0.0007 | 0.0014 | 0.1272 | 1.24 |
| 111 | 7.08 | 0.0013 | 0.0036 | 0.0071 | 0.0382 | 3.81 |
| 112 | 8.34 | 0.0005 | 0.0014 | 0.0028 | 0.0000 | 114 |
| 113 | 8.41 | 0.0002 | 0.0004 | 0.0008 | 0.0646 | 2.45 |
| 114 | 8.41 | 0.0001 | 0.0002 | 0.0005 | 0.0000 | 665 |
| 115 | 8.46 | 0.0029 | 0.0075 | 0.0147 | 0.3035 | 0.512 |
| 116 | 8.47 | 0.0003 | 0.0008 | 0.0015 | 0.1373 | 1.15 |
| 117 | 8.50 | 0.0002 | 0.0006 | 0.0012 | 0.0054 | 26.4 |
| 118 | 11.44 | 0.0013 | 0.0042 | 0.0084 | 0.0000 | 38.3 |
| 119 | 11.49 | 0.0008 | 0.0025 | 0.0050 | 0.0337 | 4.40 |
| 120 | 11.58 | 0.0003 | 0.0010 | 0.0019 | 0.1433 | 1.10 |
| 121 | 11.58 | 0.0003 | 0.0009 | 0.0019 | 0.0998 | 1.58 |
| 122 | 11.59 | 0.0005 | 0.0015 | 0.0031 | 0.1554 | 1.01 |
| 123 | 11.59 | 0.0004 | 0.0014 | 0.0028 | 0.1613 | 0.978 |
| 124 | 11.61 | 0.0009 | 0.0030 | 0.0060 | 0.0913 | 1.69 |
| 125 | 11.74 | 0.0010 | 0.0032 | 0.0065 | 0.0533 | 2.82 |
| 126 | 11.80 | 0.0002 | 0.0005 | 0.0011 | 0.0565 | 2.79 |
| 127 | 11.80 | 0.0002 | 0.0006 | 0.0011 | 0.0565 | 2.79 |
| 128 | 11.83 | 0.0002 | 0.0006 | 0.0011 | 0.0642 | 2.46 |
| 129 | 11.83 | 0.0002 | 0.0005 | 0.0010 | 0.0594 | 2.66 |
| 130 | 11.88 | 0.0002 | 0.0007 | 0.0013 | 0.0780 | 2.02 |
| 131 | 11.89 | 0.0003 | 0.0007 | 0.0015 | 0.0817 | 1.93 |
| 132 | 11.91 | 0.0002 | 0.0004 | 0.0009 | 0.0714 | 2.21 |
| 133 | 11.93 | 0.0003 | 0.0009 | 0.0018 | 0.0577 | 2.72 |
| 134 | 11.97 | 0.0005 | 0.0014 | 0.0027 | 0.0136 | 10.6 |
| 135 | 11.98 | 0.0005 | 0.0014 | 0.0028 | 0.0194 | 7.63 |

Over the whole mesh at 300 K, with the branches numbered by frequency and the means weighted by heat capacity:

| Branch | Mean THz | Heat capacity (kJ/(m³ K)) | Mean speed (km/s) | Mean width (THz) | Particle conductivity (mW/(m K)) |
| --- | --- | --- | --- | --- | --- |
| 1 | 0.44 | 8.7 | 0.908 | 0.0292 | 17.6 |
| 2 | 0.48 | 8.9 | 0.866 | 0.0310 | 15.9 |
| 3 | 0.59 | 8.9 | 0.747 | 0.0333 | 19.4 |
| 4 | 0.65 | 9.0 | 0.567 | 0.0345 | 6.5 |
| 5 | 0.69 | 9.0 | 0.477 | 0.0346 | 4.1 |
| 6 | 0.72 | 9.0 | 0.372 | 0.0343 | 2.6 |
| 7 | 0.75 | 9.0 | 0.301 | 0.0335 | 1.9 |
| 8 | 0.77 | 9.0 | 0.338 | 0.0332 | 2.6 |
| 9 | 0.79 | 9.0 | 0.299 | 0.0350 | 1.4 |
| 10 | 0.82 | 9.0 | 0.355 | 0.0354 | 2.4 |
| 11 | 0.83 | 9.0 | 0.252 | 0.0350 | 1.2 |
| 12 | 0.86 | 9.0 | 0.241 | 0.0353 | 1.0 |
| 13 | 0.87 | 9.0 | 0.251 | 0.0348 | 1.1 |
| 14 | 0.89 | 9.0 | 0.325 | 0.0368 | 1.9 |
| 15 | 0.92 | 9.0 | 0.191 | 0.0401 | 0.6 |
| 16 | 0.94 | 9.0 | 0.203 | 0.0392 | 0.8 |
| 17 | 0.95 | 9.0 | 0.181 | 0.0398 | 0.6 |
| 18 | 0.97 | 9.0 | 0.169 | 0.0417 | 0.5 |
| 19 | 0.99 | 9.0 | 0.340 | 0.0453 | 2.2 |
| 20 | 1.03 | 9.0 | 0.263 | 0.0503 | 1.0 |
| 21 | 1.05 | 9.0 | 0.225 | 0.0549 | 0.7 |
| 22 | 1.07 | 9.0 | 0.155 | 0.0603 | 0.3 |
| 23 | 1.08 | 9.0 | 0.156 | 0.0617 | 0.2 |
| 24 | 1.10 | 9.0 | 0.123 | 0.0644 | 0.1 |
| 25 | 1.11 | 9.0 | 0.117 | 0.0682 | 0.1 |
| 26 | 1.12 | 9.0 | 0.119 | 0.0710 | 0.1 |
| 27 | 1.14 | 9.0 | 0.116 | 0.0699 | 0.1 |
| 28 | 1.16 | 9.0 | 0.128 | 0.0713 | 0.1 |
| 29 | 1.17 | 9.0 | 0.135 | 0.0773 | 0.2 |
| 30 | 1.18 | 9.0 | 0.106 | 0.0799 | 0.1 |
| 31 | 1.20 | 9.0 | 0.162 | 0.0784 | 0.2 |
| 32 | 1.21 | 9.0 | 0.143 | 0.0815 | 0.2 |
| 33 | 1.23 | 9.0 | 0.176 | 0.0861 | 0.2 |
| 34 | 1.24 | 9.0 | 0.131 | 0.0850 | 0.1 |
| 35 | 1.25 | 9.0 | 0.138 | 0.0843 | 0.1 |
| 36 | 1.26 | 9.0 | 0.129 | 0.0818 | 0.1 |
| 37 | 1.28 | 9.0 | 0.147 | 0.0852 | 0.2 |
| 38 | 1.30 | 9.0 | 0.103 | 0.0888 | 0.1 |
| 39 | 1.31 | 9.0 | 0.126 | 0.0865 | 0.1 |
| 40 | 1.32 | 9.0 | 0.111 | 0.0884 | 0.1 |
| 41 | 1.33 | 9.0 | 0.120 | 0.0960 | 0.1 |
| 42 | 1.34 | 9.0 | 0.134 | 0.0947 | 0.1 |
| 43 | 1.35 | 9.0 | 0.113 | 0.0971 | 0.1 |
| 44 | 1.36 | 9.0 | 0.153 | 0.1022 | 0.1 |
| 45 | 1.38 | 9.0 | 0.124 | 0.0989 | 0.1 |
| 46 | 1.42 | 9.0 | 0.171 | 0.1106 | 0.1 |
| 47 | 1.43 | 9.0 | 0.161 | 0.1063 | 0.1 |
| 48 | 1.45 | 9.0 | 0.209 | 0.1231 | 0.2 |
| 49 | 1.47 | 9.0 | 0.173 | 0.1193 | 0.1 |
| 50 | 1.49 | 9.0 | 0.206 | 0.1272 | 0.2 |
| 51 | 1.51 | 9.0 | 0.187 | 0.1294 | 0.2 |
| 52 | 1.53 | 9.0 | 0.210 | 0.1359 | 0.2 |
| 53 | 1.56 | 9.0 | 0.200 | 0.1415 | 0.2 |
| 54 | 1.63 | 9.0 | 0.278 | 0.1261 | 0.3 |
| 55 | 1.82 | 9.0 | 0.150 | 0.0966 | 0.2 |
| 56 | 1.93 | 9.0 | 0.069 | 0.1230 | 0.0 |
| 57 | 1.98 | 9.0 | 0.336 | 0.1122 | 0.7 |
| 58 | 2.08 | 8.9 | 0.098 | 0.1594 | 0.0 |
| 59 | 2.12 | 8.9 | 0.113 | 0.1480 | 0.0 |
| 60 | 2.14 | 8.9 | 0.258 | 0.1494 | 0.2 |
| 61 | 2.17 | 8.9 | 0.165 | 0.1261 | 0.1 |
| 62 | 2.21 | 8.9 | 0.094 | 0.1190 | 0.1 |
| 63 | 2.23 | 8.9 | 0.047 | 0.1309 | 0.0 |
| 64 | 2.25 | 8.9 | 0.117 | 0.1370 | 0.1 |
| 65 | 2.27 | 8.9 | 0.125 | 0.1499 | 0.1 |
| 66 | 2.29 | 8.9 | 0.087 | 0.1497 | 0.0 |
| 67 | 2.31 | 8.9 | 0.086 | 0.1610 | 0.0 |
| 68 | 2.33 | 8.9 | 0.178 | 0.1789 | 0.1 |
| 69 | 2.34 | 8.9 | 0.106 | 0.1876 | 0.0 |
| 70 | 2.36 | 8.9 | 0.155 | 0.1916 | 0.1 |
| 71 | 2.37 | 8.9 | 0.156 | 0.1943 | 0.1 |
| 72 | 2.40 | 8.9 | 0.134 | 0.2207 | 0.0 |
| 73 | 2.42 | 8.9 | 0.126 | 0.2429 | 0.0 |
| 74 | 2.44 | 8.9 | 0.115 | 0.2552 | 0.0 |
| 75 | 2.50 | 8.9 | 0.227 | 0.2248 | 0.1 |
| 76 | 2.58 | 8.9 | 0.053 | 0.0862 | 0.0 |
| 77 | 2.58 | 8.9 | 0.038 | 0.0850 | 0.0 |
| 78 | 2.60 | 8.9 | 0.072 | 0.0824 | 0.0 |
| 79 | 2.61 | 8.9 | 0.065 | 0.1002 | 0.0 |
| 80 | 2.63 | 8.9 | 0.051 | 0.1117 | 0.0 |
| 81 | 2.65 | 8.9 | 0.037 | 0.0797 | 0.0 |
| 82 | 2.66 | 8.9 | 0.048 | 0.0850 | 0.0 |
| 83 | 2.67 | 8.9 | 0.041 | 0.0817 | 0.0 |
| 84 | 2.68 | 8.9 | 0.055 | 0.0864 | 0.0 |
| 85 | 2.68 | 8.9 | 0.063 | 0.0851 | 0.0 |
| 86 | 2.69 | 8.9 | 0.061 | 0.0853 | 0.0 |
| 87 | 2.69 | 8.9 | 0.044 | 0.0883 | 0.0 |
| 88 | 2.70 | 8.9 | 0.043 | 0.0925 | 0.0 |
| 89 | 2.71 | 8.9 | 0.042 | 0.0993 | 0.0 |
| 90 | 2.71 | 8.9 | 0.032 | 0.0951 | 0.0 |
| 91 | 2.72 | 8.9 | 0.052 | 0.0870 | 0.0 |
| 92 | 2.73 | 8.9 | 0.047 | 0.0785 | 0.0 |
| 93 | 2.74 | 8.9 | 0.060 | 0.0651 | 0.0 |
| 94 | 2.75 | 8.9 | 0.044 | 0.0617 | 0.0 |
| 95 | 2.75 | 8.9 | 0.048 | 0.0654 | 0.0 |
| 96 | 2.76 | 8.9 | 0.041 | 0.0596 | 0.0 |
| 97 | 2.76 | 8.9 | 0.046 | 0.0642 | 0.0 |
| 98 | 2.77 | 8.9 | 0.037 | 0.0714 | 0.0 |
| 99 | 2.79 | 8.9 | 0.033 | 0.0614 | 0.0 |
| 100 | 6.04 | 8.4 | 0.011 | the rule fails | 0.0 |
| 101 | 6.65 | 8.2 | 0.007 | the rule fails | 0.0 |
| 102 | 6.65 | 8.2 | 0.007 | the rule fails | 0.0 |
| 103 | 7.00 | 8.1 | 0.033 | 0.1164 | 0.0 |
| 104 | 7.02 | 8.1 | 0.016 | 0.1154 | 0.0 |
| 105 | 7.02 | 8.1 | 0.017 | 0.1958 | 0.0 |
| 106 | 7.02 | 8.1 | 0.015 | 0.2481 | 0.0 |
| 107 | 7.03 | 8.1 | 0.016 | 0.2622 | 0.0 |
| 108 | 7.03 | 8.1 | 0.014 | 0.2777 | 0.0 |
| 109 | 7.03 | 8.1 | 0.017 | 0.1818 | 0.0 |
| 110 | 7.03 | 8.1 | 0.042 | 0.0755 | 0.0 |
| 111 | 7.09 | 8.1 | 0.056 | 0.0545 | 0.0 |
| 112 | 8.35 | 7.8 | 0.056 | 0.1917 | 0.3 |
| 113 | 8.40 | 7.8 | 0.040 | 0.2941 | 0.0 |
| 114 | 8.44 | 7.8 | 0.102 | 0.0931 | 0.1 |
| 115 | 8.47 | 7.8 | 0.049 | 0.2317 | 0.0 |
| 116 | 8.49 | 7.8 | 0.069 | 0.1597 | 0.0 |
| 117 | 8.53 | 7.7 | 0.143 | 0.0525 | 0.2 |
| 118 | 11.51 | 6.9 | 0.268 | 0.0667 | 0.4 |
| 119 | 11.55 | 6.8 | 0.171 | 0.0800 | 0.2 |
| 120 | 11.57 | 6.8 | 0.130 | 0.1873 | 0.1 |
| 121 | 11.58 | 6.8 | 0.102 | 0.1924 | 0.1 |
| 122 | 11.60 | 6.8 | 0.161 | 0.1233 | 0.1 |
| 123 | 11.62 | 6.8 | 0.195 | 0.1168 | 0.2 |
| 124 | 11.65 | 6.8 | 0.227 | 0.1347 | 0.6 |
| 125 | 11.70 | 6.8 | 0.329 | 0.0736 | 0.7 |
| 126 | 11.72 | 6.8 | 0.219 | 0.0603 | 0.5 |
| 127 | 11.80 | 6.8 | 0.206 | 0.0651 | 0.3 |
| 128 | 11.84 | 6.8 | 0.198 | 0.0854 | 0.2 |
| 129 | 11.86 | 6.7 | 0.185 | 0.0793 | 0.2 |
| 130 | 11.90 | 6.7 | 0.175 | 0.0865 | 0.2 |
| 131 | 11.91 | 6.7 | 0.176 | 0.0873 | 0.3 |
| 132 | 11.95 | 6.7 | 0.251 | 0.0658 | 0.8 |
| 133 | 12.00 | 6.7 | 0.156 | 0.1004 | 0.3 |
| 134 | 12.03 | 6.7 | 0.345 | 0.0737 | 1.9 |
| 135 | 12.13 | 6.7 | 0.534 | 0.0269 | 5.6 |

The heat capacity comes to 1.15 MJ/(m³ K), and the last column to 0.107 W/(m K). The mean mode moves at 0.16 km/s and has a width of 0.11 THz, against a mean spacing between branches of 12.23/135 = 0.091 THz. Weighted by the particle conductivity, the median speed is 0.96 km/s, the median lifetime 5.1 ps and the median mean free path 4.5 nm.

#### The conductivity

Conductivities are in W/(m K). x, y and z are the Cartesian axes in which the conventional cell's unit vectors are a = (1.000, 0.000, 0.000), b = (0.000, 0.000, 1.000), c = (0.000, −1.000, 0.000).

| T (K) | xx | yy | zz | yz | xz | xy | Mean as particles | Mean between branches | Mean in total | Width ÷ frequency, capped at 100%, mean by heat capacity |
| --- | --- | --- | --- | --- | --- | --- | --- | --- | --- | --- |
| 50 | 0.675 | 0.702 | 0.638 | 0.000 | 0.000 | 0.000 | 0.595 | 0.077 | 0.672 | 0.9% |
| 100 | 0.372 | 0.413 | 0.363 | 0.000 | 0.000 | 0.000 | 0.287 | 0.095 | 0.383 | 1.7% |
| 150 | 0.286 | 0.325 | 0.282 | 0.000 | 0.000 | 0.000 | 0.195 | 0.102 | 0.298 | 2.4% |
| 200 | 0.247 | 0.281 | 0.244 | 0.000 | 0.000 | 0.000 | 0.151 | 0.106 | 0.257 | 3.0% |
| 300 | 0.208 | 0.236 | 0.205 | 0.000 | 0.000 | 0.000 | 0.107 | 0.109 | 0.216 | 4.3% |
| 400 | 0.189 | 0.211 | 0.184 | 0.000 | 0.000 | 0.000 | 0.085 | 0.110 | 0.195 | 5.6% |
| 500 | 0.177 | 0.196 | 0.172 | 0.000 | 0.000 | 0.000 | 0.071 | 0.111 | 0.182 | 7.0% |
| 600 | 0.170 | 0.185 | 0.163 | 0.000 | 0.000 | 0.000 | 0.061 | 0.111 | 0.173 | 8.3% |
| 750 | 0.162 | 0.174 | 0.155 | 0.000 | 0.000 | 0.000 | 0.051 | 0.112 | 0.164 | 10.3% |
| 900 | 0.157 | 0.168 | 0.149 | 0.000 | 0.000 | 0.000 | 0.045 | 0.113 | 0.158 | 12.4% |

At 300 K the principal values are 0.205, 0.208 and 0.236, and the terms between branches give 50% of the mean. From 300 to 600 K the mean goes as T to the power −0.32, where particles with a classical heat capacity would give −1. The value at 50 K hangs on few modes, and is the least sure.

With the heat capacity C, the mean conductivity gives the diffusivity κ/C, which sets how fast a change of temperature spreads, and the effusivity √(κC), which sets how much heat a surface takes up.

| T (K) | κ (W/(m K)) | C (MJ/(m³ K)) | Diffusivity (mm²/s) | Effusivity (W √s/(m² K)) |
| --- | --- | --- | --- | --- |
| 100 | 0.383 | 0.918 | 0.417 | 590 |
| 300 | 0.216 | 1.15 | 0.188 | 500 |
| 600 | 0.173 | 1.20 | 0.144 | 460 |

#### Which phonons carry it

| Frequency (THz) | Particle conductivity at 300 K (mW/(m K)) |
| --- | --- |
| 0.00 to 0.61 | 52.6 |
| 0.61 to 1.22 | 35.4 |
| 1.22 to 1.83 | 3.4 |
| 1.83 to 2.45 | 1.9 |
| 2.45 to 3.06 | 0.6 |
| 3.06 to 3.67 | 0.0 |
| 3.67 to 4.28 | 0.0 |
| 4.28 to 4.89 | 0.0 |
| 4.89 to 5.50 | 0.0 |
| 5.50 to 6.12 | 0.0 |
| 6.12 to 6.73 | 0.0 |
| 6.73 to 7.34 | 0.1 |
| 7.34 to 7.95 | 0.0 |
| 7.95 to 8.56 | 0.6 |
| 8.56 to 9.17 | 0.0 |
| 9.17 to 9.79 | 0.0 |
| 9.79 to 10.40 | 0.0 |
| 10.40 to 11.01 | 0.0 |
| 11.01 to 11.62 | 1.0 |
| 11.62 to 12.23 | 11.6 |

| Mean free path up to (nm) | Share of the particle conductivity |
| --- | --- |
| 0.12 | 0.4% |
| 0.24 | 2.1% |
| 0.48 | 6.4% |
| 0.96 | 11.7% |
| 1.9 | 23.1% |
| 3.9 | 43.0% |
| 7.7 | 66.0% |
| 15 | 83.9% |

Walls a distance L apart add a rate of about v/L to each mode. This is the mean conductivity with them, taking the terms between branches as unchanged, beside that of an isotopically pure crystal.

| T (K) | Large crystal | L = 10 nm | L = 30 nm | L = 100 nm | L = 1,000 nm | No isotopes |
| --- | --- | --- | --- | --- | --- | --- |
| 100 | 0.383 | 0.219 | 0.281 | 0.336 | 0.377 | unbounded in this theory |
| 300 | 0.216 | 0.180 | 0.198 | 0.210 | 0.216 | unbounded in this theory |
| 600 | 0.173 | 0.159 | 0.167 | 0.171 | 0.172 | unbounded in this theory |

#### Convergence

At 300 K, as means over directions in W/(m K):

| Run | Wave vectors | Range of the constants (Å) | As particles | Between branches | Total |
| --- | --- | --- | --- | --- | --- |
| Main | 90 | 7.02 | 0.107 | 0.109 | 0.216 |
| Coarser mesh | 32 | 7.02 | 0.070 | 0.131 | 0.201 |
| Coarser mesh and shorter range | 32 | 5.82 | 0.091 | 0.134 | 0.226 |

The runs' differences give an error bar on the mean at 300 K. Where the finer mesh gives more, what a mesh misses is taken to go as its spacing.

| Source | Arithmetic | Change (W/(m K)) |
| --- | --- | --- |
| Mesh, carried on to an endless one | (0.216 − 0.201)/(∛(90/32) − 1) | 0.036 |
| Range of the constants | 0.226 − 0.201 | 0.025 |

The root of the sum of their squares is 0.044 W/(m K).

A finite mesh misses the longest sound waves, and relaxation times treat collisions that keep the crystal momentum as if they resisted the flow. Both tend to make the value too low, and leaving out four-phonon scattering and defects makes it too high.

### Ordering F2-6

The structure (45 atoms in the primitive cell) is at rest in the potential, and its harmonic constants come from a supercell of 1170 atoms.

#### How anharmonic it is

Six supercells were drawn at each temperature from the harmonic phonons' own distribution of displacements, with zero-point motion and without modes under 0.3 THz. The measure is the rms of the force that the harmonic constants miss, over the rms of the whole force. The test's supercell is smaller than the phonons', and has harmonic constants of its own. Perturbation theory is taken here to be rough where that passes 0.4.

| T (K) | All atoms | Ti | Br | Sn | Pb |
| --- | --- | --- | --- | --- | --- |
| 100 | 0.197 | 0.174 | 0.217 | 0.189 | 0.164 |
| 300 | 0.376 | 0.301 | 0.422 | 0.326 | 0.351 |
| 600 | 0.517 | 0.395 | 0.585 | 0.369 | 0.337 |

#### Third-order force constants

Each atom of the primitive cell was moved by ±0.03 Å along each axis, together with each atom within 7.03 Å of it, in a supercell of 135 atoms. That took 78,084 supercells. From the force F on a third atom, Φ = −[F(+,+) − F(+,−) − F(−,+) + F(−,−)]/(4h²), where h is the step. The constants were kept for the 51,237 ordered sets of three atoms, the first in the primitive cell, that all lie within that range of one another. They should not depend on the order of the three, and averaging over the orders changed them by 0.30%. They should also sum to zero over any one atom, since moving the whole crystal costs nothing. The cut-off breaks that rule slightly, and restoring it changed them by 0.36%.

#### Widths

A mode decays into two others, or merges with one, at a rate given by the golden rule, and its width is that rate over 2π. The sum runs over a mesh of 80 wave vectors, of which 27 are distinct, with tetrahedra for the conservation of energy. Natural isotopes add a width that doesn't depend on temperature. Widths here are full widths in THz, and a lifetime is τ = 1/(2π × width). These are the optical modes at Γ. The rule fails for a mode that is wider than its frequency, and overstates the isotopes' width in a flat branch. No separate long-range electric term is added to the phonons, so the splitting of longitudinal from transverse optical modes is missing at Γ and rough near it.

| Mode | THz | Width at 100 K | 300 K | 600 K | From isotopes | Lifetime at 300 K (ps) |
| --- | --- | --- | --- | --- | --- | --- |
| 4 | 0.76 | 0.0116 | 0.0356 | 0.0715 | 0.0001 | 4.46 |
| 5 | 0.77 | 0.0131 | 0.0401 | 0.0804 | 0.0001 | 3.96 |
| 6 | 0.79 | 0.0128 | 0.0398 | 0.0797 | 0.0001 | 4.00 |
| 7 | 0.79 | 0.0113 | 0.0348 | 0.0699 | 0.0001 | 4.55 |
| 8 | 0.79 | 0.0109 | 0.0335 | 0.0672 | 0.0001 | 4.73 |
| 9 | 0.80 | 0.0101 | 0.0312 | 0.0626 | 0.0001 | 5.09 |
| 10 | 0.83 | 0.0107 | 0.0331 | 0.0665 | 0.0001 | 4.79 |
| 11 | 0.88 | 0.0110 | 0.0339 | 0.0681 | 0.0001 | 4.68 |
| 12 | 0.92 | 0.0099 | 0.0306 | 0.0614 | 0.0001 | 5.18 |
| 13 | 0.93 | 0.0101 | 0.0311 | 0.0624 | 0.0001 | 5.10 |
| 14 | 0.94 | 0.0099 | 0.0305 | 0.0612 | 0.0001 | 5.19 |
| 15 | 0.94 | 0.0103 | 0.0318 | 0.0638 | 0.0001 | 4.98 |
| 16 | 1.01 | 0.0165 | 0.0512 | 0.1026 | 0.0001 | 3.11 |
| 17 | 1.02 | 0.0170 | 0.0526 | 0.1056 | 0.0001 | 3.02 |
| 18 | 1.02 | 0.0209 | 0.0649 | 0.1302 | 0.0001 | 2.45 |
| 19 | 1.04 | 0.0150 | 0.0466 | 0.0935 | 0.0001 | 3.41 |
| 20 | 1.04 | 0.0207 | 0.0644 | 0.1292 | 0.0001 | 2.47 |
| 21 | 1.05 | 0.0163 | 0.0505 | 0.1014 | 0.0001 | 3.14 |
| 22 | 1.06 | 0.0183 | 0.0566 | 0.1135 | 0.0002 | 2.80 |
| 23 | 1.06 | 0.0179 | 0.0557 | 0.1118 | 0.0002 | 2.85 |
| 24 | 1.08 | 0.0210 | 0.0653 | 0.1310 | 0.0002 | 2.43 |
| 25 | 1.09 | 0.0173 | 0.0538 | 0.1079 | 0.0002 | 2.95 |
| 26 | 1.09 | 0.0195 | 0.0604 | 0.1212 | 0.0002 | 2.62 |
| 27 | 1.09 | 0.0154 | 0.0482 | 0.0967 | 0.0002 | 3.29 |
| 28 | 1.10 | 0.0162 | 0.0505 | 0.1013 | 0.0002 | 3.14 |
| 29 | 1.11 | 0.0191 | 0.0596 | 0.1196 | 0.0002 | 2.66 |
| 30 | 1.11 | 0.0169 | 0.0526 | 0.1056 | 0.0002 | 3.02 |
| 31 | 1.13 | 0.0177 | 0.0550 | 0.1104 | 0.0001 | 2.89 |
| 32 | 1.22 | 0.0307 | 0.0953 | 0.1912 | 0.0005 | 1.66 |
| 33 | 1.22 | 0.0273 | 0.0849 | 0.1704 | 0.0005 | 1.86 |
| 34 | 1.25 | 0.0273 | 0.0849 | 0.1704 | 0.0002 | 1.87 |
| 35 | 1.25 | 0.0214 | 0.0664 | 0.1333 | 0.0002 | 2.39 |
| 36 | 1.26 | 0.0277 | 0.0865 | 0.1738 | 0.0003 | 1.83 |
| 37 | 1.28 | 0.0335 | 0.1040 | 0.2086 | 0.0002 | 1.53 |
| 38 | 1.30 | 0.0247 | 0.0769 | 0.1545 | 0.0003 | 2.06 |
| 39 | 1.31 | 0.0311 | 0.0961 | 0.1927 | 0.0003 | 1.65 |
| 40 | 1.31 | 0.0310 | 0.0957 | 0.1920 | 0.0003 | 1.66 |
| 41 | 1.32 | 0.0331 | 0.1023 | 0.2053 | 0.0004 | 1.55 |
| 42 | 1.32 | 0.0318 | 0.0989 | 0.1985 | 0.0004 | 1.60 |
| 43 | 1.34 | 0.0329 | 0.1021 | 0.2048 | 0.0003 | 1.56 |
| 44 | 1.35 | 0.0287 | 0.0890 | 0.1785 | 0.0003 | 1.78 |
| 45 | 1.37 | 0.0337 | 0.1045 | 0.2097 | 0.0003 | 1.52 |
| 46 | 1.38 | 0.0292 | 0.0908 | 0.1822 | 0.0004 | 1.75 |
| 47 | 1.38 | 0.0312 | 0.0967 | 0.1940 | 0.0003 | 1.64 |
| 48 | 1.41 | 0.0455 | 0.1395 | 0.2796 | 0.0004 | 1.14 |
| 49 | 1.42 | 0.0522 | 0.1599 | 0.3203 | 0.0003 | 0.994 |
| 50 | 1.48 | 0.0472 | 0.1448 | 0.2903 | 0.0004 | 1.10 |
| 51 | 1.48 | 0.0491 | 0.1509 | 0.3026 | 0.0004 | 1.05 |
| 52 | 1.48 | 0.0456 | 0.1399 | 0.2804 | 0.0004 | 1.13 |
| 53 | 1.49 | 0.0363 | 0.1105 | 0.2213 | 0.0004 | 1.43 |
| 54 | 1.68 | 0.0443 | 0.1347 | 0.2697 | 0.0000 | 1.18 |
| 55 | 1.92 | 0.0431 | 0.1281 | 0.2559 | 0.0014 | 1.23 |
| 56 | 1.96 | 0.0556 | 0.1650 | 0.3296 | 0.0003 | 0.963 |
| 57 | 2.04 | 0.0373 | 0.1104 | 0.2205 | 0.0008 | 1.43 |
| 58 | 2.07 | 0.0546 | 0.1614 | 0.3223 | 0.0012 | 0.979 |
| 59 | 2.10 | 0.0347 | 0.1026 | 0.2048 | 0.0016 | 1.53 |
| 60 | 2.11 | 0.0594 | 0.1752 | 0.3499 | 0.0058 | 0.879 |
| 61 | 2.13 | 0.0650 | 0.1918 | 0.3830 | 0.0004 | 0.828 |
| 62 | 2.17 | 0.0547 | 0.1611 | 0.3217 | 0.0010 | 0.982 |
| 63 | 2.21 | 0.0441 | 0.1297 | 0.2590 | 0.0000 | 1.23 |
| 64 | 2.24 | 0.0431 | 0.1268 | 0.2531 | 0.0004 | 1.25 |
| 65 | 2.26 | 0.0517 | 0.1521 | 0.3036 | 0.0030 | 1.03 |
| 66 | 2.27 | 0.0548 | 0.1612 | 0.3218 | 0.0020 | 0.975 |
| 67 | 2.27 | 0.0446 | 0.1310 | 0.2614 | 0.0013 | 1.20 |
| 68 | 2.31 | 0.0527 | 0.1549 | 0.3091 | 0.0014 | 1.02 |
| 69 | 2.32 | 0.0544 | 0.1599 | 0.3191 | 0.0022 | 0.982 |
| 70 | 2.35 | 0.0700 | 0.2053 | 0.4098 | 0.0018 | 0.768 |
| 71 | 2.39 | 0.0727 | 0.2131 | 0.4252 | 0.0006 | 0.745 |
| 72 | 2.42 | 0.0756 | 0.2216 | 0.4421 | 0.0010 | 0.715 |
| 73 | 2.44 | 0.1145 | 0.3352 | 0.6689 | 0.0012 | 0.473 |
| 74 | 2.44 | 0.0810 | 0.2372 | 0.4734 | 0.0012 | 0.667 |
| 75 | 2.46 | 0.0802 | 0.2347 | 0.4683 | 0.0001 | 0.678 |
| 76 | 2.56 | 0.0204 | 0.0595 | 0.1187 | 0.0000 | 2.68 |
| 77 | 2.57 | 0.0259 | 0.0755 | 0.1507 | 0.0028 | 2.03 |
| 78 | 2.58 | 0.0354 | 0.1033 | 0.2060 | 0.0124 | 1.38 |
| 79 | 2.61 | 0.0257 | 0.0750 | 0.1495 | 0.0040 | 2.01 |
| 80 | 2.63 | 0.0307 | 0.0896 | 0.1787 | 0.0036 | 1.71 |
| 81 | 2.65 | 0.0227 | 0.0662 | 0.1321 | 0.0057 | 2.21 |
| 82 | 2.65 | 0.0248 | 0.0724 | 0.1445 | 0.0047 | 2.06 |
| 83 | 2.65 | 0.0202 | 0.0588 | 0.1173 | 0.0036 | 2.55 |
| 84 | 2.65 | 0.0209 | 0.0609 | 0.1214 | 0.0053 | 2.40 |
| 85 | 2.66 | 0.0279 | 0.0812 | 0.1620 | 0.0042 | 1.86 |
| 86 | 2.67 | 0.0305 | 0.0890 | 0.1775 | 0.0040 | 1.71 |
| 87 | 2.68 | 0.0299 | 0.0873 | 0.1740 | 0.0027 | 1.77 |
| 88 | 2.68 | 0.0239 | 0.0698 | 0.1392 | 0.0035 | 2.17 |
| 89 | 2.69 | 0.0185 | 0.0538 | 0.1072 | 0.0028 | 2.81 |
| 90 | 2.70 | 0.0162 | 0.0472 | 0.0942 | 0.0022 | 3.22 |
| 91 | 2.70 | 0.0216 | 0.0630 | 0.1256 | 0.0030 | 2.41 |
| 92 | 2.71 | 0.0389 | 0.1134 | 0.2262 | 0.0011 | 1.39 |
| 93 | 2.72 | 0.0443 | 0.1290 | 0.2572 | 0.0021 | 1.21 |
| 94 | 2.74 | 0.0427 | 0.1245 | 0.2482 | 0.0020 | 1.26 |
| 95 | 2.74 | 0.0402 | 0.1170 | 0.2333 | 0.0021 | 1.34 |
| 96 | 2.75 | 0.0102 | 0.0298 | 0.0594 | 0.0073 | 4.29 |
| 97 | 2.76 | 0.0165 | 0.0479 | 0.0955 | 0.0021 | 3.18 |
| 98 | 2.77 | 0.0151 | 0.0440 | 0.0877 | 0.0016 | 3.49 |
| 99 | 2.77 | 0.0143 | 0.0416 | 0.0829 | 0.0016 | 3.69 |
| 100 | 6.07 | 0.0045 | 0.0149 | 0.0301 | the rule fails | none |
| 101 | 6.66 | 0.0001 | 0.0002 | 0.0003 | the rule fails | none |
| 102 | 6.67 | 0.0001 | 0.0003 | 0.0007 | the rule fails | none |
| 103 | 7.01 | 0.0011 | 0.0032 | 0.0063 | 0.1313 | 1.18 |
| 104 | 7.01 | 0.0000 | 0.0001 | 0.0002 | 0.1079 | 1.47 |
| 105 | 7.01 | 0.0018 | 0.0051 | 0.0101 | 0.1689 | 0.915 |
| 106 | 7.02 | 0.0000 | 0.0001 | 0.0002 | 0.1947 | 0.817 |
| 107 | 7.02 | 0.0000 | 0.0001 | 0.0003 | 0.2732 | 0.582 |
| 108 | 7.02 | 0.0000 | 0.0001 | 0.0001 | 0.1421 | 1.12 |
| 109 | 7.02 | 0.0004 | 0.0011 | 0.0021 | 0.0893 | 1.76 |
| 110 | 7.07 | 0.0021 | 0.0060 | 0.0120 | 0.0365 | 3.75 |
| 111 | 7.09 | 0.0018 | 0.0049 | 0.0097 | 0.0321 | 4.30 |
| 112 | 8.39 | 0.0004 | 0.0011 | 0.0021 | 0.2467 | 0.642 |
| 113 | 8.41 | 0.0002 | 0.0007 | 0.0013 | 0.0359 | 4.35 |
| 114 | 8.41 | 0.0001 | 0.0004 | 0.0007 | 0.4561 | 0.349 |
| 115 | 8.42 | 0.0002 | 0.0004 | 0.0009 | 0.1087 | 1.46 |
| 116 | 8.55 | 0.0002 | 0.0005 | 0.0010 | 0.0155 | 9.90 |
| 117 | 8.55 | 0.0003 | 0.0009 | 0.0018 | 0.0135 | 11.0 |
| 118 | 11.50 | 0.0012 | 0.0038 | 0.0078 | 0.0276 | 5.06 |
| 119 | 11.54 | 0.0007 | 0.0023 | 0.0046 | 0.1467 | 1.07 |
| 120 | 11.54 | 0.0007 | 0.0021 | 0.0043 | 0.1308 | 1.20 |
| 121 | 11.54 | 0.0006 | 0.0019 | 0.0038 | 0.0828 | 1.88 |
| 122 | 11.56 | 0.0007 | 0.0024 | 0.0048 | 0.0817 | 1.89 |
| 123 | 11.56 | 0.0007 | 0.0023 | 0.0047 | 0.0863 | 1.80 |
| 124 | 11.56 | 0.0008 | 0.0027 | 0.0053 | 0.0909 | 1.70 |
| 125 | 11.70 | 0.0003 | 0.0009 | 0.0018 | 0.0530 | 2.95 |
| 126 | 11.72 | 0.0004 | 0.0013 | 0.0025 | 0.0570 | 2.73 |
| 127 | 11.81 | 0.0004 | 0.0011 | 0.0023 | 0.0822 | 1.91 |
| 128 | 11.81 | 0.0004 | 0.0011 | 0.0022 | 0.0812 | 1.93 |
| 129 | 11.83 | 0.0005 | 0.0015 | 0.0030 | 0.0441 | 3.49 |
| 130 | 11.83 | 0.0005 | 0.0015 | 0.0030 | 0.0248 | 6.06 |
| 131 | 11.95 | 0.0007 | 0.0019 | 0.0038 | 0.0617 | 2.50 |
| 132 | 11.96 | 0.0007 | 0.0020 | 0.0040 | 0.0753 | 2.06 |
| 133 | 11.97 | 0.0005 | 0.0015 | 0.0030 | 0.0456 | 3.38 |
| 134 | 11.97 | 0.0006 | 0.0017 | 0.0034 | 0.0494 | 3.11 |
| 135 | 11.99 | 0.0006 | 0.0018 | 0.0036 | 0.0537 | 2.87 |

Over the whole mesh at 300 K, with the branches numbered by frequency and the means weighted by heat capacity:

| Branch | Mean THz | Heat capacity (kJ/(m³ K)) | Mean speed (km/s) | Mean width (THz) | Particle conductivity (mW/(m K)) |
| --- | --- | --- | --- | --- | --- |
| 1 | 0.43 | 8.9 | 1.014 | 0.0306 | 22.4 |
| 2 | 0.49 | 8.9 | 0.850 | 0.0314 | 13.9 |
| 3 | 0.59 | 8.9 | 0.837 | 0.0329 | 20.8 |
| 4 | 0.65 | 9.0 | 0.496 | 0.0357 | 4.2 |
| 5 | 0.69 | 9.0 | 0.425 | 0.0354 | 2.9 |
| 6 | 0.71 | 9.0 | 0.328 | 0.0350 | 2.1 |
| 7 | 0.75 | 9.0 | 0.413 | 0.0364 | 3.3 |
| 8 | 0.77 | 9.0 | 0.332 | 0.0367 | 1.9 |
| 9 | 0.79 | 9.0 | 0.377 | 0.0357 | 2.4 |
| 10 | 0.81 | 9.0 | 0.330 | 0.0369 | 1.9 |
| 11 | 0.83 | 9.0 | 0.286 | 0.0368 | 1.5 |
| 12 | 0.86 | 9.0 | 0.300 | 0.0375 | 1.5 |
| 13 | 0.88 | 9.0 | 0.324 | 0.0383 | 2.3 |
| 14 | 0.89 | 9.0 | 0.235 | 0.0385 | 1.0 |
| 15 | 0.91 | 9.0 | 0.321 | 0.0408 | 1.6 |
| 16 | 0.93 | 9.0 | 0.262 | 0.0413 | 1.2 |
| 17 | 0.94 | 9.0 | 0.172 | 0.0434 | 0.5 |
| 18 | 0.96 | 9.0 | 0.182 | 0.0451 | 0.5 |
| 19 | 0.98 | 9.0 | 0.289 | 0.0464 | 1.3 |
| 20 | 1.01 | 9.0 | 0.218 | 0.0547 | 0.6 |
| 21 | 1.03 | 9.0 | 0.247 | 0.0590 | 1.0 |
| 22 | 1.06 | 9.0 | 0.188 | 0.0643 | 0.5 |
| 23 | 1.07 | 9.0 | 0.116 | 0.0671 | 0.1 |
| 24 | 1.09 | 9.0 | 0.133 | 0.0696 | 0.2 |
| 25 | 1.10 | 9.0 | 0.119 | 0.0699 | 0.1 |
| 26 | 1.11 | 9.0 | 0.126 | 0.0705 | 0.1 |
| 27 | 1.13 | 9.0 | 0.124 | 0.0731 | 0.1 |
| 28 | 1.15 | 9.0 | 0.144 | 0.0785 | 0.2 |
| 29 | 1.16 | 9.0 | 0.139 | 0.0831 | 0.1 |
| 30 | 1.17 | 9.0 | 0.113 | 0.0846 | 0.1 |
| 31 | 1.18 | 9.0 | 0.094 | 0.0859 | 0.1 |
| 32 | 1.20 | 9.0 | 0.122 | 0.0911 | 0.1 |
| 33 | 1.21 | 9.0 | 0.129 | 0.0936 | 0.1 |
| 34 | 1.22 | 9.0 | 0.120 | 0.0940 | 0.1 |
| 35 | 1.23 | 9.0 | 0.108 | 0.0927 | 0.1 |
| 36 | 1.24 | 9.0 | 0.131 | 0.0928 | 0.1 |
| 37 | 1.26 | 9.0 | 0.121 | 0.0953 | 0.1 |
| 38 | 1.28 | 9.0 | 0.102 | 0.0963 | 0.1 |
| 39 | 1.30 | 9.0 | 0.087 | 0.0984 | 0.1 |
| 40 | 1.31 | 9.0 | 0.119 | 0.0987 | 0.1 |
| 41 | 1.32 | 9.0 | 0.137 | 0.0985 | 0.1 |
| 42 | 1.33 | 9.0 | 0.113 | 0.1020 | 0.1 |
| 43 | 1.35 | 9.0 | 0.136 | 0.1043 | 0.1 |
| 44 | 1.36 | 9.0 | 0.115 | 0.1064 | 0.1 |
| 45 | 1.38 | 9.0 | 0.155 | 0.1050 | 0.2 |
| 46 | 1.41 | 9.0 | 0.177 | 0.1160 | 0.2 |
| 47 | 1.43 | 9.0 | 0.165 | 0.1202 | 0.2 |
| 48 | 1.44 | 9.0 | 0.210 | 0.1220 | 0.2 |
| 49 | 1.46 | 9.0 | 0.205 | 0.1243 | 0.2 |
| 50 | 1.48 | 9.0 | 0.154 | 0.1254 | 0.1 |
| 51 | 1.49 | 9.0 | 0.180 | 0.1243 | 0.2 |
| 52 | 1.51 | 9.0 | 0.169 | 0.1362 | 0.1 |
| 53 | 1.54 | 9.0 | 0.202 | 0.1377 | 0.2 |
| 54 | 1.59 | 9.0 | 0.230 | 0.1325 | 0.3 |
| 55 | 1.91 | 8.9 | 0.144 | 0.1376 | 0.1 |
| 56 | 1.95 | 8.9 | 0.040 | 0.1672 | 0.0 |
| 57 | 2.04 | 8.9 | 0.102 | 0.1326 | 0.1 |
| 58 | 2.08 | 8.9 | 0.074 | 0.1539 | 0.0 |
| 59 | 2.10 | 8.9 | 0.063 | 0.1733 | 0.0 |
| 60 | 2.11 | 8.9 | 0.055 | 0.1807 | 0.0 |
| 61 | 2.15 | 8.9 | 0.101 | 0.1412 | 0.1 |
| 62 | 2.16 | 8.9 | 0.076 | 0.1402 | 0.0 |
| 63 | 2.22 | 8.9 | 0.027 | 0.1288 | 0.0 |
| 64 | 2.25 | 8.9 | 0.113 | 0.1471 | 0.1 |
| 65 | 2.26 | 8.9 | 0.111 | 0.1460 | 0.1 |
| 66 | 2.28 | 8.9 | 0.083 | 0.1567 | 0.0 |
| 67 | 2.29 | 8.9 | 0.096 | 0.1738 | 0.0 |
| 68 | 2.31 | 8.9 | 0.113 | 0.1810 | 0.0 |
| 69 | 2.33 | 8.9 | 0.085 | 0.1820 | 0.0 |
| 70 | 2.36 | 8.9 | 0.084 | 0.2058 | 0.0 |
| 71 | 2.37 | 8.9 | 0.088 | 0.2114 | 0.0 |
| 72 | 2.39 | 8.9 | 0.103 | 0.2218 | 0.0 |
| 73 | 2.41 | 8.9 | 0.099 | 0.2455 | 0.0 |
| 74 | 2.43 | 8.9 | 0.121 | 0.2489 | 0.0 |
| 75 | 2.49 | 8.9 | 0.215 | 0.2014 | 0.1 |
| 76 | 2.57 | 8.9 | 0.046 | 0.0883 | 0.0 |
| 77 | 2.58 | 8.9 | 0.048 | 0.0912 | 0.0 |
| 78 | 2.59 | 8.9 | 0.085 | 0.0908 | 0.1 |
| 79 | 2.61 | 8.9 | 0.052 | 0.0860 | 0.0 |
| 80 | 2.62 | 8.9 | 0.063 | 0.0739 | 0.0 |
| 81 | 2.63 | 8.9 | 0.072 | 0.0747 | 0.0 |
| 82 | 2.65 | 8.9 | 0.058 | 0.0794 | 0.0 |
| 83 | 2.65 | 8.9 | 0.048 | 0.0775 | 0.0 |
| 84 | 2.66 | 8.9 | 0.050 | 0.0770 | 0.0 |
| 85 | 2.67 | 8.9 | 0.057 | 0.0834 | 0.0 |
| 86 | 2.67 | 8.9 | 0.077 | 0.0884 | 0.0 |
| 87 | 2.68 | 8.9 | 0.058 | 0.0931 | 0.0 |
| 88 | 2.69 | 8.9 | 0.053 | 0.0986 | 0.0 |
| 89 | 2.70 | 8.9 | 0.049 | 0.0971 | 0.0 |
| 90 | 2.70 | 8.9 | 0.039 | 0.0892 | 0.0 |
| 91 | 2.71 | 8.9 | 0.031 | 0.0909 | 0.0 |
| 92 | 2.72 | 8.9 | 0.042 | 0.0896 | 0.0 |
| 93 | 2.72 | 8.9 | 0.039 | 0.0879 | 0.0 |
| 94 | 2.73 | 8.9 | 0.045 | 0.0719 | 0.0 |
| 95 | 2.74 | 8.9 | 0.044 | 0.0561 | 0.0 |
| 96 | 2.74 | 8.9 | 0.043 | 0.0503 | 0.0 |
| 97 | 2.75 | 8.9 | 0.054 | 0.0691 | 0.0 |
| 98 | 2.76 | 8.9 | 0.058 | 0.0630 | 0.0 |
| 99 | 2.78 | 8.9 | 0.066 | 0.0673 | 0.0 |
| 100 | 6.06 | 8.3 | 0.008 | the rule fails | 0.0 |
| 101 | 6.66 | 8.2 | 0.005 | the rule fails | 0.0 |
| 102 | 6.67 | 8.2 | 0.007 | the rule fails | 0.0 |
| 103 | 7.01 | 8.1 | 0.027 | 0.1351 | 0.1 |
| 104 | 7.01 | 8.1 | 0.019 | 0.2379 | 0.0 |
| 105 | 7.02 | 8.1 | 0.016 | 0.2738 | 0.0 |
| 106 | 7.02 | 8.1 | 0.020 | 0.2843 | 0.0 |
| 107 | 7.02 | 8.1 | 0.020 | 0.2340 | 0.0 |
| 108 | 7.02 | 8.1 | 0.026 | 0.1377 | 0.0 |
| 109 | 7.03 | 8.1 | 0.047 | 0.0910 | 0.0 |
| 110 | 7.08 | 8.1 | 0.049 | 0.1230 | 0.0 |
| 111 | 7.10 | 8.1 | 0.058 | 0.0662 | 0.0 |
| 112 | 8.40 | 7.8 | 0.027 | 0.4662 | 0.0 |
| 113 | 8.41 | 7.8 | 0.020 | 0.3285 | 0.0 |
| 114 | 8.42 | 7.8 | 0.081 | 0.1716 | 0.3 |
| 115 | 8.48 | 7.7 | 0.140 | 0.0686 | 1.0 |
| 116 | 8.53 | 7.7 | 0.073 | 0.1222 | 0.1 |
| 117 | 8.58 | 7.7 | 0.095 | 0.0725 | 0.1 |
| 118 | 11.52 | 6.8 | 0.128 | 0.0986 | 0.1 |
| 119 | 11.54 | 6.8 | 0.129 | 0.1135 | 0.1 |
| 120 | 11.56 | 6.8 | 0.162 | 0.1153 | 0.1 |
| 121 | 11.57 | 6.8 | 0.169 | 0.1104 | 0.1 |
| 122 | 11.59 | 6.8 | 0.149 | 0.1223 | 0.1 |
| 123 | 11.61 | 6.8 | 0.209 | 0.0832 | 0.3 |
| 124 | 11.66 | 6.8 | 0.262 | 0.0659 | 0.5 |
| 125 | 11.69 | 6.8 | 0.276 | 0.0666 | 0.6 |
| 126 | 11.72 | 6.8 | 0.270 | 0.0784 | 1.3 |
| 127 | 11.74 | 6.8 | 0.247 | 0.0786 | 0.3 |
| 128 | 11.77 | 6.8 | 0.329 | 0.0704 | 1.0 |
| 129 | 11.81 | 6.7 | 0.200 | 0.0574 | 0.4 |
| 130 | 11.89 | 6.7 | 0.302 | 0.0308 | 1.7 |
| 131 | 11.96 | 6.7 | 0.218 | 0.0509 | 0.5 |
| 132 | 11.98 | 6.7 | 0.209 | 0.0561 | 0.4 |
| 133 | 12.04 | 6.7 | 0.239 | 0.0569 | 0.5 |
| 134 | 12.06 | 6.7 | 0.351 | 0.0592 | 1.1 |
| 135 | 12.11 | 6.7 | 0.417 | 0.0433 | 2.5 |

The heat capacity comes to 1.15 MJ/(m³ K), and the last column to 0.108 W/(m K). The mean mode moves at 0.16 km/s and has a width of 0.12 THz, against a mean spacing between branches of 12.20/135 = 0.090 THz. Weighted by the particle conductivity, the median speed is 0.93 km/s, the median lifetime 4.9 ps and the median mean free path 4.6 nm.

#### The conductivity

Conductivities are in W/(m K). x, y and z are the Cartesian axes in which the conventional cell's unit vectors are a = (−1.000, 0.000, 0.000), b = (−0.419, −0.908, 0.000), c = (−0.418, 0.000, 0.909).

| T (K) | xx | yy | zz | yz | xz | xy | Mean as particles | Mean between branches | Mean in total | Width ÷ frequency, capped at 100%, mean by heat capacity |
| --- | --- | --- | --- | --- | --- | --- | --- | --- | --- | --- |
| 50 | 0.898 | 0.603 | 0.614 | 0.000 | 0.000 | 0.000 | 0.604 | 0.101 | 0.705 | 1.0% |
| 100 | 0.487 | 0.364 | 0.378 | 0.000 | 0.000 | 0.000 | 0.292 | 0.118 | 0.410 | 1.8% |
| 150 | 0.365 | 0.292 | 0.302 | 0.000 | 0.000 | 0.000 | 0.198 | 0.121 | 0.320 | 2.5% |
| 200 | 0.305 | 0.256 | 0.263 | 0.000 | 0.000 | 0.000 | 0.153 | 0.122 | 0.275 | 3.2% |
| 300 | 0.246 | 0.218 | 0.221 | 0.000 | 0.000 | 0.000 | 0.108 | 0.120 | 0.228 | 4.5% |
| 400 | 0.216 | 0.197 | 0.199 | 0.000 | 0.000 | 0.000 | 0.086 | 0.118 | 0.204 | 5.9% |
| 500 | 0.198 | 0.184 | 0.185 | 0.000 | 0.000 | 0.000 | 0.072 | 0.117 | 0.189 | 7.4% |
| 600 | 0.186 | 0.175 | 0.176 | 0.000 | 0.000 | 0.000 | 0.062 | 0.116 | 0.179 | 8.8% |
| 750 | 0.174 | 0.167 | 0.166 | 0.000 | 0.000 | 0.000 | 0.053 | 0.116 | 0.169 | 10.9% |
| 900 | 0.167 | 0.161 | 0.161 | 0.000 | 0.000 | 0.000 | 0.046 | 0.117 | 0.163 | 13.1% |

At 300 K the principal values are 0.218, 0.221 and 0.246, and the terms between branches give 53% of the mean. From 300 to 600 K the mean goes as T to the power −0.35, where particles with a classical heat capacity would give −1. The value at 50 K hangs on few modes, and is the least sure.

With the heat capacity C, the mean conductivity gives the diffusivity κ/C, which sets how fast a change of temperature spreads, and the effusivity √(κC), which sets how much heat a surface takes up.

| T (K) | κ (W/(m K)) | C (MJ/(m³ K)) | Diffusivity (mm²/s) | Effusivity (W √s/(m² K)) |
| --- | --- | --- | --- | --- |
| 100 | 0.410 | 0.916 | 0.447 | 610 |
| 300 | 0.228 | 1.15 | 0.198 | 510 |
| 600 | 0.179 | 1.20 | 0.149 | 460 |

#### Which phonons carry it

| Frequency (THz) | Particle conductivity at 300 K (mW/(m K)) |
| --- | --- |
| 0.00 to 0.61 | 55.5 |
| 0.61 to 1.22 | 35.5 |
| 1.22 to 1.83 | 2.8 |
| 1.83 to 2.44 | 0.7 |
| 2.44 to 3.05 | 0.7 |
| 3.05 to 3.66 | 0.0 |
| 3.66 to 4.27 | 0.0 |
| 4.27 to 4.89 | 0.0 |
| 4.89 to 5.50 | 0.0 |
| 5.50 to 6.11 | 0.0 |
| 6.11 to 6.72 | 0.0 |
| 6.72 to 7.33 | 0.2 |
| 7.33 to 7.94 | 0.0 |
| 7.94 to 8.55 | 1.3 |
| 8.55 to 9.16 | 0.1 |
| 9.16 to 9.77 | 0.0 |
| 9.77 to 10.38 | 0.0 |
| 10.38 to 10.99 | 0.0 |
| 10.99 to 11.60 | 0.5 |
| 11.60 to 12.21 | 11.2 |

| Mean free path up to (nm) | Share of the particle conductivity |
| --- | --- |
| 0.12 | 0.4% |
| 0.24 | 2.0% |
| 0.48 | 5.2% |
| 0.96 | 10.3% |
| 1.9 | 21.8% |
| 3.9 | 45.2% |
| 7.7 | 69.9% |
| 15 | 85.6% |
| 31 | 99.9% |

Walls a distance L apart add a rate of about v/L to each mode. This is the mean conductivity with them, taking the terms between branches as unchanged, beside that of an isotopically pure crystal.

| T (K) | Large crystal | L = 10 nm | L = 30 nm | L = 100 nm | L = 1,000 nm | No isotopes |
| --- | --- | --- | --- | --- | --- | --- |
| 100 | 0.410 | 0.243 | 0.308 | 0.363 | 0.404 | unbounded in this theory |
| 300 | 0.228 | 0.193 | 0.211 | 0.222 | 0.228 | unbounded in this theory |
| 600 | 0.179 | 0.165 | 0.173 | 0.177 | 0.179 | unbounded in this theory |

#### Convergence

At 300 K, as means over directions in W/(m K):

| Run | Wave vectors | Range of the constants (Å) | As particles | Between branches | Total |
| --- | --- | --- | --- | --- | --- |
| Main | 80 | 7.03 | 0.108 | 0.120 | 0.228 |
| Coarser mesh | 48 | 7.03 | 0.109 | 0.117 | 0.226 |
| Coarser mesh and shorter range | 48 | 5.83 | 0.136 | 0.119 | 0.255 |

The runs' differences give an error bar on the mean at 300 K. Where the finer mesh gives more, what a mesh misses is taken to go as its spacing.

| Source | Arithmetic | Change (W/(m K)) |
| --- | --- | --- |
| Mesh, carried on to an endless one | (0.228 − 0.226)/(∛(80/48) − 1) | 0.011 |
| Range of the constants | 0.255 − 0.226 | 0.029 |

The root of the sum of their squares is 0.031 W/(m K).

A finite mesh misses the longest sound waves, and relaxation times treat collisions that keep the crystal momentum as if they resisted the flow. Both tend to make the value too low, and leaving out four-phonon scattering and defects makes it too high.

### The polymorph's values

| T (K) | Mean over directions (W/(m K)) | Share from coherence between branches | Spread among orderings |
| --- | --- | --- | --- |
| 100 | 0.393 | 27% | 0.0051 |
| 200 | 0.267 | 45% | 0.0035 |
| 300 | 0.225 | 55% | 0.0026 |
| 600 | 0.178 | 69% | 0.0017 |
| 900 | 0.163 | 76% | 0.0015 |

At 300 K the mean is 0.22 ± 0.03 W/(m K). That bar is the mean's alone, and covers the mesh and the range of the third-order constants, but those constants weren't tested against DFT for ordering F2-3, ordering F2-1 or ordering F2-6. It doesn't cover the harmonic supercell's size, four-phonon scattering, the shift of frequencies with temperature or defects, which may matter more.

At 300 K ordering F2-3 conducts 0.225, 0.225 and 0.227 W/(m K) along its conventional axes a, b and c. Half of its particle part comes from mean free paths under 4.9 nm, and grains of 30 nm would bring the average over the orderings down to 0.208 W/(m K).

The error bar is the weighted mean of the orderings' own, which are 0.026 for ordering F2-3, 0.044 for ordering F2-1 and 0.031 for ordering F2-6. The formula for the coherence counts beating within one layer, chain or molecular unit as flow, even where no force joins that unit to the next. So it can overstate the conductivity across weak bonds, and with it the mean, which the bar doesn't cover. The value of ordering F2-3 at 300 K is finite only because the isotopes' width, which is overstated in its flat branches, stops modes that have almost no three-phonon decay. In a real crystal four-phonon scattering would limit them too. The value of ordering F2-1 at 300 K is finite only because the isotopes' width, which is overstated in its flat branches, stops modes that have almost no three-phonon decay. In a real crystal four-phonon scattering would limit them too. The value of ordering F2-6 at 300 K is finite only because the isotopes' width, which is overstated in its flat branches, stops modes that have almost no three-phonon decay. In a real crystal four-phonon scattering would limit them too. With the force constants interpolated between the supercell's own wave vectors, ordering F2-3 has imaginary modes down to 0.11i THz, which are left out of any sum that meets them. At q = (2/13, 1/13, 1/13) in the conventional cell's reciprocal axes, interpolation gives 0.11i THz, and a supercell that holds that wave vector gives 0.18 THz. So that mode is an artefact of the interpolation. With the force constants interpolated between the supercell's own wave vectors, ordering F2-1 has imaginary modes down to 0.10i THz, which are left out of any sum that meets them. At q = (−1/9, 0, −1/9) in the conventional cell's reciprocal axes, interpolation gives 0.10i THz, and a supercell that holds that wave vector gives 0.13 THz. So that mode is an artefact of the interpolation. With the force constants interpolated between the supercell's own wave vectors, ordering F2-6 has imaginary modes down to 0.13i THz, which are left out of any sum that meets them. At q = (1/9, 1/9, 0) in the conventional cell's reciprocal axes, interpolation gives 0.13i THz, and a supercell that holds that wave vector gives 0.13 THz. So that mode is an artefact of the interpolation. In ordering F2-3 50% of the rms force at 600 K isn't harmonic, so its values at that temperature and above are rough. For Br in ordering F2-3 43% of the rms force isn't harmonic at 300 K, so that element's motion is rough from there. In ordering F2-1 52% of the rms force at 600 K isn't harmonic, so its values at that temperature and above are rough. For Br in ordering F2-1 43% of the rms force isn't harmonic at 300 K, so that element's motion is rough from there. In ordering F2-6 52% of the rms force at 600 K isn't harmonic, so its values at that temperature and above are rough. For Br in ordering F2-6 42% of the rms force isn't harmonic at 300 K, so that element's motion is rough from there. No separate long-range electric term is added to the phonons, so the splitting of longitudinal from transverse optical modes is missing at Γ and rough near it. The values are for a perfect crystal, and assume that the phase survives at each temperature.



## Inelastic neutron scattering of polymorph F2

The phonons here are calculated in the learned interatomic potential that was used for the structure search.

A neutron that creates a phonon loses that phonon's energy, so the scattering at each momentum transfer Q maps the spectrum. For one mode of angular frequency ω and eigenvector e, the strength is |Σ b·exp(−Q·U·Q/2)·(Q·e)/√m|²·(n + 1)·ħ/(2ω). Σ runs over the primitive cell's N atoms, b is the natural element's coherent scattering length in pymatgen's table, U the atom's mean square displacement, m its mass and n the mode's occupation. The dynamical matrix is taken at Q with the atoms' positions in its phases, so e already holds the phase factor through which the atoms interfere. S(Q, E) is the sum of the strengths in an energy bin, averaged over the directions of Q, and divided by N and by the bin's width. Modes under 0.1 THz are left out.

Polymorph F2 is an ensemble of orderings. This covers ordering F2-3 (P1, 45 atoms), ordering F2-1 (I222, 45 atoms) and ordering F2-6 (P1, 45 atoms), which stand for 86%, 8% and 6% of its weight at 300 K, each for itself and for any uncalculated orderings that are assigned to it. The structure F2-4 wasn't calculated here. Its share is assigned to F2-3, which has nearly the same energy and volume in DFT.

### Ordering F2-3

The phonons are the learned potential's, from a supercell of 1260 atoms. In each of 40 shells of Q, 0.25 1/Å thick, 100 vectors were drawn at random. The table gives S(Q, E) in thousandths of fm² per meV and atom, averaged over ranges of Q in 1/Å. Empty rows are skipped. Below the optical modes the scattering comes from few of the vectors, and is the least sure. Warming fills the low modes, but its thermal factor also weakens every one-phonon line, so the warm spectrum can lie under the cold one at high energies.

| Energy (meV) | 20 K, Q 0 to 2 | 20 K, Q 2 to 4 | 20 K, Q 4 to 6 | 20 K, Q 6 to 8 | 20 K, Q 8 to 10 | 300 K, Q 2 to 10 |
| --- | --- | --- | --- | --- | --- | --- |
| 0.0 to 1.3 | 2.0 | 14.1 | 148.5 | 195.7 | 337.4 | 334.7 |
| 1.3 to 2.6 | 11.2 | 125.4 | 232.3 | 527.6 | 902.6 | 689.5 |
| 2.6 to 3.9 | 31.5 | 286.9 | 703.4 | 1120.1 | 1688.7 | 1238.0 |
| 3.9 to 5.3 | 41.3 | 275.1 | 641.6 | 1144.8 | 1653.9 | 935.2 |
| 5.3 to 6.6 | 26.2 | 173.5 | 443.5 | 761.9 | 1062.6 | 524.5 |
| 6.6 to 7.9 | 2.5 | 14.8 | 43.1 | 72.1 | 93.7 | 40.2 |
| 7.9 to 9.2 | 7.3 | 51.0 | 127.2 | 227.2 | 313.3 | 109.0 |
| 9.2 to 10.5 | 11.7 | 76.0 | 203.4 | 349.5 | 477.3 | 146.9 |
| 10.5 to 11.8 | 21.3 | 111.4 | 311.6 | 537.7 | 721.6 | 230.8 |
| 25.0 to 26.3 | 0.3 | 2.3 | 6.5 | 10.3 | 16.2 | 3.1 |
| 26.3 to 27.6 | 0.6 | 4.1 | 11.7 | 19.9 | 27.6 | 5.4 |
| 28.9 to 30.2 | 3.3 | 16.7 | 45.5 | 86.9 | 117.6 | 21.2 |
| 34.1 to 35.5 | 1.9 | 7.2 | 21.2 | 41.1 | 57.0 | 10.1 |
| 35.5 to 36.8 | 0.0 | 0.0 | 0.1 | 0.1 | 0.3 | 0.0 |
| 47.3 to 48.6 | 0.4 | 8.4 | 17.4 | 28.7 | 49.3 | 7.7 |
| 48.6 to 49.9 | 0.3 | 6.5 | 12.0 | 22.7 | 36.1 | 5.8 |
| 49.9 to 51.2 | 0.1 | 0.8 | 1.7 | 2.9 | 4.6 | 0.7 |

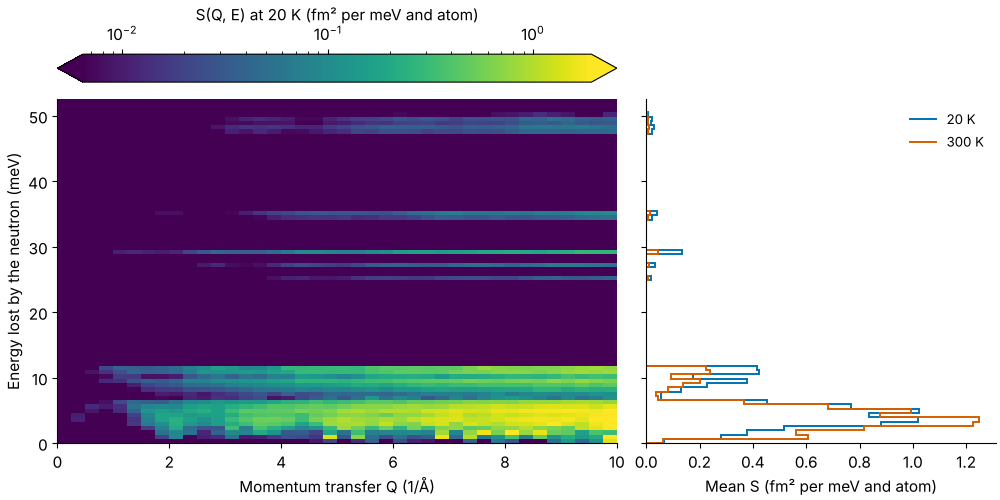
The coherent one-phonon scattering by a powder of ordering F2-3 at 20 K (left, on a logarithmic scale), and its mean over Q from 2 to 10 1/Å at two temperatures (right). The speckle comes from sampling 100 vectors in each shell of Q.

These are the peaks of the mean spectrum at 20 K. A peak is a bin, 0.66 meV wide, that stands over three combined standard errors above the dip between it and any higher one. The search starts after the first bin that lies wholly above 0.1 THz, and at most the ten highest are listed.

| Energy (meV) | THz | S (fm² per meV and atom) | Standard error of S over ten batches of directions |
| --- | --- | --- | --- |
| 3.6 | 0.87 | 1.0182 | ±0.0271 |
| 4.9 | 1.19 | 1.0219 | ±0.0205 |
| 9.5 | 2.30 | 0.3788 | ±0.0046 |
| 10.8 | 2.62 | 0.4244 | ±0.0051 |
| 25.3 | 6.11 | 0.0176 | ±0.0003 |
| 27.2 | 6.59 | 0.0316 | ±0.0006 |
| 29.2 | 7.07 | 0.1333 | ±0.0013 |
| 35.1 | 8.49 | 0.0418 | ±0.0008 |
| 48.3 | 11.67 | 0.0308 | ±0.0006 |
| 49.6 | 11.99 | 0.0220 | ±0.0004 |

### Ordering F2-1

The phonons are the learned potential's, from a supercell of 1260 atoms. In each of 40 shells of Q, 0.25 1/Å thick, 100 vectors were drawn at random. The table gives S(Q, E) in thousandths of fm² per meV and atom, averaged over ranges of Q in 1/Å. Empty rows are skipped. Below the optical modes the scattering comes from few of the vectors, and is the least sure. Warming fills the low modes, but its thermal factor also weakens every one-phonon line, so the warm spectrum can lie under the cold one at high energies.

| Energy (meV) | 20 K, Q 0 to 2 | 20 K, Q 2 to 4 | 20 K, Q 4 to 6 | 20 K, Q 6 to 8 | 20 K, Q 8 to 10 | 300 K, Q 2 to 10 |
| --- | --- | --- | --- | --- | --- | --- |
| 0.0 to 1.3 | 9.9 | 46.1 | 112.2 | 66.2 | 249.0 | 285.5 |
| 1.3 to 2.6 | 15.3 | 139.4 | 246.8 | 511.8 | 632.5 | 701.7 |
| 2.6 to 3.9 | 37.3 | 283.9 | 619.8 | 1201.2 | 1578.0 | 1192.7 |
| 3.9 to 5.3 | 39.4 | 265.1 | 663.3 | 1154.5 | 1647.0 | 937.6 |
| 5.3 to 6.6 | 25.9 | 178.1 | 471.9 | 727.3 | 1090.2 | 535.3 |
| 6.6 to 7.9 | 2.5 | 15.1 | 41.1 | 72.9 | 104.1 | 40.4 |
| 7.9 to 9.2 | 7.4 | 51.6 | 137.1 | 231.3 | 339.4 | 112.8 |
| 9.2 to 10.5 | 10.7 | 74.7 | 195.9 | 339.5 | 459.7 | 141.0 |
| 10.5 to 11.8 | 20.8 | 111.0 | 308.0 | 527.7 | 746.5 | 231.4 |
| 23.7 to 25.0 | 0.2 | 1.7 | 4.5 | 8.1 | 11.8 | 2.2 |
| 25.0 to 26.3 | 0.1 | 0.7 | 1.9 | 3.0 | 4.5 | 0.8 |
| 26.3 to 27.6 | 0.6 | 4.1 | 11.5 | 20.8 | 29.4 | 5.4 |
| 27.6 to 28.9 | 0.1 | 0.4 | 1.1 | 2.0 | 2.9 | 0.5 |
| 28.9 to 30.3 | 3.2 | 16.0 | 44.0 | 84.1 | 117.2 | 20.5 |
| 34.2 to 35.5 | 1.9 | 7.0 | 20.4 | 39.5 | 53.4 | 9.5 |
| 46.0 to 47.4 | 0.0 | 0.0 | 0.0 | 0.0 | 0.1 | 0.0 |
| 47.4 to 48.7 | 0.4 | 8.0 | 16.8 | 29.2 | 46.9 | 7.7 |
| 48.7 to 50.0 | 0.4 | 7.1 | 14.8 | 24.5 | 42.2 | 6.6 |
| 50.0 to 51.3 | 0.0 | 0.7 | 1.2 | 2.7 | 3.9 | 0.6 |

These are the peaks of the mean spectrum at 20 K. A peak is a bin, 0.66 meV wide, that stands over three combined standard errors above the dip between it and any higher one. The search starts after the first bin that lies wholly above 0.1 THz, and at most the ten highest are listed.

| Energy (meV) | THz | S (fm² per meV and atom) | Standard error of S over ten batches of directions |
| --- | --- | --- | --- |
| 4.9 | 1.19 | 0.9988 | ±0.0120 |
| 9.5 | 2.31 | 0.3621 | ±0.0059 |
| 10.9 | 2.62 | 0.4621 | ±0.0054 |
| 24.7 | 5.96 | 0.0130 | ±0.0002 |
| 27.3 | 6.60 | 0.0329 | ±0.0005 |
| 29.3 | 7.08 | 0.1307 | ±0.0013 |
| 35.2 | 8.51 | 0.0376 | ±0.0005 |
| 47.7 | 11.53 | 0.0275 | ±0.0006 |
| 49.0 | 11.85 | 0.0274 | ±0.0006 |

### Ordering F2-6

The phonons are the learned potential's, from a supercell of 1170 atoms. In each of 40 shells of Q, 0.25 1/Å thick, 100 vectors were drawn at random. The table gives S(Q, E) in thousandths of fm² per meV and atom, averaged over ranges of Q in 1/Å. Empty rows are skipped. Below the optical modes the scattering comes from few of the vectors, and is the least sure. Warming fills the low modes, but its thermal factor also weakens every one-phonon line, so the warm spectrum can lie under the cold one at high energies.

| Energy (meV) | 20 K, Q 0 to 2 | 20 K, Q 2 to 4 | 20 K, Q 4 to 6 | 20 K, Q 6 to 8 | 20 K, Q 8 to 10 | 300 K, Q 2 to 10 |
| --- | --- | --- | --- | --- | --- | --- |
| 0.0 to 1.3 | 4.7 | 17.1 | 132.4 | 102.4 | 357.1 | 284.4 |
| 1.3 to 2.6 | 8.4 | 122.4 | 240.7 | 502.0 | 879.4 | 672.4 |
| 2.6 to 3.9 | 33.4 | 297.0 | 720.9 | 1164.4 | 1719.2 | 1251.9 |
| 3.9 to 5.2 | 41.2 | 276.8 | 643.7 | 1154.5 | 1667.1 | 928.1 |
| 5.2 to 6.6 | 26.1 | 170.9 | 446.6 | 764.7 | 1054.2 | 514.5 |
| 6.6 to 7.9 | 1.3 | 6.4 | 19.2 | 27.7 | 42.4 | 16.7 |
| 7.9 to 9.2 | 8.2 | 56.6 | 140.2 | 252.0 | 347.9 | 121.7 |
| 9.2 to 10.5 | 11.5 | 74.6 | 198.9 | 340.7 | 463.1 | 139.9 |
| 10.5 to 11.8 | 21.3 | 112.8 | 316.4 | 545.9 | 731.5 | 230.8 |
| 24.9 to 26.2 | 0.3 | 2.3 | 6.5 | 10.3 | 16.1 | 3.1 |
| 26.2 to 27.6 | 0.0 | 0.1 | 0.1 | 0.2 | 0.2 | 0.0 |
| 27.6 to 28.9 | 0.6 | 4.1 | 11.6 | 19.8 | 27.5 | 5.4 |
| 28.9 to 30.2 | 3.3 | 16.7 | 45.6 | 86.7 | 117.3 | 20.8 |
| 34.1 to 35.4 | 1.7 | 6.5 | 19.0 | 36.2 | 51.3 | 9.1 |
| 35.4 to 36.7 | 0.2 | 0.8 | 2.3 | 5.1 | 6.1 | 1.2 |
| 47.2 to 48.5 | 0.4 | 8.3 | 17.4 | 28.1 | 49.1 | 7.4 |
| 48.5 to 49.9 | 0.3 | 5.9 | 10.6 | 20.3 | 32.4 | 5.0 |
| 49.9 to 51.2 | 0.1 | 1.5 | 3.0 | 5.8 | 8.2 | 1.4 |

These are the peaks of the mean spectrum at 20 K. A peak is a bin, 0.66 meV wide, that stands over three combined standard errors above the dip between it and any higher one. The search starts after the first bin that lies wholly above 0.1 THz, and at most the ten highest are listed.

| Energy (meV) | THz | S (fm² per meV and atom) | Standard error of S over ten batches of directions |
| --- | --- | --- | --- |
| 3.6 | 0.87 | 1.0436 | ±0.0302 |
| 4.9 | 1.19 | 1.0196 | ±0.0186 |
| 9.5 | 2.30 | 0.3875 | ±0.0053 |
| 10.8 | 2.62 | 0.4830 | ±0.0061 |
| 25.3 | 6.11 | 0.0176 | ±0.0003 |
| 27.9 | 6.74 | 0.0314 | ±0.0006 |
| 29.2 | 7.06 | 0.1331 | ±0.0012 |
| 35.1 | 8.49 | 0.0464 | ±0.0007 |
| 48.2 | 11.66 | 0.0308 | ±0.0005 |

### Limits

As a test, six supercells were drawn from the harmonic phonons' own distribution of displacements, with zero-point motion. This is the rms force that the harmonic constants miss in them, as a share of the whole, at the first of 100, 300 and 600 K where it passes 40%. The test's supercell is smaller than the phonons', and has harmonic constants of its own. A large share need not shift an element's mean frequency much.

| T (K) | All atoms of ordering F2-3 | Ti | Br | Sn | Pb |
| --- | --- | --- | --- | --- | --- |
| 300 | 38% | 31% | 43% | 29% | 26% |
| 600 | 50% | 39% | 55% | 44% | 47% |

| T (K) | All atoms of ordering F2-1 | Ti | Br | Sn | Pb |
| --- | --- | --- | --- | --- | --- |
| 300 | 38% | 29% | 43% | 33% | 29% |
| 600 | 52% | 43% | 57% | 37% | 51% |

| T (K) | All atoms of ordering F2-6 | Ti | Br | Sn | Pb |
| --- | --- | --- | --- | --- | --- |
| 300 | 38% | 30% | 42% | 33% | 35% |
| 600 | 52% | 40% | 59% | 37% | 34% |

The bars cover the sampling alone. Incoherent scattering, absorption, scattering by several phonons and the modes' widths are left out, as is which Q and E an instrument can reach. With the force constants interpolated between the supercell's own wave vectors, ordering F2-3 has imaginary modes down to 0.11i THz, which are left out of any sum that meets them. At q = (2/13, 1/13, 1/13) in the conventional cell's reciprocal axes, interpolation gives 0.11i THz, and a supercell that holds that wave vector gives 0.18 THz. So that mode is an artefact of the interpolation. With the force constants interpolated between the supercell's own wave vectors, ordering F2-1 has imaginary modes down to 0.10i THz, which are left out of any sum that meets them. At q = (−1/9, 0, −1/9) in the conventional cell's reciprocal axes, interpolation gives 0.10i THz, and a supercell that holds that wave vector gives 0.13 THz. So that mode is an artefact of the interpolation. With the force constants interpolated between the supercell's own wave vectors, ordering F2-6 has imaginary modes down to 0.13i THz, which are left out of any sum that meets them. At q = (1/9, 1/9, 0) in the conventional cell's reciprocal axes, interpolation gives 0.13i THz, and a supercell that holds that wave vector gives 0.13 THz. So that mode is an artefact of the interpolation. In ordering F2-3 50% of the rms force at 600 K isn't harmonic, so its values at that temperature and above are rough. For Br in ordering F2-3 43% of the rms force isn't harmonic at 300 K, so that element's motion is rough from there. In ordering F2-1 52% of the rms force at 600 K isn't harmonic, so its values at that temperature and above are rough. For Br in ordering F2-1 43% of the rms force isn't harmonic at 300 K, so that element's motion is rough from there. In ordering F2-6 52% of the rms force at 600 K isn't harmonic, so its values at that temperature and above are rough. For Br in ordering F2-6 42% of the rms force isn't harmonic at 300 K, so that element's motion is rough from there. No separate long-range electric term is added to the phonons, so the splitting of longitudinal from transverse optical modes is missing at Γ and rough near it.

## Powder patterns and thermal motion of polymorph F2

DFT here is VASP in r²SCAN+rVV10.

The phonons here are calculated in the learned interatomic potential that was used for the structure search.

A powder pattern is how a laboratory would recognise the phase. The lines' places follow from the cell by Bragg's law, λ = 2d sin θ, and their strengths from the structure factor F = Σ f·exp(−2π² g·U·g)·exp(2πi g·r), summed over the atoms. Here g is the reciprocal vector of length 1/d, r an atom's place, U its tensor of mean square displacements, and f its scattering strength. For X-rays f starts at the atomic number and falls with sin θ/λ, and for neutrons it's a fixed length, which doesn't grow with the atomic number. Both come from standard tables for neutral, natural atoms. The wavelength is set to λ = 1.5406 Å (copper Kα₁) throughout.

Polymorph F2 is an ensemble of orderings. Patterns were simulated for ordering F2-3 (P1, 45 atoms), ordering F2-1 (I222, 45 atoms) and ordering F2-6 (P1, 45 atoms), which stand for 86%, 8% and 6% of its weight at 300 K, each for itself and for any uncalculated orderings that are assigned to it. The drawn pattern is their sum with those weights. Each is a periodic ordering, so disorder within a crystal isn't included. The structure F2-4 wasn't calculated here. Its share is assigned to F2-3, which has nearly the same energy and volume in DFT.

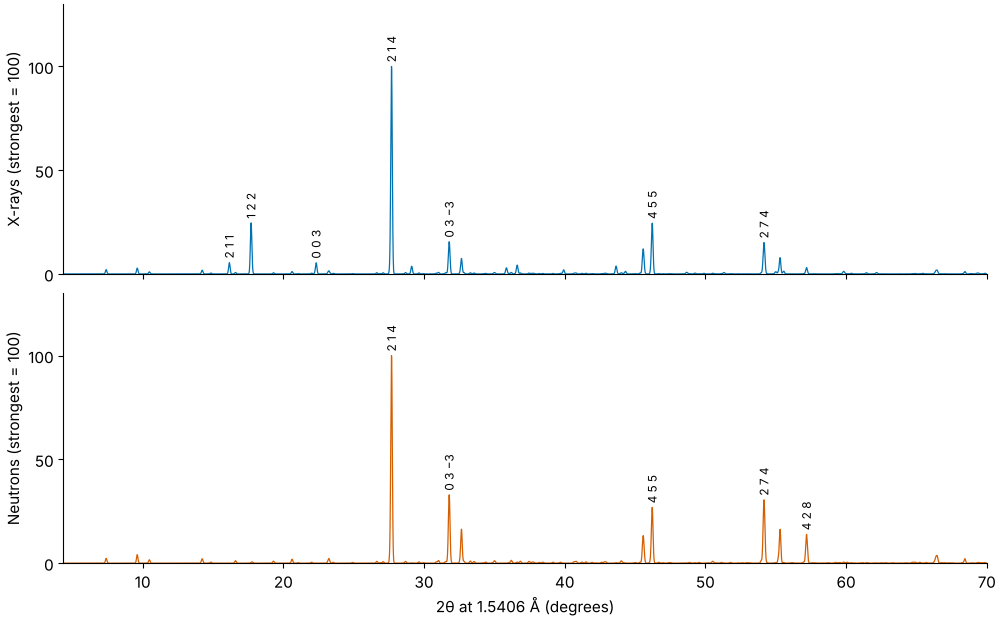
The calculated powder pattern of ordering F2-3, ordering F2-1 and ordering F2-6, added by their weights as separate crystallites, for X-rays (top) and neutrons (bottom). Lines are given a full width of 0.12°, and some strong peaks are labelled, in the conventional cell of ordering F2-3, by the reflection that adds the most at their top.

### Ordering F2-3

DFT's static cell, in P1, has a = 10.957, b = 13.123 and c = 13.137 Å, with α = 79.9°, β = 65.4° and γ = 65.3°. No thermal expansion could be calculated for it, so that cell is used, and a warm sample's lines would shift.

#### Thermal motion

An atom of mass m has U = Σ E·e·e*/(m·ω²), averaged over the mesh's wave vectors and summed over the branches, where E is a mode's energy with its zero-point part and e the atom's part of its eigenvector. These come from the learned potential's harmonic phonons, on a mesh of 8×6×6. A finite mesh misses a little of the longest waves' motion. At 300 K the distinct sites have the following, in Å², with B = 8π²U for the mean.

| Element and Wyckoff letter | x | y | z | Least U | Middle | Greatest | Mean U | B |
| --- | --- | --- | --- | --- | --- | --- | --- | --- |
| Ti a | 0.8313 | 0.1679 | 0.1670 | 0.0261 | 0.0277 | 0.0290 | 0.0276 | 2.18 |
| Ti a | 0.4998 | 0.5005 | 0.5006 | 0.0268 | 0.0284 | 0.0322 | 0.0291 | 2.30 |
| Ti a | 0.1675 | 0.8321 | 0.8331 | 0.0264 | 0.0281 | 0.0299 | 0.0281 | 2.22 |
| Ti a | 0.8330 | 0.8323 | 0.5007 | 0.0264 | 0.0291 | 0.0300 | 0.0285 | 2.25 |
| Ti a | 0.1669 | 0.4996 | 0.1666 | 0.0268 | 0.0294 | 0.0312 | 0.0291 | 2.30 |
| Ti a | 0.8337 | 0.5012 | 0.8328 | 0.0267 | 0.0284 | 0.0312 | 0.0288 | 2.27 |
| Br a | 0.5436 | 0.6592 | 0.5000 | 0.0292 | 0.0494 | 0.0613 | 0.0466 | 3.68 |
| Br a | 0.4500 | 0.1657 | 0.6600 | 0.0285 | 0.0483 | 0.0544 | 0.0437 | 3.45 |
| Br a | 0.6297 | 0.1677 | 0.3257 | 0.0280 | 0.0481 | 0.0581 | 0.0447 | 3.53 |
| Br a | 0.3810 | 0.9995 | 0.4985 | 0.0281 | 0.0440 | 0.0530 | 0.0417 | 3.29 |
| Br a | 0.2100 | 0.9914 | 0.8323 | 0.0287 | 0.0477 | 0.0592 | 0.0452 | 3.57 |
| Br a | 0.1236 | 0.4995 | 0.0079 | 0.0299 | 0.0472 | 0.0613 | 0.0461 | 3.64 |
| Br a | 0.2980 | 0.5000 | 0.6592 | 0.0300 | 0.0470 | 0.0612 | 0.0461 | 3.64 |
| Br a | 0.0350 | 0.3421 | 0.8331 | 0.0292 | 0.0493 | 0.0608 | 0.0464 | 3.66 |
| Br a | 0.8746 | 0.3269 | 0.1667 | 0.0286 | 0.0468 | 0.0552 | 0.0435 | 3.44 |
| Br a | 0.7906 | 0.8327 | 0.3415 | 0.0295 | 0.0483 | 0.0599 | 0.0459 | 3.62 |
| Br a | 0.9662 | 0.8318 | 0.9921 | 0.0295 | 0.0473 | 0.0582 | 0.0450 | 3.55 |
| Br a | 0.7136 | 0.6677 | 0.1669 | 0.0286 | 0.0470 | 0.0552 | 0.0436 | 3.44 |
| Br a | 0.5501 | 0.3389 | 0.8349 | 0.0289 | 0.0463 | 0.0544 | 0.0432 | 3.41 |
| Br a | 0.4512 | 0.8334 | 0.9997 | 0.0280 | 0.0459 | 0.0561 | 0.0433 | 3.42 |
| Br a | 0.6310 | 0.8312 | 0.6587 | 0.0290 | 0.0473 | 0.0593 | 0.0452 | 3.57 |
| Br a | 0.3700 | 0.6738 | 0.8331 | 0.0284 | 0.0483 | 0.0577 | 0.0448 | 3.54 |
| Br a | 0.2097 | 0.6585 | 0.1668 | 0.0294 | 0.0503 | 0.0622 | 0.0473 | 3.73 |
| Br a | 0.1156 | 0.1672 | 0.3335 | 0.0269 | 0.0460 | 0.0537 | 0.0422 | 3.33 |
| Br a | 0.2737 | 0.1667 | 0.0050 | 0.0284 | 0.0471 | 0.0543 | 0.0433 | 3.42 |
| Br a | 0.0328 | 0.0086 | 0.1672 | 0.0289 | 0.0470 | 0.0558 | 0.0439 | 3.47 |
| Br a | 0.8761 | 0.9911 | 0.5010 | 0.0288 | 0.0480 | 0.0610 | 0.0459 | 3.63 |
| Br a | 0.7903 | 0.5010 | 0.6742 | 0.0300 | 0.0461 | 0.0591 | 0.0451 | 3.56 |
| Br a | 0.9647 | 0.4992 | 0.3250 | 0.0305 | 0.0472 | 0.0605 | 0.0460 | 3.63 |
| Br a | 0.7018 | 0.3418 | 0.5005 | 0.0292 | 0.0496 | 0.0628 | 0.0472 | 3.73 |
| Br a | 0.5475 | 0.0011 | 0.1659 | 0.0275 | 0.0458 | 0.0567 | 0.0433 | 3.42 |
| Br a | 0.4559 | 0.5006 | 0.3422 | 0.0302 | 0.0474 | 0.0602 | 0.0459 | 3.63 |
| Br a | 0.6313 | 0.5016 | 0.9913 | 0.0303 | 0.0464 | 0.0586 | 0.0451 | 3.56 |
| Br a | 0.3693 | 0.3413 | 0.1667 | 0.0290 | 0.0486 | 0.0618 | 0.0465 | 3.67 |
| Br a | 0.2149 | 0.3332 | 0.4984 | 0.0281 | 0.0446 | 0.0534 | 0.0420 | 3.32 |
| Br a | 0.1246 | 0.8306 | 0.6745 | 0.0290 | 0.0460 | 0.0576 | 0.0442 | 3.49 |
| Br a | 0.2838 | 0.8338 | 0.3327 | 0.0286 | 0.0457 | 0.0553 | 0.0432 | 3.41 |
| Br a | 0.0356 | 0.6738 | 0.5004 | 0.0293 | 0.0486 | 0.0592 | 0.0457 | 3.61 |
| Br a | 0.8784 | 0.6594 | 0.8323 | 0.0284 | 0.0494 | 0.0594 | 0.0457 | 3.61 |
| Br a | 0.7885 | 0.1675 | 0.0083 | 0.0282 | 0.0483 | 0.0586 | 0.0450 | 3.55 |
| Br a | 0.9526 | 0.1660 | 0.6670 | 0.0277 | 0.0473 | 0.0537 | 0.0429 | 3.39 |
| Br a | 0.7232 | 0.9932 | 0.8335 | 0.0289 | 0.0459 | 0.0539 | 0.0429 | 3.39 |
| Sn a | 0.4987 | 0.8345 | 0.1665 | 0.0252 | 0.0299 | 0.0311 | 0.0287 | 2.27 |
| Sn a | 0.1657 | 0.1666 | 0.4992 | 0.0253 | 0.0285 | 0.0299 | 0.0279 | 2.20 |
| Pb a | 0.4990 | 0.1662 | 0.8336 | 0.0257 | 0.0298 | 0.0317 | 0.0290 | 2.29 |

| T (K) | Mean U of Ti | Mean U of Br | Mean U of Sn | Mean U of Pb |
| --- | --- | --- | --- | --- |
| 0 | 0.0027 | 0.0039 | 0.0021 | 0.0018 |
| 100 | 0.0101 | 0.0153 | 0.0097 | 0.0098 |
| 200 | 0.0192 | 0.0299 | 0.0190 | 0.0194 |
| 300 | 0.0286 | 0.0447 | 0.0283 | 0.0290 |
| 400 | 0.0379 | 0.0595 | 0.0377 | 0.0387 |
| 600 | 0.0567 | 0.0891 | 0.0565 | 0.0580 |
| 900 | 0.0849 | 0.1336 | 0.0846 | 0.0870 |

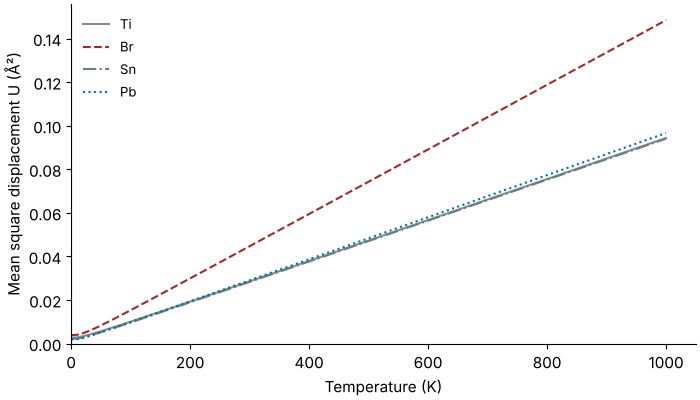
The harmonic mean square displacement along one direction in ordering F2-3, averaged over directions and over each element's atoms. What remains at 0 K is zero-point motion.

#### The strongest X-ray line, worked through

For 2 −2 1, d = 3.2177 Å, so 2θ = 27.70° and sin θ/λ = 0.1554 per Å. Each element's sum is over its atoms in the calculated cell of 45, and holds their phases and thermal factors.

| Element | f (electrons) | Sum, real part | Imaginary part |
| --- | --- | --- | --- |
| Ti | 17.46 | −5.684 | 0.011 |
| Br | 29.83 | 0.159 | 32.841 |
| Sn | 42.97 | −1.893 | 0.045 |
| Pb | 73.19 | −0.946 | 0.005 |

Adding f times each sum gives |F| = 1012.4 electrons. The line's strength is |F|² times the number of equivalent reflections, 2, times the Lorentz and polarisation factor (1 + cos²2θ)/(sin²θ·cos θ) = 32.1. Neutrons have the same form without the factor 1 + cos²2θ.

#### Lines

From 2θ = 3.1° to 70°, 103 distinct reflections reach 1% of the strongest for X-rays or for neutrons. Reflections that overlap are listed apart.

| h k l | d (Å) | 2θ (°) | Equivalents | X-ray F (electrons) | X-ray strength (strongest = 100) | Neutron F (fm) | Neutron strength (strongest = 100) |
| --- | --- | --- | --- | --- | --- | --- | --- |
| 0 0 1 | 11.9411 | 7.40 | 2 | 29.4 | 1.3 | 2.7 | 0.2 |
| 0 1 0 | 11.9254 | 7.41 | 2 | 67.6 | 6.6 | 17.7 | 8.4 |
| 1 0 0 | 9.1928 | 9.61 | 2 | 63.3 | 3.4 | 16.7 | 4.4 |
| 1 1 1 | 9.1915 | 9.61 | 2 | 63.0 | 3.4 | 16.6 | 4.4 |
| 1 0 1 | 9.1884 | 9.62 | 2 | 47.4 | 1.9 | 14.8 | 3.5 |
| 1 1 0 | 9.1881 | 9.62 | 2 | 47.3 | 1.9 | 14.8 | 3.5 |
| 0 1 1 | 8.4441 | 10.47 | 2 | 59.7 | 2.6 | 16.2 | 3.5 |
| 0 1 −1 | 8.4320 | 10.48 | 2 | 43.3 | 1.4 | 14.4 | 2.8 |
| 1 0 −1 | 6.2199 | 14.23 | 2 | 63.2 | 1.5 | 16.4 | 2.0 |
| 1 1 2 | 6.2192 | 14.23 | 2 | 61.6 | 1.5 | 16.7 | 2.0 |
| 1 1 −1 | 6.2160 | 14.24 | 2 | 61.9 | 1.5 | 16.8 | 2.1 |
| 1 0 2 | 6.2158 | 14.24 | 2 | 63.3 | 1.5 | 16.4 | 2.0 |
| 0 2 0 | 5.9627 | 14.85 | 2 | 63.4 | 1.4 | 16.6 | 1.9 |
| 2 1 1 | 5.4787 | 16.17 | 2 | 266.2 | 21.2 | 2.8 | 0.0 |
| 0 1 2 | 5.3419 | 16.58 | 2 | 41.4 | 0.5 | 13.9 | 1.1 |
| 0 2 1 | 5.3377 | 16.60 | 2 | 42.3 | 0.5 | 13.8 | 1.0 |
| 0 1 −2 | 5.3358 | 16.60 | 2 | 56.2 | 0.9 | 15.5 | 1.3 |
| 0 2 −1 | 5.3316 | 16.61 | 2 | 56.5 | 0.9 | 15.3 | 1.3 |
| −1 1 1 | 5.0076 | 17.70 | 2 | 311.3 | 24.1 | 7.7 | 0.3 |
| 1 2 2 | 5.0069 | 17.70 | 2 | 311.7 | 24.1 | 7.7 | 0.3 |
| 1 −1 2 | 5.0016 | 17.72 | 2 | 310.9 | 23.9 | 7.6 | 0.3 |
| 1 2 −1 | 5.0015 | 17.72 | 2 | 310.1 | 23.8 | 7.4 | 0.3 |
| 2 2 1 | 4.9782 | 17.80 | 2 | 50.5 | 0.6 | 14.6 | 1.0 |
| 2 0 0 | 4.5964 | 19.30 | 2 | 60.1 | 0.8 | 16.5 | 1.1 |
| 2 2 2 | 4.5957 | 19.30 | 2 | 59.2 | 0.7 | 16.3 | 1.1 |
| 1 1 −2 | 4.3056 | 20.61 | 2 | 63.2 | 0.7 | 17.5 | 1.1 |
| 1 0 3 | 4.3054 | 20.61 | 2 | 66.0 | 0.8 | 17.1 | 1.0 |
| 1 −2 1 | 4.3013 | 20.63 | 2 | 65.0 | 0.8 | 17.2 | 1.0 |
| 1 3 0 | 4.3010 | 20.63 | 2 | 62.7 | 0.7 | 17.6 | 1.1 |
| 0 0 3 | 3.9804 | 22.32 | 2 | 267.0 | 11.0 | 1.4 | 0.0 |
| 0 3 0 | 3.9751 | 22.35 | 2 | 267.0 | 10.9 | 1.5 | 0.0 |
| 2 −1 2 | 3.8211 | 23.26 | 2 | 71.4 | 0.7 | 19.0 | 1.0 |
| 2 3 0 | 3.8208 | 23.26 | 2 | 73.3 | 0.8 | 19.0 | 1.0 |
| 2 3 3 | 3.3440 | 26.64 | 2 | 83.7 | 0.7 | 21.6 | 1.0 |
| 2 1 −2 | 3.2203 | 27.68 | 2 | 1009.6 | 99.6 | 223.0 | 99.7 |
| 2 1 4 | 3.2201 | 27.68 | 2 | 1010.2 | 99.7 | 222.8 | 99.5 |
| 2 −2 1 | 3.2177 | 27.70 | 2 | 1012.4 | 100.0 | 223.5 | 100.0 |
| 2 4 1 | 3.2173 | 27.71 | 2 | 1011.6 | 99.8 | 223.5 | 100.0 |
| 3 0 0 | 3.0643 | 29.12 | 2 | 206.3 | 3.7 | 8.1 | 0.1 |
| 3 3 3 | 3.0638 | 29.12 | 2 | 205.3 | 3.7 | 8.3 | 0.1 |
| 3 0 3 | 3.0628 | 29.13 | 2 | 205.1 | 3.7 | 8.3 | 0.1 |
| 3 3 0 | 3.0627 | 29.13 | 2 | 207.2 | 3.8 | 7.8 | 0.1 |
| 0 3 3 | 2.8147 | 31.77 | 2 | 681.5 | 33.8 | 215.8 | 72.0 |
| 0 3 −3 | 2.8107 | 31.81 | 2 | 680.7 | 33.6 | 215.6 | 71.7 |
| 4 2 2 | 2.7393 | 32.66 | 2 | 669.3 | 30.7 | 214.4 | 67.5 |
| −2 2 2 | 2.5038 | 35.84 | 2 | 235.6 | 3.1 | 3.7 | 0.0 |
| 2 4 4 | 2.5035 | 35.84 | 2 | 239.9 | 3.2 | 4.7 | 0.0 |
| 2 −2 4 | 2.5008 | 35.88 | 2 | 234.6 | 3.1 | 3.6 | 0.0 |
| 2 4 −2 | 2.5008 | 35.88 | 2 | 239.8 | 3.2 | 4.8 | 0.0 |
| −1 1 4 | 2.4542 | 36.58 | 2 | 207.9 | 2.3 | 15.5 | 0.3 |
| 1 2 5 | 2.4541 | 36.59 | 2 | 207.3 | 2.3 | 15.3 | 0.3 |
| 1 2 −4 | 2.4522 | 36.62 | 2 | 205.5 | 2.3 | 15.3 | 0.3 |
| 1 −1 5 | 2.4522 | 36.62 | 2 | 204.5 | 2.2 | 15.0 | 0.3 |
| −1 4 1 | 2.4518 | 36.62 | 2 | 208.0 | 2.3 | 15.2 | 0.3 |
| 1 5 2 | 2.4516 | 36.62 | 2 | 208.8 | 2.3 | 15.4 | 0.3 |
| 1 −4 2 | 2.4498 | 36.65 | 2 | 208.4 | 2.3 | 15.2 | 0.3 |
| 1 5 −1 | 2.4497 | 36.66 | 2 | 208.2 | 2.3 | 15.0 | 0.3 |
| 4 2 −1 | 2.2567 | 39.92 | 2 | 214.8 | 2.0 | 7.0 | 0.0 |
| 4 2 5 | 2.2565 | 39.92 | 2 | 214.6 | 2.0 | 7.1 | 0.1 |
| 4 −1 2 | 2.2558 | 39.93 | 2 | 215.7 | 2.1 | 5.5 | 0.0 |
| 4 5 2 | 2.2555 | 39.94 | 2 | 216.4 | 2.1 | 6.6 | 0.0 |
| 3 0 −3 | 2.0733 | 43.62 | 2 | 235.1 | 2.0 | 12.0 | 0.1 |
| 3 3 6 | 2.0731 | 43.63 | 2 | 236.8 | 2.0 | 12.3 | 0.1 |
| 3 3 −3 | 2.0720 | 43.65 | 2 | 236.4 | 2.0 | 12.1 | 0.1 |
| 3 0 6 | 2.0719 | 43.65 | 2 | 236.8 | 2.0 | 12.1 | 0.1 |
| 3 −3 0 | 2.0719 | 43.65 | 2 | 236.8 | 2.0 | 12.4 | 0.1 |
| 3 6 3 | 2.0716 | 43.66 | 2 | 235.5 | 2.0 | 12.2 | 0.1 |
| 3 −3 3 | 2.0706 | 43.68 | 2 | 234.7 | 2.0 | 12.2 | 0.1 |
| 3 6 0 | 2.0704 | 43.68 | 2 | 235.4 | 2.0 | 12.0 | 0.1 |
| 5 1 1 | 2.0423 | 44.32 | 2 | 193.6 | 1.3 | 1.6 | 0.0 |
| 5 4 4 | 2.0421 | 44.32 | 2 | 193.0 | 1.3 | 1.4 | 0.0 |
| 5 1 4 | 2.0418 | 44.33 | 2 | 193.4 | 1.3 | 1.3 | 0.0 |
| 5 4 1 | 2.0418 | 44.33 | 2 | 194.5 | 1.3 | 1.2 | 0.0 |
| 0 0 6 | 1.9902 | 45.54 | 2 | 919.4 | 27.8 | 193.0 | 30.1 |
| 0 6 0 | 1.9876 | 45.61 | 2 | 919.8 | 27.7 | 193.2 | 30.0 |
| −4 1 1 | 1.9633 | 46.20 | 2 | 913.2 | 26.5 | 192.4 | 29.1 |
| 4 5 5 | 1.9630 | 46.21 | 2 | 914.3 | 26.6 | 192.6 | 29.2 |
| 4 −1 5 | 1.9618 | 46.24 | 2 | 912.0 | 26.4 | 192.2 | 29.0 |
| 4 5 −1 | 1.9617 | 46.24 | 2 | 912.4 | 26.4 | 192.3 | 29.1 |
| 6 3 3 | 1.8262 | 49.90 | 2 | 222.5 | 1.3 | 10.6 | 0.1 |
| −2 2 5 | 1.6935 | 54.11 | 2 | 645.8 | 9.3 | 175.5 | 18.6 |
| 2 4 7 | 1.6934 | 54.12 | 2 | 644.8 | 9.2 | 175.9 | 18.7 |
| −2 5 2 | 1.6923 | 54.15 | 2 | 643.1 | 9.2 | 175.4 | 18.6 |
| 2 7 4 | 1.6921 | 54.16 | 2 | 645.6 | 9.2 | 175.5 | 18.6 |
| 2 4 −5 | 1.6917 | 54.17 | 2 | 643.4 | 9.2 | 175.0 | 18.5 |
| 2 −2 7 | 1.6917 | 54.17 | 2 | 643.4 | 9.2 | 175.5 | 18.6 |
| 2 −5 4 | 1.6905 | 54.21 | 2 | 641.6 | 9.1 | 174.8 | 18.4 |
| 2 7 −2 | 1.6904 | 54.22 | 2 | 643.2 | 9.1 | 175.2 | 18.5 |
| −3 3 3 | 1.6692 | 54.97 | 2 | 248.8 | 1.3 | 23.0 | 0.3 |
| 3 6 6 | 1.6690 | 54.97 | 2 | 250.1 | 1.3 | 23.3 | 0.3 |
| 3 −3 6 | 1.6672 | 55.04 | 2 | 247.6 | 1.3 | 22.8 | 0.3 |
| 3 6 −3 | 1.6672 | 55.04 | 2 | 246.8 | 1.3 | 22.6 | 0.3 |
| 6 3 0 | 1.6599 | 55.30 | 2 | 635.3 | 8.5 | 174.0 | 17.7 |
| 6 3 6 | 1.6598 | 55.30 | 2 | 635.3 | 8.5 | 174.3 | 17.8 |
| 6 0 3 | 1.6596 | 55.31 | 2 | 630.4 | 8.4 | 172.8 | 17.4 |
| 6 6 3 | 1.6594 | 55.32 | 2 | 631.9 | 8.4 | 173.0 | 17.5 |
| 4 2 −4 | 1.6102 | 57.16 | 2 | 420.2 | 3.5 | 168.4 | 15.7 |
| 4 2 8 | 1.6100 | 57.17 | 2 | 420.1 | 3.5 | 168.5 | 15.7 |
| 4 −4 2 | 1.6088 | 57.21 | 2 | 420.7 | 3.5 | 168.7 | 15.8 |
| 4 8 2 | 1.6086 | 57.22 | 2 | 421.4 | 3.5 | 169.0 | 15.8 |
| 0 6 6 | 1.4074 | 66.37 | 2 | 636.4 | 5.7 | 152.1 | 10.3 |
| 0 6 −6 | 1.4053 | 66.48 | 2 | 632.2 | 5.6 | 151.3 | 10.2 |
| 8 4 4 | 1.3697 | 68.44 | 2 | 619.4 | 5.1 | 148.8 | 9.4 |

### Ordering F2-1

DFT's static cell, in I222, has a = 10.984, b = 16.867 and c = 16.875 Å, with α = 90.0°, β = 90.0° and γ = 90.0°. No thermal expansion could be calculated for it, so that cell is used, and a warm sample's lines would shift.

#### Thermal motion

An atom of mass m has U = Σ E·e·e*/(m·ω²), averaged over the mesh's wave vectors and summed over the branches, where E is a mode's energy with its zero-point part and e the atom's part of its eigenvector. These come from the learned potential's harmonic phonons, on a mesh of 8×6×6. A finite mesh misses a little of the longest waves' motion. At 300 K the distinct sites have the following, in Å², with B = 8π²U for the mean.

| Element and Wyckoff letter | x | y | z | Least U | Middle | Greatest | Mean U | B |
| --- | --- | --- | --- | --- | --- | --- | --- | --- |
| Ti g | 0.0000 | 0.8319 | 0.0000 | 0.0267 | 0.0290 | 0.0311 | 0.0289 | 2.28 |
| Ti k | 0.5005 | 0.3321 | 0.1669 | 0.0267 | 0.0288 | 0.0304 | 0.0286 | 2.26 |
| Br k | 0.1382 | 0.4138 | 0.0857 | 0.0294 | 0.0475 | 0.0557 | 0.0442 | 3.49 |
| Br k | 0.8681 | 0.5831 | 0.7502 | 0.0285 | 0.0468 | 0.0565 | 0.0439 | 3.47 |
| Br k | 0.8770 | 0.7528 | 0.9208 | 0.0292 | 0.0483 | 0.0598 | 0.0458 | 3.61 |
| Br k | 0.6239 | 0.7471 | 0.7543 | 0.0288 | 0.0481 | 0.0579 | 0.0449 | 3.55 |
| Br k | 0.1218 | 0.0884 | 0.0794 | 0.0298 | 0.0487 | 0.0610 | 0.0465 | 3.67 |
| Br k | 0.6210 | 0.4115 | 0.7533 | 0.0296 | 0.0477 | 0.0595 | 0.0456 | 3.60 |
| Br k | 0.8682 | 0.5831 | 0.4161 | 0.0288 | 0.0466 | 0.0559 | 0.0438 | 3.46 |
| Br k | 0.3773 | 0.2526 | 0.0880 | 0.0294 | 0.0472 | 0.0577 | 0.0448 | 3.53 |
| Br k | 0.3784 | 0.4117 | 0.9129 | 0.0295 | 0.0486 | 0.0598 | 0.0460 | 3.63 |
| Sn j | 0.0000 | 0.5000 | 0.6671 | 0.0256 | 0.0299 | 0.0323 | 0.0293 | 2.31 |
| Pb d | 0.0000 | 0.5000 | 0.0000 | 0.0258 | 0.0312 | 0.0332 | 0.0301 | 2.38 |

| T (K) | Mean U of Ti | Mean U of Br | Mean U of Sn | Mean U of Pb |
| --- | --- | --- | --- | --- |
| 0 | 0.0027 | 0.0039 | 0.0021 | 0.0018 |
| 100 | 0.0101 | 0.0154 | 0.0100 | 0.0102 |
| 200 | 0.0194 | 0.0302 | 0.0196 | 0.0201 |
| 300 | 0.0287 | 0.0451 | 0.0293 | 0.0301 |
| 400 | 0.0382 | 0.0600 | 0.0389 | 0.0401 |
| 600 | 0.0571 | 0.0899 | 0.0583 | 0.0601 |
| 900 | 0.0855 | 0.1347 | 0.0875 | 0.0901 |

#### The strongest X-ray line, worked through

For 2 3 3, d = 3.2209 Å, so 2θ = 27.67° and sin θ/λ = 0.1552 per Å. Each element's sum is over its atoms in the calculated cell of 45, and holds their phases and thermal factors.

| Element | f (electrons) | Sum, real part | Imaginary part |
| --- | --- | --- | --- |
| Ti | 17.46 | −5.679 | 0.000 |
| Br | 29.84 | 0.036 | −32.817 |
| Sn | 42.98 | −1.892 | 0.000 |
| Pb | 73.20 | −0.944 | 0.000 |

Adding f times each sum gives |F| = 1010.3 electrons. The line's strength is |F|² times the number of equivalent reflections, 8, times the Lorentz and polarisation factor (1 + cos²2θ)/(sin²θ·cos θ) = 32.1. Neutrons have the same form without the factor 1 + cos²2θ.

#### Lines

From 2θ = 3.1° to 70°, 45 distinct reflections reach 1% of the strongest for X-rays or for neutrons. Reflections that overlap are listed apart.

| h k l | d (Å) | 2θ (°) | Equivalents | X-ray F (electrons) | X-ray strength (strongest = 100) | Neutron F (fm) | Neutron strength (strongest = 100) |
| --- | --- | --- | --- | --- | --- | --- | --- |
| 1 1 0 | 9.2046 | 9.60 | 4 | 94.4 | 3.8 | 27.7 | 6.1 |
| 0 2 0 | 8.4334 | 10.48 | 2 | 86.1 | 1.3 | 27.0 | 2.5 |
| 2 0 0 | 5.4922 | 16.12 | 2 | 268.0 | 5.4 | 2.4 | 0.0 |
| 0 1 3 | 5.3362 | 16.60 | 4 | 83.7 | 1.0 | 25.7 | 1.8 |
| 1 0 3 | 5.0068 | 17.70 | 4 | 313.1 | 12.2 | 8.0 | 0.2 |
| 1 3 0 | 5.0048 | 17.71 | 4 | 311.1 | 12.0 | 7.7 | 0.1 |
| 2 2 0 | 4.6023 | 19.27 | 4 | 86.5 | 0.8 | 27.3 | 1.5 |
| 1 2 3 | 4.3052 | 20.61 | 8 | 93.6 | 1.6 | 28.8 | 2.9 |
| 0 3 3 | 3.9766 | 22.34 | 4 | 266.5 | 5.5 | 1.3 | 0.0 |
| 2 1 3 | 3.8272 | 23.22 | 8 | 106.1 | 1.6 | 30.8 | 2.7 |
| 2 4 0 | 3.3446 | 26.63 | 4 | 124.4 | 0.8 | 34.4 | 1.3 |
| 1 4 3 | 3.2253 | 27.64 | 8 | 115.9 | 1.3 | 32.6 | 2.1 |
| 1 5 0 | 3.2247 | 27.64 | 4 | 105.2 | 0.5 | 32.9 | 1.1 |
| 2 3 3 | 3.2209 | 27.67 | 8 | 1010.3 | 100.0 | 223.0 | 100.0 |
| 3 0 3 | 3.0687 | 29.08 | 4 | 204.2 | 1.8 | 8.5 | 0.1 |
| 3 3 0 | 3.0682 | 29.08 | 4 | 205.9 | 1.9 | 8.1 | 0.1 |
| 0 5 3 | 2.8930 | 30.88 | 4 | 115.8 | 0.5 | 35.7 | 1.0 |
| 3 2 3 | 2.8837 | 30.99 | 8 | 119.7 | 1.1 | 35.3 | 2.0 |
| 0 0 6 | 2.8126 | 31.79 | 2 | 681.2 | 8.4 | 215.7 | 18.0 |
| 0 6 0 | 2.8111 | 31.81 | 2 | 679.6 | 8.4 | 215.2 | 17.9 |
| 4 0 0 | 2.7461 | 32.58 | 2 | 669.4 | 7.7 | 214.3 | 17.0 |
| 1 1 6 | 2.6898 | 33.28 | 8 | 112.5 | 0.8 | 33.5 | 1.6 |
| 2 5 3 | 2.5596 | 35.03 | 8 | 103.4 | 0.6 | 32.5 | 1.4 |
| 2 0 6 | 2.5034 | 35.84 | 4 | 235.3 | 1.6 | 3.7 | 0.0 |
| 2 6 0 | 2.5024 | 35.86 | 4 | 235.8 | 1.6 | 4.0 | 0.0 |
| 3 5 0 | 2.4809 | 36.18 | 4 | 139.4 | 0.5 | 42.2 | 1.1 |
| 1 3 6 | 2.4519 | 36.62 | 8 | 207.2 | 2.3 | 16.1 | 0.3 |
| 1 6 3 | 2.4512 | 36.63 | 8 | 205.1 | 2.2 | 15.4 | 0.3 |
| 4 1 3 | 2.4417 | 36.78 | 8 | 119.7 | 0.8 | 35.6 | 1.5 |
| 2 2 6 | 2.3999 | 37.44 | 8 | 113.2 | 0.7 | 34.8 | 1.4 |
| 4 3 3 | 2.2597 | 39.86 | 8 | 215.0 | 2.1 | 5.9 | 0.0 |
| 3 1 6 | 2.2112 | 40.77 | 8 | 127.2 | 0.7 | 38.4 | 1.4 |
| 5 1 0 | 2.1785 | 41.41 | 4 | 156.8 | 0.5 | 46.0 | 1.0 |
| 3 3 6 | 2.0733 | 43.62 | 8 | 235.9 | 2.0 | 12.7 | 0.1 |
| 3 6 3 | 2.0728 | 43.63 | 8 | 236.8 | 2.0 | 12.5 | 0.1 |
| 0 6 6 | 1.9883 | 45.59 | 4 | 916.6 | 13.8 | 192.5 | 15.0 |
| 4 0 6 | 1.9649 | 46.16 | 4 | 912.0 | 13.3 | 192.0 | 14.6 |
| 4 6 0 | 1.9644 | 46.17 | 4 | 911.2 | 13.2 | 191.9 | 14.5 |
| 2 3 9 | 1.6922 | 54.16 | 8 | 642.3 | 9.2 | 175.0 | 18.5 |
| 2 9 3 | 1.6916 | 54.18 | 8 | 640.7 | 9.1 | 174.5 | 18.4 |
| 6 3 3 | 1.6630 | 55.19 | 8 | 632.7 | 8.5 | 173.2 | 17.6 |
| 4 6 6 | 1.6105 | 57.15 | 8 | 419.7 | 3.5 | 168.2 | 15.7 |
| 0 0 12 | 1.4063 | 66.43 | 2 | 631.1 | 1.4 | 150.8 | 2.5 |
| 0 12 0 | 1.4056 | 66.46 | 2 | 629.3 | 1.4 | 150.7 | 2.5 |
| 8 0 0 | 1.3731 | 68.25 | 2 | 619.3 | 1.3 | 148.5 | 2.4 |

### Ordering F2-6

DFT's static cell, in P1, has a = 10.971, b = 13.130 and c = 13.184 Å, with α = 80.0°, β = 65.4° and γ = 65.3°. No thermal expansion could be calculated for it, so that cell is used, and a warm sample's lines would shift.

#### Thermal motion

An atom of mass m has U = Σ E·e·e*/(m·ω²), averaged over the mesh's wave vectors and summed over the branches, where E is a mode's energy with its zero-point part and e the atom's part of its eigenvector. These come from the learned potential's harmonic phonons, on a mesh of 8×6×6. A finite mesh misses a little of the longest waves' motion. At 300 K the distinct sites have the following, in Å², with B = 8π²U for the mean.

| Element and Wyckoff letter | x | y | z | Least U | Middle | Greatest | Mean U | B |
| --- | --- | --- | --- | --- | --- | --- | --- | --- |
| Ti a | 0.0001 | 0.4999 | 0.4994 | 0.0272 | 0.0305 | 0.0324 | 0.0300 | 2.37 |
| Ti a | 0.0001 | 0.8318 | 0.1665 | 0.0272 | 0.0296 | 0.0321 | 0.0296 | 2.34 |
| Ti a | 0.3335 | 0.8326 | 0.4997 | 0.0271 | 0.0307 | 0.0323 | 0.0300 | 2.37 |
| Ti a | 0.3331 | 0.5000 | 0.8337 | 0.0272 | 0.0305 | 0.0323 | 0.0300 | 2.37 |
| Ti a | 0.6656 | 0.5007 | 0.1665 | 0.0271 | 0.0297 | 0.0321 | 0.0296 | 2.34 |
| Ti a | 0.6666 | 0.8325 | 0.8337 | 0.0271 | 0.0306 | 0.0323 | 0.0300 | 2.37 |
| Br a | 0.7974 | 0.6580 | 0.4997 | 0.0297 | 0.0516 | 0.0627 | 0.0480 | 3.79 |
| Br a | 0.3873 | 0.1661 | 0.3385 | 0.0289 | 0.0502 | 0.0543 | 0.0445 | 3.51 |
| Br a | 0.2158 | 0.1661 | 0.6678 | 0.0269 | 0.0488 | 0.0546 | 0.0434 | 3.43 |
| Br a | 0.6204 | 0.0000 | 0.5006 | 0.0292 | 0.0449 | 0.0519 | 0.0420 | 3.32 |
| Br a | 0.7993 | 0.9910 | 0.1660 | 0.0294 | 0.0493 | 0.0627 | 0.0472 | 3.72 |
| Br a | 0.3760 | 0.5005 | 0.9919 | 0.0312 | 0.0481 | 0.0613 | 0.0469 | 3.70 |
| Br a | 0.2016 | 0.5008 | 0.3417 | 0.0304 | 0.0481 | 0.0621 | 0.0469 | 3.70 |
| Br a | 0.6236 | 0.3416 | 0.1666 | 0.0301 | 0.0494 | 0.0619 | 0.0472 | 3.72 |
| Br a | 0.7883 | 0.3334 | 0.8329 | 0.0285 | 0.0447 | 0.0527 | 0.0420 | 3.31 |
| Br a | 0.3771 | 0.8323 | 0.6577 | 0.0316 | 0.0482 | 0.0605 | 0.0467 | 3.69 |
| Br a | 0.2024 | 0.8313 | 0.0088 | 0.0305 | 0.0472 | 0.0598 | 0.0459 | 3.62 |
| Br a | 0.6217 | 0.6746 | 0.8333 | 0.0305 | 0.0517 | 0.0619 | 0.0481 | 3.80 |
| Br a | 0.1114 | 0.3400 | 0.1669 | 0.0293 | 0.0462 | 0.0536 | 0.0431 | 3.40 |
| Br a | 0.7094 | 0.8322 | 0.9921 | 0.0312 | 0.0482 | 0.0611 | 0.0468 | 3.70 |
| Br a | 0.5356 | 0.8321 | 0.3420 | 0.0303 | 0.0483 | 0.0620 | 0.0469 | 3.70 |
| Br a | 0.9551 | 0.6740 | 0.1664 | 0.0297 | 0.0515 | 0.0601 | 0.0471 | 3.72 |
| Br a | 0.1308 | 0.6582 | 0.8334 | 0.0297 | 0.0517 | 0.0627 | 0.0480 | 3.79 |
| Br a | 0.7171 | 0.1663 | 0.6664 | 0.0277 | 0.0488 | 0.0538 | 0.0434 | 3.43 |
| Br a | 0.5572 | 0.1662 | 0.9949 | 0.0281 | 0.0502 | 0.0551 | 0.0445 | 3.51 |
| Br a | 0.9536 | 0.9998 | 0.8332 | 0.0292 | 0.0448 | 0.0520 | 0.0420 | 3.32 |
| Br a | 0.1322 | 0.9916 | 0.4997 | 0.0295 | 0.0497 | 0.0647 | 0.0480 | 3.79 |
| Br a | 0.7083 | 0.5019 | 0.3248 | 0.0314 | 0.0470 | 0.0591 | 0.0458 | 3.62 |
| Br a | 0.5346 | 0.5009 | 0.6760 | 0.0308 | 0.0482 | 0.0613 | 0.0468 | 3.69 |
| Br a | 0.9579 | 0.3409 | 0.4993 | 0.0302 | 0.0497 | 0.0640 | 0.0480 | 3.79 |
| Br a | 0.4659 | 0.9917 | 0.8329 | 0.0295 | 0.0496 | 0.0648 | 0.0480 | 3.79 |
| Br a | 0.0429 | 0.5010 | 0.6575 | 0.0316 | 0.0481 | 0.0605 | 0.0467 | 3.69 |
| Br a | 0.8669 | 0.5018 | 0.0086 | 0.0305 | 0.0470 | 0.0600 | 0.0458 | 3.62 |
| Br a | 0.2905 | 0.3412 | 0.8332 | 0.0302 | 0.0497 | 0.0640 | 0.0480 | 3.79 |
| Br a | 0.4540 | 0.3336 | 0.5009 | 0.0285 | 0.0449 | 0.0526 | 0.0420 | 3.32 |
| Br a | 0.0434 | 0.8314 | 0.3247 | 0.0314 | 0.0471 | 0.0590 | 0.0458 | 3.62 |
| Br a | 0.8692 | 0.8316 | 0.6763 | 0.0307 | 0.0483 | 0.0613 | 0.0468 | 3.69 |
| Br a | 0.2888 | 0.6745 | 0.4998 | 0.0305 | 0.0517 | 0.0620 | 0.0481 | 3.80 |
| Br a | 0.4629 | 0.6586 | 0.1665 | 0.0289 | 0.0514 | 0.0608 | 0.0470 | 3.71 |
| Br a | 0.0497 | 0.1661 | 0.9999 | 0.0279 | 0.0489 | 0.0539 | 0.0436 | 3.44 |
| Br a | 0.8820 | 0.1664 | 0.3341 | 0.0271 | 0.0489 | 0.0547 | 0.0436 | 3.44 |
| Br a | 0.2826 | 0.9949 | 0.1672 | 0.0300 | 0.0463 | 0.0530 | 0.0431 | 3.40 |
| Sn a | 0.0022 | 0.1662 | 0.8338 | 0.0257 | 0.0283 | 0.0307 | 0.0283 | 2.23 |
| Sn a | 0.6688 | 0.1667 | 0.5007 | 0.0258 | 0.0282 | 0.0307 | 0.0283 | 2.23 |
| Pb a | 0.3347 | 0.1671 | 0.1673 | 0.0263 | 0.0299 | 0.0319 | 0.0293 | 2.32 |

| T (K) | Mean U of Ti | Mean U of Br | Mean U of Sn | Mean U of Pb |
| --- | --- | --- | --- | --- |
| 0 | 0.0027 | 0.0039 | 0.0021 | 0.0018 |
| 100 | 0.0105 | 0.0157 | 0.0097 | 0.0099 |
| 200 | 0.0201 | 0.0306 | 0.0189 | 0.0196 |
| 300 | 0.0299 | 0.0458 | 0.0283 | 0.0293 |
| 400 | 0.0397 | 0.0609 | 0.0376 | 0.0391 |
| 600 | 0.0594 | 0.0913 | 0.0563 | 0.0586 |
| 900 | 0.0890 | 0.1368 | 0.0845 | 0.0879 |

#### The strongest X-ray line, worked through

For 2 1 −2, d = 3.2303 Å, so 2θ = 27.59° and sin θ/λ = 0.1548 per Å. Each element's sum is over its atoms in the calculated cell of 45, and holds their phases and thermal factors.

| Element | f (electrons) | Sum, real part | Imaginary part |
| --- | --- | --- | --- |
| Ti | 17.48 | −5.668 | 0.020 |
| Br | 29.86 | −0.041 | 32.813 |
| Sn | 43.01 | −1.900 | −0.035 |
| Pb | 73.24 | −0.948 | −0.011 |

Adding f times each sum gives |F| = 1009.7 electrons. The line's strength is |F|² times the number of equivalent reflections, 2, times the Lorentz and polarisation factor (1 + cos²2θ)/(sin²θ·cos θ) = 32.3. Neutrons have the same form without the factor 1 + cos²2θ.

#### Lines

From 2θ = 3.1° to 70°, 159 distinct reflections reach 1% of the strongest for X-rays or for neutrons. These are the 150 strongest. Reflections that overlap are listed apart.

| h k l | d (Å) | 2θ (°) | Equivalents | X-ray F (electrons) | X-ray strength (strongest = 100) | Neutron F (fm) | Neutron strength (strongest = 100) |
| --- | --- | --- | --- | --- | --- | --- | --- |
| 0 0 1 | 11.9889 | 7.37 | 2 | 29.9 | 1.3 | 2.7 | 0.2 |
| 0 1 0 | 11.9296 | 7.40 | 2 | 100.1 | 14.5 | 29.3 | 22.9 |
| 1 1 −1 | 6.2361 | 14.19 | 2 | 92.2 | 3.3 | 27.5 | 5.5 |
| 1 0 −1 | 6.2358 | 14.19 | 2 | 91.9 | 3.3 | 27.5 | 5.5 |
| 1 0 2 | 6.2355 | 14.19 | 2 | 91.7 | 3.3 | 27.4 | 5.5 |
| 1 1 2 | 6.2347 | 14.19 | 2 | 91.9 | 3.3 | 27.5 | 5.5 |
| 0 2 0 | 5.9648 | 14.84 | 2 | 95.4 | 3.2 | 28.0 | 5.3 |
| 2 1 1 | 5.4855 | 16.14 | 2 | 268.8 | 21.6 | 2.3 | 0.0 |
| 1 −1 2 | 5.0147 | 17.67 | 2 | 314.9 | 24.6 | 8.5 | 0.3 |
| 1 2 −1 | 5.0147 | 17.67 | 2 | 313.1 | 24.3 | 8.1 | 0.3 |
| −1 1 1 | 5.0143 | 17.67 | 2 | 314.5 | 24.6 | 8.4 | 0.3 |
| 1 2 2 | 5.0135 | 17.68 | 2 | 313.2 | 24.3 | 8.2 | 0.3 |
| 2 0 1 | 4.9841 | 17.78 | 2 | 74.4 | 1.4 | 24.1 | 2.7 |
| 2 2 1 | 4.9836 | 17.78 | 2 | 75.9 | 1.4 | 24.4 | 2.8 |
| 2 −1 1 | 4.0380 | 21.99 | 2 | 90.1 | 1.3 | 27.0 | 2.3 |
| 2 3 1 | 4.0374 | 22.00 | 2 | 91.4 | 1.3 | 27.0 | 2.3 |
| 0 0 3 | 3.9963 | 22.23 | 2 | 267.9 | 11.1 | 1.7 | 0.0 |
| 0 3 0 | 3.9765 | 22.34 | 2 | 267.0 | 10.9 | 1.5 | 0.0 |
| 1 −2 2 | 3.8386 | 23.15 | 2 | 87.0 | 1.1 | 27.3 | 2.1 |
| 1 3 −1 | 3.8385 | 23.15 | 2 | 87.9 | 1.1 | 27.5 | 2.1 |
| −1 2 1 | 3.8382 | 23.16 | 2 | 91.2 | 1.2 | 28.2 | 2.2 |
| 1 3 2 | 3.8377 | 23.16 | 2 | 85.5 | 1.0 | 26.9 | 2.0 |
| 0 1 −3 | 3.7896 | 23.46 | 2 | 95.7 | 1.3 | 29.0 | 2.3 |
| 0 1 3 | 3.7891 | 23.46 | 2 | 94.5 | 1.2 | 28.6 | 2.3 |
| 0 2 −3 | 3.3203 | 26.83 | 2 | 74.6 | 0.6 | 24.0 | 1.2 |
| 0 2 3 | 3.3197 | 26.83 | 2 | 75.2 | 0.6 | 24.2 | 1.2 |
| 3 1 0 | 3.2938 | 27.05 | 2 | 95.4 | 0.9 | 29.0 | 1.8 |
| 3 2 0 | 3.2938 | 27.05 | 2 | 97.3 | 1.0 | 29.2 | 1.8 |
| 3 1 3 | 3.2935 | 27.05 | 2 | 101.5 | 1.1 | 30.3 | 1.9 |
| 3 2 3 | 3.2933 | 27.05 | 2 | 101.2 | 1.0 | 30.2 | 1.9 |
| 2 1 −2 | 3.2303 | 27.59 | 2 | 1009.7 | 100.0 | 222.6 | 99.8 |
| 2 1 4 | 3.2298 | 27.60 | 2 | 1005.3 | 99.1 | 221.6 | 98.9 |
| 2 −2 1 | 3.2198 | 27.68 | 2 | 1011.7 | 99.7 | 223.3 | 99.8 |
| 2 4 1 | 3.2193 | 27.69 | 2 | 1011.7 | 99.7 | 223.5 | 100.0 |
| 2 2 −2 | 3.1180 | 28.61 | 2 | 121.4 | 1.3 | 35.3 | 2.3 |
| 2 0 −2 | 3.1179 | 28.61 | 2 | 121.2 | 1.3 | 35.1 | 2.3 |
| 2 0 4 | 3.1178 | 28.61 | 2 | 122.5 | 1.4 | 35.4 | 2.4 |
| 2 2 4 | 3.1174 | 28.61 | 2 | 122.9 | 1.4 | 35.5 | 2.4 |
| 3 0 0 | 3.0682 | 29.08 | 2 | 201.7 | 3.6 | 9.1 | 0.2 |
| 3 0 3 | 3.0681 | 29.08 | 2 | 200.6 | 3.5 | 9.4 | 0.2 |
| 3 3 0 | 3.0681 | 29.08 | 2 | 205.4 | 3.7 | 8.4 | 0.1 |
| 3 3 3 | 3.0677 | 29.09 | 2 | 204.2 | 3.7 | 8.8 | 0.1 |
| 1 −3 2 | 3.0148 | 29.61 | 2 | 107.1 | 1.0 | 31.5 | 1.7 |
| 1 4 −1 | 3.0147 | 29.61 | 2 | 105.9 | 0.9 | 31.2 | 1.7 |
| −1 3 1 | 3.0145 | 29.61 | 2 | 108.5 | 1.0 | 31.8 | 1.8 |
| 1 4 2 | 3.0142 | 29.61 | 2 | 104.2 | 0.9 | 30.8 | 1.7 |
| 0 4 0 | 2.9824 | 29.94 | 2 | 120.8 | 1.2 | 35.8 | 2.2 |
| 2 3 −2 | 2.8406 | 31.47 | 2 | 129.3 | 1.2 | 37.0 | 2.2 |
| 2 −1 4 | 2.8405 | 31.47 | 2 | 131.4 | 1.3 | 37.5 | 2.2 |
| −2 1 2 | 2.8404 | 31.47 | 2 | 131.0 | 1.3 | 37.6 | 2.2 |
| 2 3 4 | 2.8399 | 31.48 | 2 | 129.5 | 1.2 | 37.0 | 2.2 |
| 0 3 −3 | 2.8191 | 31.71 | 2 | 678.9 | 33.6 | 214.9 | 71.6 |
| 0 3 3 | 2.8185 | 31.72 | 2 | 678.8 | 33.5 | 214.9 | 71.5 |
| 4 2 2 | 2.7428 | 32.62 | 2 | 669.2 | 30.7 | 214.2 | 67.5 |
| 3 −1 3 | 2.7285 | 32.80 | 2 | 137.0 | 1.3 | 39.9 | 2.3 |
| 3 −1 0 | 2.7284 | 32.80 | 2 | 134.6 | 1.2 | 39.3 | 2.2 |
| 3 4 0 | 2.7283 | 32.80 | 2 | 132.4 | 1.2 | 38.9 | 2.2 |
| 3 4 3 | 2.7279 | 32.80 | 2 | 134.8 | 1.2 | 39.5 | 2.3 |
| 4 1 2 | 2.6731 | 33.50 | 2 | 112.8 | 0.8 | 33.9 | 1.6 |
| 4 3 2 | 2.6729 | 33.50 | 2 | 116.0 | 0.9 | 34.9 | 1.7 |
| 1 1 −4 | 2.5740 | 34.83 | 2 | 118.1 | 0.8 | 34.9 | 1.6 |
| 1 0 −4 | 2.5739 | 34.83 | 2 | 118.0 | 0.8 | 35.0 | 1.6 |
| 1 0 5 | 2.5738 | 34.83 | 2 | 123.3 | 0.9 | 36.1 | 1.7 |
| 1 1 5 | 2.5737 | 34.83 | 2 | 124.6 | 0.9 | 36.4 | 1.7 |
| 2 −2 4 | 2.5074 | 35.78 | 2 | 238.8 | 3.2 | 4.8 | 0.0 |
| 2 4 −2 | 2.5074 | 35.78 | 2 | 231.5 | 3.0 | 3.0 | 0.0 |
| −2 2 2 | 2.5071 | 35.79 | 2 | 234.2 | 3.1 | 3.5 | 0.0 |
| 2 4 4 | 2.5067 | 35.79 | 2 | 235.9 | 3.1 | 4.3 | 0.0 |
| 4 0 2 | 2.4921 | 36.01 | 2 | 119.7 | 0.8 | 35.5 | 1.5 |
| 4 4 2 | 2.4918 | 36.01 | 2 | 120.4 | 0.8 | 35.7 | 1.6 |
| 1 2 −4 | 2.4620 | 36.47 | 2 | 202.7 | 2.2 | 16.8 | 0.3 |
| 1 −1 5 | 2.4619 | 36.47 | 2 | 202.8 | 2.2 | 16.6 | 0.3 |
| −1 1 4 | 2.4617 | 36.47 | 2 | 205.1 | 2.3 | 17.1 | 0.4 |
| 1 2 5 | 2.4616 | 36.47 | 2 | 202.2 | 2.2 | 16.4 | 0.3 |
| 1 −4 2 | 2.4527 | 36.61 | 2 | 210.2 | 2.4 | 16.2 | 0.3 |
| 1 5 −1 | 2.4526 | 36.61 | 2 | 210.6 | 2.4 | 16.0 | 0.3 |
| −1 4 1 | 2.4525 | 36.61 | 2 | 207.9 | 2.3 | 15.7 | 0.3 |
| 1 5 2 | 2.4523 | 36.61 | 2 | 210.7 | 2.4 | 16.4 | 0.3 |
| 0 4 −3 | 2.3904 | 37.60 | 2 | 124.0 | 0.8 | 37.7 | 1.6 |
| 0 4 3 | 2.3899 | 37.61 | 2 | 123.6 | 0.8 | 37.6 | 1.6 |
| 0 5 0 | 2.3859 | 37.67 | 2 | 143.0 | 1.0 | 41.3 | 1.9 |
| 3 −2 3 | 2.3804 | 37.76 | 2 | 114.1 | 0.6 | 34.3 | 1.3 |
| 3 −2 0 | 2.3804 | 37.76 | 2 | 110.3 | 0.6 | 33.4 | 1.2 |
| 3 5 0 | 2.3803 | 37.76 | 2 | 107.7 | 0.6 | 32.6 | 1.2 |
| 3 5 3 | 2.3799 | 37.77 | 2 | 109.7 | 0.6 | 33.2 | 1.2 |
| 1 3 −4 | 2.2758 | 39.57 | 2 | 121.7 | 0.7 | 36.8 | 1.4 |
| 1 −2 5 | 2.2758 | 39.57 | 2 | 122.6 | 0.7 | 36.9 | 1.4 |
| −1 2 4 | 2.2755 | 39.57 | 2 | 123.1 | 0.7 | 37.2 | 1.4 |
| 1 3 5 | 2.2753 | 39.58 | 2 | 120.2 | 0.6 | 36.1 | 1.3 |
| 4 2 −1 | 2.2615 | 39.83 | 2 | 213.7 | 2.0 | 6.0 | 0.0 |
| 4 2 5 | 2.2612 | 39.83 | 2 | 212.1 | 2.0 | 7.6 | 0.1 |
| 4 −1 2 | 2.2579 | 39.89 | 2 | 215.8 | 2.1 | 4.8 | 0.0 |
| 4 5 2 | 2.2576 | 39.90 | 2 | 215.4 | 2.0 | 4.0 | 0.0 |
| 4 3 5 | 2.2216 | 40.58 | 2 | 112.3 | 0.5 | 33.6 | 1.1 |
| 2 −3 4 | 2.1914 | 41.16 | 2 | 114.2 | 0.5 | 35.8 | 1.2 |
| 2 5 −2 | 2.1914 | 41.16 | 2 | 111.3 | 0.5 | 35.1 | 1.2 |
| −2 3 2 | 2.1912 | 41.16 | 2 | 115.8 | 0.6 | 36.0 | 1.2 |
| 2 5 4 | 2.1908 | 41.17 | 2 | 110.2 | 0.5 | 34.8 | 1.2 |
| 5 2 1 | 2.1077 | 42.87 | 2 | 124.3 | 0.6 | 37.7 | 1.3 |
| 5 3 1 | 2.1077 | 42.87 | 2 | 123.7 | 0.6 | 37.4 | 1.2 |
| 5 2 4 | 2.1076 | 42.87 | 2 | 128.8 | 0.6 | 38.7 | 1.3 |
| 5 3 4 | 2.1075 | 42.88 | 2 | 128.7 | 0.6 | 38.5 | 1.3 |
| 3 3 −3 | 2.0787 | 43.50 | 2 | 242.1 | 2.1 | 13.7 | 0.2 |
| 3 0 −3 | 2.0786 | 43.50 | 2 | 238.9 | 2.1 | 13.5 | 0.2 |
| 3 0 6 | 2.0785 | 43.51 | 2 | 238.9 | 2.1 | 13.3 | 0.2 |
| 3 3 6 | 2.0782 | 43.51 | 2 | 240.4 | 2.1 | 13.3 | 0.2 |
| 3 −3 3 | 2.0731 | 43.62 | 2 | 237.3 | 2.0 | 13.5 | 0.2 |
| 3 −3 0 | 2.0730 | 43.63 | 2 | 238.2 | 2.0 | 13.3 | 0.2 |
| 3 6 0 | 2.0729 | 43.63 | 2 | 234.1 | 2.0 | 12.5 | 0.1 |
| 3 6 3 | 2.0727 | 43.63 | 2 | 234.3 | 2.0 | 12.8 | 0.1 |
| 1 4 −4 | 2.0619 | 43.87 | 2 | 123.0 | 0.5 | 37.3 | 1.2 |
| 1 −3 5 | 2.0618 | 43.88 | 2 | 123.0 | 0.5 | 37.2 | 1.2 |
| −1 3 4 | 2.0615 | 43.88 | 2 | 124.2 | 0.5 | 37.7 | 1.2 |
| 1 4 5 | 2.0614 | 43.89 | 2 | 120.3 | 0.5 | 36.5 | 1.1 |
| 5 1 1 | 2.0449 | 44.26 | 2 | 191.4 | 1.3 | 2.7 | 0.0 |
| 5 1 4 | 2.0448 | 44.26 | 2 | 187.6 | 1.2 | 3.3 | 0.0 |
| 5 4 1 | 2.0448 | 44.26 | 2 | 194.8 | 1.3 | 1.0 | 0.0 |
| 5 4 4 | 2.0446 | 44.26 | 2 | 191.4 | 1.3 | 1.8 | 0.0 |
| 0 0 6 | 1.9981 | 45.35 | 2 | 916.7 | 27.8 | 192.2 | 30.0 |
| 0 6 0 | 1.9883 | 45.59 | 2 | 914.1 | 27.3 | 191.9 | 29.6 |
| 4 −1 5 | 1.9659 | 46.14 | 2 | 909.1 | 26.3 | 191.4 | 28.8 |
| 4 5 −1 | 1.9659 | 46.14 | 2 | 911.1 | 26.4 | 191.9 | 29.0 |
| −4 1 1 | 1.9659 | 46.14 | 2 | 912.5 | 26.5 | 192.1 | 29.1 |
| 4 5 5 | 1.9655 | 46.15 | 2 | 907.4 | 26.2 | 191.1 | 28.8 |
| 6 3 3 | 1.8285 | 49.83 | 2 | 217.3 | 1.3 | 9.7 | 0.1 |
| 6 2 3 | 1.8074 | 50.45 | 2 | 144.2 | 0.5 | 44.9 | 1.4 |
| 6 4 3 | 1.8074 | 50.45 | 2 | 141.7 | 0.5 | 44.5 | 1.3 |
| 2 4 −5 | 1.6979 | 53.96 | 2 | 641.4 | 9.2 | 174.5 | 18.5 |
| 2 −2 7 | 1.6978 | 53.96 | 2 | 642.2 | 9.2 | 174.5 | 18.5 |
| −2 2 5 | 1.6977 | 53.97 | 2 | 641.1 | 9.1 | 174.3 | 18.4 |
| 2 4 7 | 1.6975 | 53.97 | 2 | 642.1 | 9.2 | 174.7 | 18.5 |
| 2 −5 4 | 1.6933 | 54.12 | 2 | 636.9 | 9.0 | 173.4 | 18.2 |
| 2 7 −2 | 1.6933 | 54.12 | 2 | 637.9 | 9.0 | 173.4 | 18.2 |
| −2 5 2 | 1.6932 | 54.12 | 2 | 639.7 | 9.0 | 174.2 | 18.3 |
| 2 7 4 | 1.6930 | 54.13 | 2 | 634.8 | 8.9 | 172.6 | 18.0 |
| 3 −3 6 | 1.6716 | 54.88 | 2 | 254.3 | 1.4 | 24.9 | 0.4 |
| 3 6 −3 | 1.6716 | 54.88 | 2 | 251.2 | 1.4 | 24.0 | 0.3 |
| −3 3 3 | 1.6714 | 54.89 | 2 | 253.9 | 1.4 | 24.6 | 0.4 |
| 3 6 6 | 1.6712 | 54.90 | 2 | 251.5 | 1.4 | 24.3 | 0.3 |
| 6 3 0 | 1.6628 | 55.19 | 2 | 638.0 | 8.6 | 174.9 | 17.9 |
| 6 3 6 | 1.6626 | 55.20 | 2 | 635.9 | 8.5 | 174.3 | 17.8 |
| 6 0 3 | 1.6614 | 55.25 | 2 | 626.6 | 8.3 | 171.6 | 17.2 |
| 6 6 3 | 1.6612 | 55.25 | 2 | 624.5 | 8.2 | 170.9 | 17.1 |
| 4 2 −4 | 1.6151 | 56.97 | 2 | 418.7 | 3.5 | 167.7 | 15.7 |
| 4 2 8 | 1.6149 | 56.98 | 2 | 415.3 | 3.4 | 166.4 | 15.4 |
| 4 −4 2 | 1.6099 | 57.17 | 2 | 418.0 | 3.4 | 167.8 | 15.6 |
| 4 8 2 | 1.6097 | 57.18 | 2 | 417.5 | 3.4 | 167.4 | 15.5 |
| 0 6 −6 | 1.4095 | 66.25 | 2 | 628.5 | 5.6 | 150.1 | 10.0 |
| 0 6 6 | 1.4092 | 66.27 | 2 | 628.1 | 5.6 | 150.1 | 10.0 |
| 8 4 4 | 1.3714 | 68.35 | 2 | 616.9 | 5.0 | 148.2 | 9.4 |

### Limits

As a test, six supercells were drawn from the harmonic phonons' own distribution of displacements, with zero-point motion. This is the rms force that the harmonic constants miss in them, as a share of the whole, at the first of 100, 300 and 600 K where it passes 40%. The test's supercell is smaller than the phonons', and has harmonic constants of its own. A large share need not shift an element's mean frequency much.

| T (K) | All atoms of ordering F2-3 | Ti | Br | Sn | Pb |
| --- | --- | --- | --- | --- | --- |
| 300 | 38% | 31% | 43% | 29% | 26% |
| 600 | 50% | 39% | 55% | 44% | 47% |

| T (K) | All atoms of ordering F2-1 | Ti | Br | Sn | Pb |
| --- | --- | --- | --- | --- | --- |
| 300 | 38% | 29% | 43% | 33% | 29% |
| 600 | 52% | 43% | 57% | 37% | 51% |

| T (K) | All atoms of ordering F2-6 | Ti | Br | Sn | Pb |
| --- | --- | --- | --- | --- | --- |
| 300 | 38% | 30% | 42% | 33% | 35% |
| 600 | 52% | 40% | 59% | 37% | 34% |

Texture, absorption, anomalous scattering and diffuse scattering are left out. No thermal expansion could be calculated for ordering F2-3, so its cell is the static one, and a warm sample's lines would shift. No thermal expansion could be calculated for ordering F2-1, so its cell is the static one, and a warm sample's lines would shift. No thermal expansion could be calculated for ordering F2-6, so its cell is the static one, and a warm sample's lines would shift. Each ordering is periodic, so lines that come only from its order would be weaker, broader or absent in a disordered sample. With the force constants interpolated between the supercell's own wave vectors, ordering F2-3 has imaginary modes down to 0.11i THz, which are left out of any sum that meets them. At q = (2/13, 1/13, 1/13) in the conventional cell's reciprocal axes, interpolation gives 0.11i THz, and a supercell that holds that wave vector gives 0.18 THz. So that mode is an artefact of the interpolation. With the force constants interpolated between the supercell's own wave vectors, ordering F2-1 has imaginary modes down to 0.10i THz, which are left out of any sum that meets them. At q = (−1/9, 0, −1/9) in the conventional cell's reciprocal axes, interpolation gives 0.10i THz, and a supercell that holds that wave vector gives 0.13 THz. So that mode is an artefact of the interpolation. With the force constants interpolated between the supercell's own wave vectors, ordering F2-6 has imaginary modes down to 0.13i THz, which are left out of any sum that meets them. At q = (1/9, 1/9, 0) in the conventional cell's reciprocal axes, interpolation gives 0.13i THz, and a supercell that holds that wave vector gives 0.13 THz. So that mode is an artefact of the interpolation. In ordering F2-3 50% of the rms force at 600 K isn't harmonic, so its values at that temperature and above are rough. For Br in ordering F2-3 43% of the rms force isn't harmonic at 300 K, so that element's motion is rough from there. In ordering F2-1 52% of the rms force at 600 K isn't harmonic, so its values at that temperature and above are rough. For Br in ordering F2-1 43% of the rms force isn't harmonic at 300 K, so that element's motion is rough from there. In ordering F2-6 52% of the rms force at 600 K isn't harmonic, so its values at that temperature and above are rough. For Br in ordering F2-6 42% of the rms force isn't harmonic at 300 K, so that element's motion is rough from there. No separate long-range electric term is added to the phonons, so the splitting of longitudinal from transverse optical modes is missing at Γ and rough near it.

## Local structure and the atoms' vibrations of polymorph F2

The phonons here are calculated in the learned interatomic potential that was used for the structure search.

Total scattering and X-ray absorption fine structure see distances between atoms, blurred by vibration. Neighbours tend to move together, so the blur is less than their separate motions would give. For two atoms joined by the unit vector d, the mean square relative displacement is σ² = d·U₁·d + d·U₂·d − 2⟨(d·u₁)(d·u₂)⟩, where U is an atom's own mean square displacement and the last term is summed over all the phonons with their phases.

Polymorph F2 is an ensemble of orderings. This covers ordering F2-3 (P1, 45 atoms), ordering F2-1 (I222, 45 atoms) and ordering F2-6 (P1, 45 atoms), which stand for 86%, 8% and 6% of its weight at 300 K, each for itself and for any uncalculated orderings that are assigned to it. The structure F2-4 wasn't calculated here. Its share is assigned to F2-3, which has nearly the same energy and volume in DFT.

### Ordering F2-3

The phonons are the learned potential's, from a supercell of 1260 atoms and a mesh of 8×6×6 wave vectors. Distances are those of its static structure, with no thermal expansion.

#### Near contacts

Each row is a set of contacts that symmetry makes equal, in the first shell of its two elements. Two elements are listed if their shortest distance is within 1.25 times the larger of their nearest-neighbour distances. A shell ends at the widest gap in their distances that begins within 1.35 times the shortest. σ² is in Å². The last column is the share of the two atoms' separate motion at 300 K that their moving together removes.

| Pair | Length (Å) | In the primitive cell | σ² at 20 K | σ² at 100 K | σ² at 200 K | σ² at 300 K | σ² at 450 K | σ² at 600 K | Correlation |
| --- | --- | --- | --- | --- | --- | --- | --- | --- | --- |
| Ti–Br | 2.315 | 1 | 0.0015 | 0.0016 | 0.0019 | 0.0023 | 0.0031 | 0.0040 | 96% |
| Ti–Br | 2.315 | 1 | 0.0015 | 0.0016 | 0.0019 | 0.0023 | 0.0031 | 0.0040 | 96% |
| Ti–Br | 2.315 | 1 | 0.0015 | 0.0016 | 0.0019 | 0.0023 | 0.0031 | 0.0040 | 96% |
| Ti–Br | 2.315 | 1 | 0.0015 | 0.0016 | 0.0019 | 0.0023 | 0.0031 | 0.0040 | 96% |
| Ti–Br | 2.315 | 1 | 0.0015 | 0.0016 | 0.0019 | 0.0023 | 0.0031 | 0.0040 | 96% |
| Ti–Br | 2.315 | 1 | 0.0015 | 0.0016 | 0.0019 | 0.0023 | 0.0031 | 0.0040 | 96% |
| Ti–Br | 2.315 | 1 | 0.0015 | 0.0016 | 0.0019 | 0.0023 | 0.0031 | 0.0040 | 96% |
| Ti–Br | 2.315 | 1 | 0.0015 | 0.0016 | 0.0019 | 0.0023 | 0.0031 | 0.0040 | 96% |
| Ti–Br | 2.315 | 1 | 0.0015 | 0.0016 | 0.0019 | 0.0023 | 0.0031 | 0.0040 | 96% |
| Ti–Br | 2.316 | 1 | 0.0015 | 0.0016 | 0.0019 | 0.0023 | 0.0031 | 0.0040 | 96% |
| Ti–Br | 2.316 | 1 | 0.0015 | 0.0016 | 0.0019 | 0.0023 | 0.0031 | 0.0040 | 96% |
| Ti–Br | 2.316 | 1 | 0.0015 | 0.0016 | 0.0019 | 0.0023 | 0.0031 | 0.0040 | 96% |
| Ti–Br | 2.316 | 1 | 0.0015 | 0.0016 | 0.0019 | 0.0023 | 0.0031 | 0.0040 | 96% |
| Ti–Br | 2.316 | 1 | 0.0015 | 0.0016 | 0.0019 | 0.0023 | 0.0032 | 0.0040 | 96% |
| Ti–Br | 2.316 | 1 | 0.0015 | 0.0016 | 0.0019 | 0.0023 | 0.0031 | 0.0040 | 96% |
| Ti–Br | 2.316 | 1 | 0.0015 | 0.0016 | 0.0019 | 0.0023 | 0.0031 | 0.0040 | 96% |
| Ti–Br | 2.316 | 1 | 0.0015 | 0.0016 | 0.0019 | 0.0023 | 0.0031 | 0.0040 | 96% |
| Ti–Br | 2.317 | 1 | 0.0015 | 0.0016 | 0.0019 | 0.0023 | 0.0032 | 0.0040 | 96% |
| Ti–Br | 2.317 | 1 | 0.0015 | 0.0016 | 0.0019 | 0.0023 | 0.0032 | 0.0040 | 96% |
| Ti–Br | 2.317 | 1 | 0.0015 | 0.0016 | 0.0019 | 0.0023 | 0.0032 | 0.0040 | 96% |
| Ti–Br | 2.317 | 1 | 0.0015 | 0.0016 | 0.0019 | 0.0023 | 0.0032 | 0.0040 | 96% |
| Ti–Br | 2.317 | 1 | 0.0015 | 0.0016 | 0.0019 | 0.0023 | 0.0032 | 0.0040 | 96% |
| Ti–Br | 2.317 | 1 | 0.0015 | 0.0016 | 0.0019 | 0.0023 | 0.0032 | 0.0040 | 96% |
| Ti–Br | 2.317 | 1 | 0.0015 | 0.0016 | 0.0019 | 0.0023 | 0.0032 | 0.0040 | 96% |
| Sn–Br | 2.433 | 1 | 0.0013 | 0.0014 | 0.0017 | 0.0023 | 0.0032 | 0.0042 | 96% |
| Sn–Br | 2.433 | 1 | 0.0013 | 0.0014 | 0.0017 | 0.0023 | 0.0032 | 0.0042 | 96% |
| Sn–Br | 2.434 | 1 | 0.0013 | 0.0014 | 0.0018 | 0.0023 | 0.0032 | 0.0042 | 96% |
| Sn–Br | 2.435 | 1 | 0.0013 | 0.0014 | 0.0018 | 0.0023 | 0.0032 | 0.0042 | 96% |
| Sn–Br | 2.435 | 1 | 0.0013 | 0.0014 | 0.0018 | 0.0023 | 0.0032 | 0.0042 | 96% |
| Sn–Br | 2.435 | 1 | 0.0013 | 0.0014 | 0.0018 | 0.0023 | 0.0032 | 0.0042 | 96% |
| Sn–Br | 2.435 | 1 | 0.0013 | 0.0014 | 0.0018 | 0.0023 | 0.0032 | 0.0042 | 96% |
| Sn–Br | 2.435 | 1 | 0.0013 | 0.0014 | 0.0018 | 0.0023 | 0.0032 | 0.0042 | 96% |
| Pb–Br | 2.516 | 1 | 0.0013 | 0.0014 | 0.0019 | 0.0026 | 0.0037 | 0.0048 | 96% |
| Pb–Br | 2.516 | 1 | 0.0013 | 0.0014 | 0.0019 | 0.0026 | 0.0037 | 0.0048 | 96% |
| Pb–Br | 2.517 | 1 | 0.0013 | 0.0014 | 0.0019 | 0.0026 | 0.0037 | 0.0049 | 96% |
| Pb–Br | 2.518 | 1 | 0.0013 | 0.0014 | 0.0019 | 0.0026 | 0.0037 | 0.0049 | 96% |

Where a shell is narrow, a measurement sees its thermal σ² and the static variance of its lengths added together. By kind, and split at any gap of over 0.2 Å, these are:

| Pair | Contacts in the primitive cell | Mean length (Å) | Static variance (Å²) | Thermal σ² at 20 K (Å²) | At 300 K | Range of lengths (Å) | Range of σ² at 300 K |
| --- | --- | --- | --- | --- | --- | --- | --- |
| Ti–Br | 24 | 2.316 | 0.0000 | 0.0015 | 0.0023 | 2.315 to 2.317 | 0.0023 to 0.0023 |
| Sn–Br | 8 | 2.434 | 0.0000 | 0.0013 | 0.0023 | 2.433 to 2.435 | 0.0023 to 0.0023 |
| Pb–Br | 4 | 2.517 | 0.0000 | 0.0013 | 0.0026 | 2.516 to 2.518 | 0.0026 to 0.0026 |

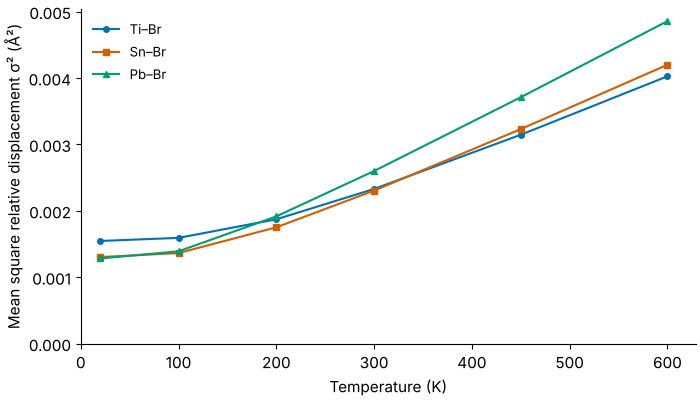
The mean σ² of each kind of near contact in ordering F2-3. A stiff bond has a small value that rises slowly.

#### Pair distribution

Every pair within 13.5 Å adds a Gaussian of variance σ² at its distance. With ρᵢⱼ(r) the pairs of two elements per Å and per atom, each counted from both of its atoms, ρ the atoms per Å³ and w an element's weight, G(r) = Σ wᵢ·wⱼ·ρᵢⱼ(r)/(⟨w⟩²·r) − 4πr·ρ. Here ρ = 1/34.001. For X-rays w is taken as the atomic number, and for neutrons it is the natural element's scattering length in pymatgen's table. That length is negative for Ti, whose pairs with the other elements give negative peaks. At 300 K, in 1/Å²:

| r (Å) | X-rays | neutrons |
| --- | --- | --- |
| 1.20 | −0.44 | −0.44 |
| 1.30 | −0.48 | −0.48 |
| 1.40 | −0.52 | −0.52 |
| 1.50 | −0.55 | −0.55 |
| 1.60 | −0.59 | −0.59 |
| 1.70 | −0.63 | −0.63 |
| 1.80 | −0.67 | −0.67 |
| 1.90 | −0.70 | −0.70 |
| 2.00 | −0.74 | −0.74 |
| 2.10 | −0.78 | −0.78 |
| 2.20 | −0.67 | −0.99 |
| 2.30 | 1.47 | −3.66 |
| 2.40 | 1.08 | −0.08 |
| 2.50 | 0.98 | 0.86 |
| 2.60 | −0.62 | −0.65 |
| 2.70 | −1.00 | −1.00 |
| 2.80 | −1.03 | −1.03 |
| 2.90 | −1.07 | −1.07 |
| 3.00 | −1.10 | −1.10 |
| 3.10 | −1.12 | −1.11 |
| 3.20 | −1.11 | −1.07 |
| 3.30 | −1.03 | −0.92 |
| 3.40 | −0.82 | −0.58 |
| 3.50 | −0.35 | 0.16 |
| 3.60 | 0.54 | 1.56 |
| 3.70 | 1.76 | 3.47 |
| 3.80 | 2.59 | 4.75 |
| 3.90 | 2.55 | 4.70 |
| 4.00 | 2.00 | 3.80 |
| 4.10 | 1.29 | 2.55 |
| 4.20 | 0.64 | 1.22 |
| 4.30 | 0.26 | 0.08 |
| 4.40 | 0.18 | −0.73 |
| 4.50 | 0.23 | −1.21 |
| 4.60 | 0.20 | −1.46 |
| 4.70 | −0.05 | −1.57 |
| 4.80 | −0.47 | −1.60 |
| 4.90 | −0.89 | −1.57 |
| 5.00 | −1.18 | −1.45 |
| 5.10 | −1.26 | −1.23 |
| 5.20 | −1.15 | −0.93 |
| 5.30 | −0.92 | −0.60 |
| 5.40 | −0.66 | −0.33 |
| 5.50 | −0.45 | −0.21 |
| 5.60 | −0.35 | −0.31 |
| 5.70 | −0.35 | −0.58 |
| 5.80 | −0.39 | −0.95 |
| 5.90 | −0.45 | −1.29 |
| 6.00 | −0.53 | −1.52 |
| 6.10 | −0.64 | −1.55 |
| 6.20 | −0.70 | −1.31 |
| 6.30 | −0.57 | −0.73 |
| 6.40 | −0.14 | 0.21 |
| 6.50 | 0.60 | 1.42 |
| 6.60 | 1.47 | 2.62 |
| 6.70 | 2.16 | 3.45 |
| 6.80 | 2.43 | 3.61 |
| 6.90 | 2.22 | 3.04 |
| 7.00 | 1.66 | 1.94 |
| 7.10 | 0.94 | 0.67 |
| 7.20 | 0.20 | −0.41 |
| 7.30 | −0.43 | −1.08 |
| 7.40 | −0.87 | −1.29 |
| 7.50 | −1.05 | −1.13 |
| 7.60 | −0.98 | −0.76 |
| 7.70 | −0.72 | −0.40 |
| 7.80 | −0.38 | −0.21 |
| 7.90 | −0.07 | −0.26 |
| 8.00 | 0.15 | −0.53 |

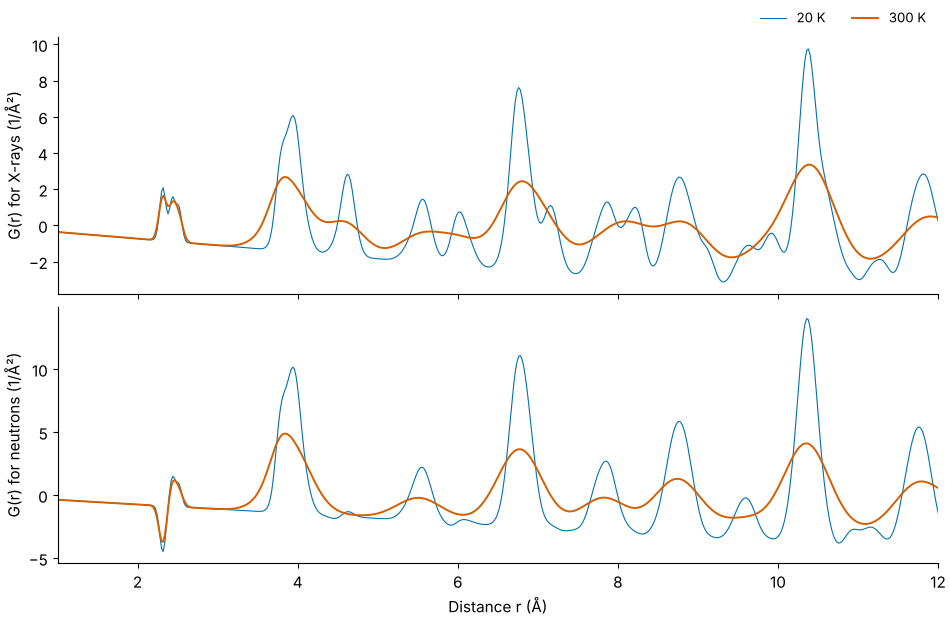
The reduced pair distribution function of ordering F2-3 at 20 and 300 K, weighted for X-rays and for neutrons. The peaks' widths come from harmonic vibration alone, with no instrument's blur.

#### Kinetic energies and isotopes

An atom's kinetic energy K is half of its share of every mode's energy, and its mean force constant is its mass times its mean square angular frequency. K exceeds the classical 3kT/2 by an amount that, when hot, goes as the force constant over the mass, so among one element's sites the stiffest draws the heavy isotopes most. Modes too soft to count elsewhere are given their classical energy here. For a nominal isotope one unit heavier than the element's mean mass m, whether or not it has one, ln β = (K/kT − 3/2)/(m + 1), to first order in the mass. For the first site below at 300 K that is (46.829/25.852 − 1.5)/(47.87 + 1) = 6.37×10⁻³. Between two phases at equilibrium the difference of their 1000 ln β is the vibrational part of the fractionation, per thousand. In the heaviest elements the nucleus's size matters more.

| Element | Atoms | Nearest neighbour (Å) | K at 20 K (meV) | K at 300 K | K at 600 K | Force constant (N/m) | 1000 ln β at 300 K | At 600 K |
| --- | --- | --- | --- | --- | --- | --- | --- | --- |
| Ti | 1 | 2.315 | 28.424 | 46.829 | 81.751 | 323 | 6.37 | 1.66 |
| Ti | 1 | 2.315 | 28.404 | 46.822 | 81.746 | 323 | 6.37 | 1.66 |
| Ti | 1 | 2.315 | 28.409 | 46.822 | 81.747 | 323 | 6.37 | 1.66 |
| Ti | 1 | 2.315 | 28.419 | 46.828 | 81.750 | 323 | 6.37 | 1.66 |
| Ti | 1 | 2.315 | 28.404 | 46.822 | 81.747 | 323 | 6.37 | 1.66 |
| Ti | 1 | 2.315 | 28.393 | 46.815 | 81.743 | 322 | 6.36 | 1.66 |
| Br | 1 | 2.316 | 9.126 | 40.083 | 78.227 | 86 | 0.62 | 0.16 |
| Br | 1 | 2.516 | 9.245 | 39.892 | 78.120 | 72 | 0.53 | 0.13 |
| Br | 1 | 2.315 | 9.182 | 40.096 | 78.233 | 87 | 0.63 | 0.16 |
| Br | 1 | 2.435 | 9.680 | 40.063 | 78.209 | 83 | 0.61 | 0.16 |
| Br | 1 | 2.315 | 9.163 | 40.091 | 78.230 | 86 | 0.63 | 0.16 |
| Br | 1 | 2.317 | 9.150 | 40.084 | 78.227 | 86 | 0.62 | 0.16 |
| Br | 1 | 2.317 | 9.150 | 40.084 | 78.227 | 86 | 0.62 | 0.16 |
| Br | 1 | 2.315 | 9.135 | 40.089 | 78.230 | 86 | 0.63 | 0.16 |
| Br | 1 | 2.317 | 9.209 | 40.090 | 78.230 | 86 | 0.63 | 0.16 |
| Br | 1 | 2.315 | 9.166 | 40.091 | 78.231 | 86 | 0.63 | 0.16 |
| Br | 1 | 2.316 | 9.193 | 40.093 | 78.232 | 86 | 0.63 | 0.16 |
| Br | 1 | 2.435 | 9.632 | 40.059 | 78.207 | 83 | 0.61 | 0.16 |
| Br | 1 | 2.518 | 9.269 | 39.889 | 78.119 | 72 | 0.53 | 0.13 |
| Br | 1 | 2.435 | 9.642 | 40.061 | 78.208 | 83 | 0.61 | 0.16 |
| Br | 1 | 2.316 | 9.162 | 40.087 | 78.228 | 86 | 0.63 | 0.16 |
| Br | 1 | 2.316 | 9.174 | 40.089 | 78.230 | 86 | 0.63 | 0.16 |
| Br | 1 | 2.315 | 9.135 | 40.089 | 78.230 | 86 | 0.63 | 0.16 |
| Br | 1 | 2.433 | 9.654 | 40.066 | 78.211 | 83 | 0.62 | 0.16 |
| Br | 1 | 2.516 | 9.256 | 39.892 | 78.120 | 72 | 0.53 | 0.13 |
| Br | 1 | 2.316 | 9.217 | 40.095 | 78.233 | 87 | 0.63 | 0.16 |
| Br | 1 | 2.315 | 9.158 | 40.090 | 78.230 | 86 | 0.63 | 0.16 |
| Br | 1 | 2.317 | 9.176 | 40.085 | 78.227 | 86 | 0.62 | 0.16 |
| Br | 1 | 2.317 | 9.153 | 40.083 | 78.227 | 86 | 0.62 | 0.16 |
| Br | 1 | 2.315 | 9.129 | 40.088 | 78.229 | 86 | 0.63 | 0.16 |
| Br | 1 | 2.434 | 9.637 | 40.060 | 78.208 | 83 | 0.61 | 0.16 |
| Br | 1 | 2.317 | 9.150 | 40.083 | 78.226 | 86 | 0.62 | 0.16 |
| Br | 1 | 2.317 | 9.173 | 40.084 | 78.227 | 86 | 0.62 | 0.16 |
| Br | 1 | 2.316 | 9.124 | 40.083 | 78.226 | 86 | 0.62 | 0.16 |
| Br | 1 | 2.435 | 9.674 | 40.062 | 78.209 | 83 | 0.61 | 0.16 |
| Br | 1 | 2.316 | 9.187 | 40.087 | 78.229 | 86 | 0.63 | 0.16 |
| Br | 1 | 2.435 | 9.644 | 40.060 | 78.208 | 83 | 0.61 | 0.16 |
| Br | 1 | 2.316 | 9.155 | 40.086 | 78.228 | 86 | 0.63 | 0.16 |
| Br | 1 | 2.315 | 9.147 | 40.087 | 78.228 | 86 | 0.63 | 0.16 |
| Br | 1 | 2.315 | 9.168 | 40.094 | 78.232 | 86 | 0.63 | 0.16 |
| Br | 1 | 2.433 | 9.631 | 40.066 | 78.211 | 83 | 0.62 | 0.16 |
| Br | 1 | 2.517 | 9.274 | 39.890 | 78.119 | 72 | 0.53 | 0.13 |
| Sn | 1 | 2.434 | 15.242 | 41.631 | 79.013 | 276 | 0.92 | 0.24 |
| Sn | 1 | 2.433 | 15.247 | 41.633 | 79.014 | 276 | 0.92 | 0.24 |
| Pb | 1 | 2.516 | 10.053 | 40.188 | 78.271 | 236 | 0.26 | 0.07 |

### Ordering F2-1

The phonons are the learned potential's, from a supercell of 1260 atoms and a mesh of 8×6×6 wave vectors. Distances are those of its static structure, with no thermal expansion.

#### Near contacts

Each row is a set of contacts that symmetry makes equal, in the first shell of its two elements. Two elements are listed if their shortest distance is within 1.25 times the larger of their nearest-neighbour distances. A shell ends at the widest gap in their distances that begins within 1.35 times the shortest. σ² is in Å². The last column is the share of the two atoms' separate motion at 300 K that their moving together removes.

| Pair | Length (Å) | In the primitive cell | σ² at 20 K | σ² at 100 K | σ² at 200 K | σ² at 300 K | σ² at 450 K | σ² at 600 K | Correlation |
| --- | --- | --- | --- | --- | --- | --- | --- | --- | --- |
| Ti–Br | 2.315 | 4 | 0.0015 | 0.0016 | 0.0019 | 0.0023 | 0.0031 | 0.0040 | 96% |
| Ti–Br | 2.315 | 4 | 0.0015 | 0.0016 | 0.0019 | 0.0023 | 0.0031 | 0.0040 | 96% |
| Ti–Br | 2.315 | 4 | 0.0015 | 0.0016 | 0.0019 | 0.0023 | 0.0031 | 0.0040 | 96% |
| Ti–Br | 2.316 | 4 | 0.0015 | 0.0016 | 0.0019 | 0.0023 | 0.0031 | 0.0040 | 96% |
| Ti–Br | 2.316 | 4 | 0.0015 | 0.0016 | 0.0019 | 0.0023 | 0.0032 | 0.0040 | 96% |
| Ti–Br | 2.316 | 4 | 0.0015 | 0.0016 | 0.0019 | 0.0023 | 0.0031 | 0.0040 | 96% |
| Sn–Br | 2.435 | 4 | 0.0013 | 0.0014 | 0.0018 | 0.0023 | 0.0032 | 0.0042 | 96% |
| Sn–Br | 2.435 | 4 | 0.0013 | 0.0014 | 0.0018 | 0.0023 | 0.0032 | 0.0042 | 96% |
| Pb–Br | 2.518 | 4 | 0.0013 | 0.0014 | 0.0019 | 0.0026 | 0.0037 | 0.0049 | 96% |

Where a shell is narrow, a measurement sees its thermal σ² and the static variance of its lengths added together. By kind, and split at any gap of over 0.2 Å, these are:

| Pair | Contacts in the primitive cell | Mean length (Å) | Static variance (Å²) | Thermal σ² at 20 K (Å²) | At 300 K | Range of lengths (Å) | Range of σ² at 300 K |
| --- | --- | --- | --- | --- | --- | --- | --- |
| Ti–Br | 24 | 2.315 | 0.0000 | 0.0015 | 0.0023 | 2.315 to 2.316 | 0.0023 to 0.0023 |
| Sn–Br | 8 | 2.435 | 0.0000 | 0.0013 | 0.0023 | 2.435 to 2.435 | 0.0023 to 0.0023 |
| Pb–Br | 4 | 2.518 | 0.0000 | 0.0013 | 0.0026 | 2.518 to 2.518 | 0.0026 to 0.0026 |

#### Pair distribution

Every pair within 13.5 Å adds a Gaussian of variance σ² at its distance. With ρᵢⱼ(r) the pairs of two elements per Å and per atom, each counted from both of its atoms, ρ the atoms per Å³ and w an element's weight, G(r) = Σ wᵢ·wⱼ·ρᵢⱼ(r)/(⟨w⟩²·r) − 4πr·ρ. Here ρ = 1/33.977. For X-rays w is taken as the atomic number, and for neutrons it is the natural element's scattering length in pymatgen's table. That length is negative for Ti, whose pairs with the other elements give negative peaks. At 300 K, in 1/Å²:

| r (Å) | X-rays | neutrons |
| --- | --- | --- |
| 1.20 | −0.44 | −0.44 |
| 1.30 | −0.48 | −0.48 |
| 1.40 | −0.52 | −0.52 |
| 1.50 | −0.55 | −0.55 |
| 1.60 | −0.59 | −0.59 |
| 1.70 | −0.63 | −0.63 |
| 1.80 | −0.67 | −0.67 |
| 1.90 | −0.70 | −0.70 |
| 2.00 | −0.74 | −0.74 |
| 2.10 | −0.78 | −0.78 |
| 2.20 | −0.67 | −0.99 |
| 2.30 | 1.47 | −3.66 |
| 2.40 | 1.07 | −0.08 |
| 2.50 | 0.97 | 0.86 |
| 2.60 | −0.62 | −0.65 |
| 2.70 | −1.00 | −1.00 |
| 2.80 | −1.04 | −1.03 |
| 2.90 | −1.07 | −1.07 |
| 3.00 | −1.10 | −1.10 |
| 3.10 | −1.12 | −1.11 |
| 3.20 | −1.11 | −1.07 |
| 3.30 | −1.03 | −0.92 |
| 3.40 | −0.82 | −0.58 |
| 3.50 | −0.35 | 0.16 |
| 3.60 | 0.54 | 1.56 |
| 3.70 | 1.77 | 3.48 |
| 3.80 | 2.59 | 4.77 |
| 3.90 | 2.56 | 4.71 |
| 4.00 | 2.00 | 3.80 |
| 4.10 | 1.29 | 2.54 |
| 4.20 | 0.63 | 1.19 |
| 4.30 | 0.24 | 0.03 |
| 4.40 | 0.16 | −0.78 |
| 4.50 | 0.22 | −1.23 |
| 4.60 | 0.20 | −1.45 |
| 4.70 | −0.04 | −1.53 |
| 4.80 | −0.46 | −1.56 |
| 4.90 | −0.89 | −1.54 |
| 5.00 | −1.18 | −1.44 |
| 5.10 | −1.26 | −1.23 |
| 5.20 | −1.14 | −0.92 |
| 5.30 | −0.91 | −0.58 |
| 5.40 | −0.64 | −0.29 |
| 5.50 | −0.43 | −0.16 |
| 5.60 | −0.34 | −0.25 |
| 5.70 | −0.34 | −0.54 |
| 5.80 | −0.39 | −0.93 |
| 5.90 | −0.45 | −1.29 |
| 6.00 | −0.54 | −1.52 |
| 6.10 | −0.64 | −1.54 |
| 6.20 | −0.69 | −1.29 |
| 6.30 | −0.56 | −0.70 |
| 6.40 | −0.13 | 0.24 |
| 6.50 | 0.60 | 1.41 |
| 6.60 | 1.45 | 2.56 |
| 6.70 | 2.12 | 3.34 |
| 6.80 | 2.39 | 3.49 |
| 6.90 | 2.18 | 2.93 |
| 7.00 | 1.63 | 1.86 |
| 7.10 | 0.92 | 0.61 |
| 7.20 | 0.19 | −0.45 |
| 7.30 | −0.44 | −1.10 |
| 7.40 | −0.87 | −1.29 |
| 7.50 | −1.05 | −1.11 |
| 7.60 | −0.97 | −0.74 |
| 7.70 | −0.71 | −0.38 |
| 7.80 | −0.36 | −0.19 |
| 7.90 | −0.05 | −0.24 |
| 8.00 | 0.16 | −0.51 |

#### Kinetic energies and isotopes

An atom's kinetic energy K is half of its share of every mode's energy, and its mean force constant is its mass times its mean square angular frequency. K exceeds the classical 3kT/2 by an amount that, when hot, goes as the force constant over the mass, so among one element's sites the stiffest draws the heavy isotopes most. Modes too soft to count elsewhere are given their classical energy here. For a nominal isotope one unit heavier than the element's mean mass m, whether or not it has one, ln β = (K/kT − 3/2)/(m + 1), to first order in the mass. For the first site below at 300 K that is (46.826/25.852 − 1.5)/(47.87 + 1) = 6.37×10⁻³. Between two phases at equilibrium the difference of their 1000 ln β is the vibrational part of the fractionation, per thousand. In the heaviest elements the nucleus's size matters more.

| Element | Atoms | Nearest neighbour (Å) | K at 20 K (meV) | K at 300 K | K at 600 K | Force constant (N/m) | 1000 ln β at 300 K | At 600 K |
| --- | --- | --- | --- | --- | --- | --- | --- | --- |
| Ti | 2 | 2.315 | 28.416 | 46.826 | 81.749 | 323 | 6.37 | 1.66 |
| Ti | 4 | 2.315 | 28.405 | 46.820 | 81.746 | 323 | 6.37 | 1.66 |
| Br | 4 | 2.518 | 9.255 | 39.888 | 78.118 | 71 | 0.53 | 0.13 |
| Br | 4 | 2.435 | 9.637 | 40.060 | 78.208 | 83 | 0.61 | 0.16 |
| Br | 4 | 2.316 | 9.158 | 40.086 | 78.228 | 86 | 0.63 | 0.16 |
| Br | 4 | 2.316 | 9.176 | 40.088 | 78.229 | 86 | 0.63 | 0.16 |
| Br | 4 | 2.315 | 9.165 | 40.091 | 78.231 | 86 | 0.63 | 0.16 |
| Br | 4 | 2.315 | 9.190 | 40.093 | 78.232 | 86 | 0.63 | 0.16 |
| Br | 4 | 2.435 | 9.639 | 40.059 | 78.207 | 83 | 0.61 | 0.16 |
| Br | 4 | 2.316 | 9.184 | 40.087 | 78.228 | 86 | 0.63 | 0.16 |
| Br | 4 | 2.315 | 9.168 | 40.092 | 78.231 | 86 | 0.63 | 0.16 |
| Sn | 2 | 2.435 | 15.239 | 41.630 | 79.012 | 276 | 0.92 | 0.24 |
| Pb | 1 | 2.518 | 10.043 | 40.185 | 78.270 | 236 | 0.26 | 0.07 |

### Ordering F2-6

The phonons are the learned potential's, from a supercell of 1170 atoms and a mesh of 8×6×6 wave vectors. Distances are those of its static structure, with no thermal expansion.

#### Near contacts

Each row is a set of contacts that symmetry makes equal, in the first shell of its two elements. Two elements are listed if their shortest distance is within 1.25 times the larger of their nearest-neighbour distances. A shell ends at the widest gap in their distances that begins within 1.35 times the shortest. σ² is in Å². The last column is the share of the two atoms' separate motion at 300 K that their moving together removes.

| Pair | Length (Å) | In the primitive cell | σ² at 20 K | σ² at 100 K | σ² at 200 K | σ² at 300 K | σ² at 450 K | σ² at 600 K | Correlation |
| --- | --- | --- | --- | --- | --- | --- | --- | --- | --- |
| Ti–Br | 2.315 | 4 | 0.0015 | 0.0016 | 0.0019 | 0.0023 | 0.0031 | 0.0040 | 96% |
| Ti–Br | 2.315 | 2 | 0.0015 | 0.0016 | 0.0019 | 0.0023 | 0.0031 | 0.0040 | 96% |
| Ti–Br | 2.316 | 4 | 0.0015 | 0.0016 | 0.0019 | 0.0023 | 0.0031 | 0.0040 | 96% |
| Ti–Br | 2.316 | 2 | 0.0015 | 0.0016 | 0.0019 | 0.0023 | 0.0031 | 0.0040 | 96% |
| Ti–Br | 2.317 | 4 | 0.0015 | 0.0016 | 0.0019 | 0.0023 | 0.0032 | 0.0040 | 96% |
| Ti–Br | 2.317 | 4 | 0.0015 | 0.0016 | 0.0019 | 0.0023 | 0.0032 | 0.0040 | 96% |
| Ti–Br | 2.317 | 4 | 0.0015 | 0.0016 | 0.0019 | 0.0023 | 0.0032 | 0.0040 | 96% |
| Sn–Br | 2.432 | 2 | 0.0013 | 0.0014 | 0.0017 | 0.0023 | 0.0032 | 0.0042 | 96% |
| Sn–Br | 2.432 | 2 | 0.0013 | 0.0014 | 0.0017 | 0.0023 | 0.0032 | 0.0042 | 96% |
| Sn–Br | 2.435 | 4 | 0.0013 | 0.0014 | 0.0018 | 0.0023 | 0.0032 | 0.0042 | 96% |
| Pb–Br | 2.515 | 2 | 0.0013 | 0.0014 | 0.0019 | 0.0026 | 0.0037 | 0.0048 | 95% |
| Pb–Br | 2.518 | 2 | 0.0013 | 0.0014 | 0.0019 | 0.0026 | 0.0037 | 0.0049 | 96% |

Where a shell is narrow, a measurement sees its thermal σ² and the static variance of its lengths added together. By kind, and split at any gap of over 0.2 Å, these are:

| Pair | Contacts in the primitive cell | Mean length (Å) | Static variance (Å²) | Thermal σ² at 20 K (Å²) | At 300 K | Range of lengths (Å) | Range of σ² at 300 K |
| --- | --- | --- | --- | --- | --- | --- | --- |
| Ti–Br | 24 | 2.316 | 0.0000 | 0.0015 | 0.0023 | 2.315 to 2.317 | 0.0023 to 0.0023 |
| Sn–Br | 8 | 2.433 | 0.0000 | 0.0013 | 0.0023 | 2.432 to 2.435 | 0.0023 to 0.0023 |
| Pb–Br | 4 | 2.516 | 0.0000 | 0.0013 | 0.0026 | 2.515 to 2.518 | 0.0026 to 0.0026 |

#### Pair distribution

Every pair within 13.5 Å adds a Gaussian of variance σ² at its distance. With ρᵢⱼ(r) the pairs of two elements per Å and per atom, each counted from both of its atoms, ρ the atoms per Å³ and w an element's weight, G(r) = Σ wᵢ·wⱼ·ρᵢⱼ(r)/(⟨w⟩²·r) − 4πr·ρ. Here ρ = 1/34.048. For X-rays w is taken as the atomic number, and for neutrons it is the natural element's scattering length in pymatgen's table. That length is negative for Ti, whose pairs with the other elements give negative peaks. At 300 K, in 1/Å²:

| r (Å) | X-rays | neutrons |
| --- | --- | --- |
| 1.20 | −0.44 | −0.44 |
| 1.30 | −0.48 | −0.48 |
| 1.40 | −0.52 | −0.52 |
| 1.50 | −0.55 | −0.55 |
| 1.60 | −0.59 | −0.59 |
| 1.70 | −0.63 | −0.63 |
| 1.80 | −0.66 | −0.66 |
| 1.90 | −0.70 | −0.70 |
| 2.00 | −0.74 | −0.74 |
| 2.10 | −0.77 | −0.78 |
| 2.20 | −0.67 | −0.99 |
| 2.30 | 1.47 | −3.65 |
| 2.40 | 1.10 | −0.06 |
| 2.50 | 0.97 | 0.85 |
| 2.60 | −0.63 | −0.66 |
| 2.70 | −0.99 | −0.99 |
| 2.80 | −1.03 | −1.03 |
| 2.90 | −1.07 | −1.07 |
| 3.00 | −1.10 | −1.10 |
| 3.10 | −1.12 | −1.10 |
| 3.20 | −1.11 | −1.06 |
| 3.30 | −1.02 | −0.92 |
| 3.40 | −0.81 | −0.57 |
| 3.50 | −0.35 | 0.16 |
| 3.60 | 0.54 | 1.56 |
| 3.70 | 1.75 | 3.44 |
| 3.80 | 2.57 | 4.72 |
| 3.90 | 2.54 | 4.68 |
| 4.00 | 1.99 | 3.79 |
| 4.10 | 1.29 | 2.57 |
| 4.20 | 0.66 | 1.27 |
| 4.30 | 0.29 | 0.16 |
| 4.40 | 0.20 | −0.66 |
| 4.50 | 0.24 | −1.19 |
| 4.60 | 0.18 | −1.49 |
| 4.70 | −0.08 | −1.63 |
| 4.80 | −0.48 | −1.65 |
| 4.90 | −0.89 | −1.59 |
| 5.00 | −1.17 | −1.45 |
| 5.10 | −1.25 | −1.23 |
| 5.20 | −1.15 | −0.95 |
| 5.30 | −0.93 | −0.64 |
| 5.40 | −0.68 | −0.40 |
| 5.50 | −0.48 | −0.32 |
| 5.60 | −0.38 | −0.41 |
| 5.70 | −0.36 | −0.66 |
| 5.80 | −0.39 | −0.98 |
| 5.90 | −0.44 | −1.28 |
| 6.00 | −0.52 | −1.49 |
| 6.10 | −0.64 | −1.54 |
| 6.20 | −0.71 | −1.33 |
| 6.30 | −0.59 | −0.77 |
| 6.40 | −0.16 | 0.19 |
| 6.50 | 0.60 | 1.45 |
| 6.60 | 1.50 | 2.73 |
| 6.70 | 2.22 | 3.62 |
| 6.80 | 2.49 | 3.80 |
| 6.90 | 2.26 | 3.20 |
| 7.00 | 1.69 | 2.06 |
| 7.10 | 0.96 | 0.76 |
| 7.20 | 0.23 | −0.34 |
| 7.30 | −0.41 | −1.04 |
| 7.40 | −0.86 | −1.28 |
| 7.50 | −1.05 | −1.15 |
| 7.60 | −0.99 | −0.79 |
| 7.70 | −0.74 | −0.43 |
| 7.80 | −0.41 | −0.24 |
| 7.90 | −0.10 | −0.29 |
| 8.00 | 0.12 | −0.53 |

#### Kinetic energies and isotopes

An atom's kinetic energy K is half of its share of every mode's energy, and its mean force constant is its mass times its mean square angular frequency. K exceeds the classical 3kT/2 by an amount that, when hot, goes as the force constant over the mass, so among one element's sites the stiffest draws the heavy isotopes most. Modes too soft to count elsewhere are given their classical energy here. For a nominal isotope one unit heavier than the element's mean mass m, whether or not it has one, ln β = (K/kT − 3/2)/(m + 1), to first order in the mass. For the first site below at 300 K that is (46.821/25.852 − 1.5)/(47.87 + 1) = 6.37×10⁻³. Between two phases at equilibrium the difference of their 1000 ln β is the vibrational part of the fractionation, per thousand. In the heaviest elements the nucleus's size matters more.

| Element | Atoms | Nearest neighbour (Å) | K at 20 K (meV) | K at 300 K | K at 600 K | Force constant (N/m) | 1000 ln β at 300 K | At 600 K |
| --- | --- | --- | --- | --- | --- | --- | --- | --- |
| Ti | 4 | 2.315 | 28.402 | 46.821 | 81.746 | 323 | 6.37 | 1.66 |
| Ti | 2 | 2.315 | 28.391 | 46.815 | 81.743 | 322 | 6.36 | 1.66 |
| Br | 4 | 2.316 | 9.119 | 40.083 | 78.227 | 86 | 0.62 | 0.16 |
| Br | 2 | 2.515 | 9.228 | 39.894 | 78.121 | 72 | 0.53 | 0.14 |
| Br | 2 | 2.432 | 9.629 | 40.069 | 78.213 | 84 | 0.62 | 0.16 |
| Br | 4 | 2.435 | 9.687 | 40.064 | 78.210 | 83 | 0.61 | 0.16 |
| Br | 2 | 2.315 | 9.122 | 40.086 | 78.228 | 86 | 0.63 | 0.16 |
| Br | 4 | 2.317 | 9.153 | 40.084 | 78.227 | 86 | 0.62 | 0.16 |
| Br | 4 | 2.317 | 9.154 | 40.083 | 78.227 | 86 | 0.62 | 0.16 |
| Br | 4 | 2.317 | 9.178 | 40.085 | 78.227 | 86 | 0.62 | 0.16 |
| Br | 2 | 2.518 | 9.282 | 39.891 | 78.119 | 72 | 0.53 | 0.13 |
| Br | 2 | 2.316 | 9.140 | 40.087 | 78.228 | 86 | 0.63 | 0.16 |
| Br | 4 | 2.315 | 9.116 | 40.086 | 78.228 | 86 | 0.63 | 0.16 |
| Br | 2 | 2.432 | 9.616 | 40.067 | 78.212 | 84 | 0.62 | 0.16 |
| Sn | 2 | 2.432 | 15.258 | 41.637 | 79.016 | 277 | 0.92 | 0.24 |
| Pb | 1 | 2.515 | 10.062 | 40.191 | 78.273 | 237 | 0.26 | 0.07 |

### Limits

As a test, six supercells were drawn from the harmonic phonons' own distribution of displacements, with zero-point motion. This is the rms force that the harmonic constants miss in them, as a share of the whole, at the first of 100, 300 and 600 K where it passes 40%. The test's supercell is smaller than the phonons', and has harmonic constants of its own. A large share need not shift an element's mean frequency much.

| T (K) | All atoms of ordering F2-3 | Ti | Br | Sn | Pb |
| --- | --- | --- | --- | --- | --- |
| 300 | 38% | 31% | 43% | 29% | 26% |
| 600 | 50% | 39% | 55% | 44% | 47% |

| T (K) | All atoms of ordering F2-1 | Ti | Br | Sn | Pb |
| --- | --- | --- | --- | --- | --- |
| 300 | 38% | 29% | 43% | 33% | 29% |
| 600 | 52% | 43% | 57% | 37% | 51% |

| T (K) | All atoms of ordering F2-6 | Ti | Br | Sn | Pb |
| --- | --- | --- | --- | --- | --- |
| 300 | 38% | 30% | 42% | 33% | 35% |
| 600 | 52% | 40% | 59% | 37% | 34% |

The motion is harmonic, so the peaks are symmetric. These values have no error bar of their own. With the force constants interpolated between the supercell's own wave vectors, ordering F2-3 has imaginary modes down to 0.11i THz, which are left out of any sum that meets them. At q = (2/13, 1/13, 1/13) in the conventional cell's reciprocal axes, interpolation gives 0.11i THz, and a supercell that holds that wave vector gives 0.18 THz. So that mode is an artefact of the interpolation. With the force constants interpolated between the supercell's own wave vectors, ordering F2-1 has imaginary modes down to 0.10i THz, which are left out of any sum that meets them. At q = (−1/9, 0, −1/9) in the conventional cell's reciprocal axes, interpolation gives 0.10i THz, and a supercell that holds that wave vector gives 0.13 THz. So that mode is an artefact of the interpolation. With the force constants interpolated between the supercell's own wave vectors, ordering F2-6 has imaginary modes down to 0.13i THz, which are left out of any sum that meets them. At q = (1/9, 1/9, 0) in the conventional cell's reciprocal axes, interpolation gives 0.13i THz, and a supercell that holds that wave vector gives 0.13 THz. So that mode is an artefact of the interpolation. In ordering F2-3 50% of the rms force at 600 K isn't harmonic, so its values at that temperature and above are rough. For Br in ordering F2-3 43% of the rms force isn't harmonic at 300 K, so that element's motion is rough from there. In ordering F2-1 52% of the rms force at 600 K isn't harmonic, so its values at that temperature and above are rough. For Br in ordering F2-1 43% of the rms force isn't harmonic at 300 K, so that element's motion is rough from there. In ordering F2-6 52% of the rms force at 600 K isn't harmonic, so its values at that temperature and above are rough. For Br in ordering F2-6 42% of the rms force isn't harmonic at 300 K, so that element's motion is rough from there. No separate long-range electric term is added to the phonons, so the splitting of longitudinal from transverse optical modes is missing at Γ and rough near it.

## Optical properties of Ti6Sn2PbBr36 in polymorph F2

Values are weighted means over 2 orderings of this polymorph, ordering F2-3 (P1) (46%) and ordering F2-4 (P1) (40%), which together stand for 86% of its weight at 300 K. Each one's share includes the orderings that it stands for, which have no DFT of their own.

### Ordering F2-3 (P1)

#### Set-up

The cell has 45 atoms, and these vectors in Å, which fix the axes x, y and z and all fractional coordinates: a₁ = (10.9574, -0.0005, 0.0024); a₂ = (5.4777, 11.9252, -0.0060); a₃ = (5.4771, -0.0101, 11.9423). The ground state is that of r²SCAN+rVV10 in VASP, at 600 eV on a 2×2×2 mesh, with 368 valence electrons.

```
       N       E                     dE             d eps       ncg     rms          rms(c)
DAV:   1    -0.716005708140E+03   -0.71601E+03   -0.76245E+00  6832   0.262E+01    0.800E+00
DAV:   2    -0.715275265141E+03    0.73044E+00   -0.42384E+00  6784   0.254E+01    0.816E+00
DAV:   3    -0.713965200969E+03    0.13101E+01   -0.98682E-01  7092   0.174E+01    0.126E+00
DAV:   4    -0.714011001082E+03   -0.45800E-01   -0.25123E-01  7208   0.253E+00    0.671E-01
DAV:   5    -0.714010343553E+03    0.65753E-03   -0.49358E-02  7172   0.163E+00    0.376E-01
DAV:   6    -0.714009657056E+03    0.68650E-03   -0.95805E-03  7160   0.681E-01    0.186E-01
DAV:   7    -0.714009493767E+03    0.16329E-03   -0.29968E-03  6824   0.468E-01    0.139E-01
DAV:   8    -0.714009099420E+03    0.39435E-03   -0.75033E-04  6960   0.337E-01    0.282E-02
DAV:   9    -0.714009081761E+03    0.17659E-04   -0.34038E-04  6424   0.649E-02    0.193E-02
DAV:  10    -0.714009077548E+03    0.42131E-05   -0.96919E-06  2880   0.353E-02
   1 F= -.71400908E+03 E0= -.71400908E+03  d E =-.123471E-10
```

Its density was then held while many empty bands were found on other meshes. ε₂ is the sum of the squared dipoles of all the vertical transitions at each energy, integrated by tetrahedra, and ε₁ follows from it by the Kramers–Kronig relation. This treats electrons and holes as independent, so it has no excitons, no local fields and no transitions that need a phonon. These are the optical run's main settings.

```
ENCUT = 600
NBANDS = 610
ISMEAR = -5
SIGMA = 0.03
METAGGA = R2SCAN
LUSE_VDW = True
BPARAM = 11.95
CPARAM = 0.0093
ICHARG = 11
LOPTICS = True
OMEGAMAX = 120
NEDOS = 12001
CSHIFT = 1e-06
```

#### Convergence

On the 2×2×2 mesh VASP's real part begins with the static tensor:

```
  frequency dependent      REAL DIELECTRIC FUNCTION (independent particle, no local field effects) density-density
     E(ev)        X           Y           Z          XY          YZ          ZX
    0.000000    4.362517    4.247773    4.256972    0.002305   -0.001724   -0.005176
```

On the 3×2×2 mesh VASP's real part begins with the static tensor:

```
  frequency dependent      REAL DIELECTRIC FUNCTION (independent particle, no local field effects) density-density
     E(ev)        X           Y           Z          XY          YZ          ZX
    0.000000    4.426476    4.306888    4.307642    0.002203   -0.002091   -0.004394
```

| Mesh | Distinct points | Bands | Complete to (eV) | Least direct gap (eV) | ε₁(0) along x | Along y | Along z | Mean |
| --- | --- | --- | --- | --- | --- | --- | --- | --- |
| 2×2×2 | 8 | 624 | 25.55 | 1.927 | 4.362 | 4.248 | 4.257 | 4.289 |
| 3×2×2 | 8 | 624 | 25.62 | 1.927 | 4.426 | 4.307 | 4.308 | 4.347 |

A run is complete up to its top band's lowest level, measured from the valence top. VASP rounds the number of bands up to suit its processors, so two meshes can have unlike numbers. The finer mesh is the one used from here on. As a check, the static limit was also summed directly from the dipoles at the mesh's points, as ε = 1 + (8π e²/V) Σ w r²/ΔE, where r² is the squared dipole as a mean over x, y and z, with e² = 14.400 eV Å, V = 1560.36 Å³ and w each point's weight with its spins. That gives 4.284, against 4.347 from VASP. Up to 23 eV, where both runs are complete, this sum is 4.249 on the coarser mesh and 4.249 on the finer. The table shows how this sum and the oscillator strengths build up with the transitions' energy.

| Up to (eV) | ε₁(0) so far | Electrons' worth of strength |
| --- | --- | --- |
| 2 | 1.003 | 0.01 |
| 3 | 1.125 | 0.79 |
| 4 | 1.852 | 10.91 |
| 5 | 2.288 | 20.57 |
| 6 | 2.550 | 29.71 |
| 7 | 2.874 | 44.60 |
| 8 | 2.973 | 50.94 |
| 9 | 3.133 | 64.30 |
| 10 | 3.356 | 86.99 |
| 12 | 3.740 | 139.11 |
| 14 | 3.995 | 187.04 |
| 16 | 4.105 | 214.79 |
| 18 | 4.172 | 236.60 |
| 20 | 4.216 | 254.13 |
| 22 | 4.241 | 266.50 |
| 24 | 4.255 | 275.07 |
| 26 | 4.263 | 280.57 |
| 28 | 4.266 | 283.16 |
| 30 | 4.266 | 283.65 |
| all | 4.284 | 312.24 |

A complete set of bands would give about the cell's 368 electrons, so 56 are missing, all in transitions above 25.62 eV. One electron's strength at the energy ΔE adds (4π e² ħ²/mV)/ΔE² = 0.88 eV²/ΔE² to the static permittivity. So the permittivity here is too low, by at most 56 × 0.88/25.62² = 0.08, and by less as far as those transitions lie higher.

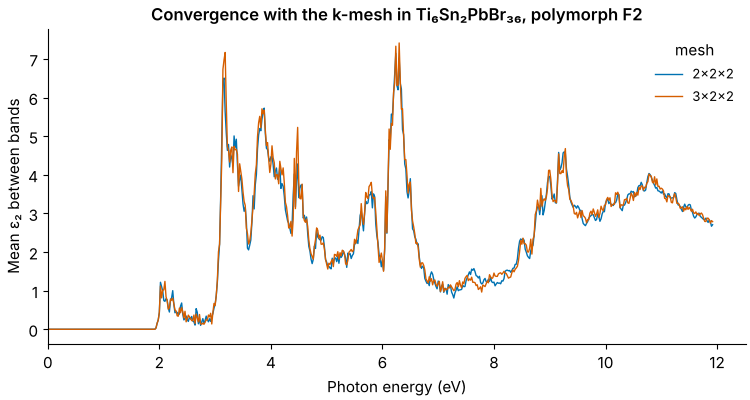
Ordering F2-3 (P1). The mean ε₂ of transitions between bands on each k-mesh, as calculated, with no shift and no further smoothing.

#### The gap

The band edges were sought on the finer mesh and in a further run at the held density, at Γ and at the band edges' own points. These are VASP's levels in eV round the gap, where the edges and the least direct gap lie.

```
 k-point     1 :       0.0000    0.5000    0.0000
  band No.  band energies     occupation
    183      -1.2244      2.00000
    184      -1.2158      2.00000
    185       0.7108      0.00000
    186       1.6828      0.00000
 k-point     2 :       0.0000    0.5000    0.5000
  band No.  band energies     occupation
    183      -1.3097      2.00000
    184      -1.3054      2.00000
    185       0.7087      0.00000
    186       1.6327      0.00000
```

So r²SCAN+rVV10 has the valence top at (0, 0.5, 0) and the conduction bottom at (0, 0.5, 0.5), and its gap is 0.7087 − (-1.2158) = 1.925 eV. The least direct gap is 1.927 eV, at (0, 0.5, 0).

A semilocal functional tends to make gaps too narrow, so the levels were calculated again in the hybrid HSE06. A gap needs fewer k-points than a spectrum does. It was run at 500 eV on a 2×2×2 mesh, with the band edges' own points added at no weight where the mesh lacks them. r²SCAN was run first with the same settings and no rVV10, to give the starting orbitals and a gap to compare with.

```
 k-point     3 :       0.0000    0.5000    0.0000
  band No.  band energies     occupation
    183      -1.2219      2.00000
    184      -1.2136      2.00000
    185       0.7181      0.00000
    186       1.6913      0.00000
 k-point     7 :       0.0000    0.5000    0.5000
  band No.  band energies     occupation
    183      -1.3062      2.00000
    184      -1.3017      2.00000
    185       0.7158      0.00000
    186       1.6428      0.00000
```

Its gap is 0.7158 − (-1.2136) = 1.929 eV, and its least direct gap among these few points 1.932 eV. The hybrid then took these settings and cycles.

```
ENCUT = 500
NBANDS = 224
GGA = PE
LHFCALC = True
HFSCREEN = 0.20787
PRECFOCK = Fast
```

```
       N       E                     dE             d eps       ncg     rms          rms(c)
DAV:   1    -0.215092920729E+03   -0.21509E+03   -0.83428E+00  6064   0.236E+01    0.335E+00
DAV:   2    -0.214853565030E+03    0.23936E+00   -0.90985E-01  6864   0.635E+00    0.157E+00
DAV:   3    -0.214874700724E+03   -0.21136E-01   -0.24121E-01  6512   0.327E+00    0.118E+00
DAV:   4    -0.214859367341E+03    0.15333E-01   -0.47253E-02  6656   0.147E+00    0.787E-01
DAV:   5    -0.214852442212E+03    0.69251E-02   -0.19851E-02  5648   0.931E-01    0.498E-01
DAV:   6    -0.214853237609E+03   -0.79540E-03   -0.12034E-02  5088   0.431E-01    0.375E-01
DAV:   7    -0.214852243029E+03    0.99458E-03   -0.98257E-04  3072   0.448E-01    0.266E-01
DAV:   8    -0.214852272800E+03   -0.29771E-04   -0.89363E-04  2208   0.258E-01
   1 F= -.21485227E+03 E0= -.21485227E+03  d E =-.839863E-19
```

These are its levels at every point that was run.

```
 k-point     1 :       0.0000    0.0000    0.0000
  band No.  band energies     occupation
    183      -1.7193      2.00000
    184      -1.6714      2.00000
    185       1.0534      0.00000
    186       2.1311      0.00000
 k-point     2 :       0.5000    0.0000    0.0000
  band No.  band energies     occupation
    183      -1.7126      2.00000
    184      -1.6981      2.00000
    185       1.0584      0.00000
    186       2.1574      0.00000
 k-point     3 :       0.0000    0.5000    0.0000
  band No.  band energies     occupation
    183      -1.6524      2.00000
    184      -1.6386      2.00000
    185       1.0443      0.00000
    186       2.1307      0.00000
 k-point     4 :       0.5000    0.5000    0.0000
  band No.  band energies     occupation
    183      -1.7112      2.00000
    184      -1.6979      2.00000
    185       1.0580      0.00000
    186       2.1529      0.00000
 k-point     5 :       0.0000    0.0000    0.5000
  band No.  band energies     occupation
    183      -1.6535      2.00000
    184      -1.6419      2.00000
    185       1.0556      0.00000
    186       2.1299      0.00000
 k-point     6 :       0.5000    0.0000    0.5000
  band No.  band energies     occupation
    183      -1.7218      2.00000
    184      -1.6891      2.00000
    185       1.0481      0.00000
    186       2.1478      0.00000
 k-point     7 :       0.0000    0.5000    0.5000
  band No.  band energies     occupation
    183      -1.7386      2.00000
    184      -1.7313      2.00000
    185       1.0427      0.00000
    186       2.0731      0.00000
 k-point     8 :       0.5000    0.5000    0.5000
  band No.  band energies     occupation
    183      -1.7128      2.00000
    184      -1.6945      2.00000
    185       1.0477      0.00000
    186       2.1515      0.00000
```

The valence top lies at (0, 0.5, 0) and the conduction bottom at (0, 0.5, 0.5), so the gap is 1.0427 − (-1.6386) = 2.681 eV. Among these points the least direct gap is 2.683 eV, at (0, 0.5, 0). At the same settings the hybrid thus changes the gap by +0.752 eV. Those settings, with no rVV10, a lower cutoff and fewer points, take the gap from r²SCAN+rVV10's 1.925 to 1.929 eV, which no error bar here covers. Against the gap of the spectrum's own bands, HSE06's lies 2.6813 − 1.9245 = 0.7568 eV higher. Moving all their empty levels up by that puts their least direct gap at 1.927 + 0.757 = 2.68 eV.

For an error bar both were run again on a 2×1×1 mesh. First r²SCAN, then HSE06:

```
 k-point     3 :       0.0000    0.5000    0.0000
  band No.  band energies     occupation
    183      -1.2220      2.00000
    184      -1.2138      2.00000
    185       0.7205      0.00000
    186       1.6929      0.00000
 k-point     4 :       0.0000    0.5000    0.5000
  band No.  band energies     occupation
    183      -1.3059      2.00000
    184      -1.3016      2.00000
    185       0.7182      0.00000
    186       1.6442      0.00000
```

```
 k-point     3 :       0.0000    0.5000    0.0000
  band No.  band energies     occupation
    183      -1.6523      2.00000
    184      -1.6393      2.00000
    185       1.0458      0.00000
    186       2.1315      0.00000
 k-point     4 :       0.0000    0.5000    0.5000
  band No.  band energies     occupation
    183      -1.7381      2.00000
    184      -1.7311      2.00000
    185       1.0431      0.00000
    186       2.0734      0.00000
```

Here the gaps are 0.7182 − (-1.2138) = 1.932 eV and 1.0431 − (-1.6393) = 2.682 eV, so the hybrid's change is +0.750 eV. HSE06's gaps on the two meshes differ by |2.6813 − 2.6824| = 0.0011 eV.

Heavy atoms' orbitals make up part of the band edges, so r²SCAN was also run with spinors and spin–orbit coupling, self-consistently on a 2×1×1 mesh with the band edges' own points added. Without the coupling it gave edges that are already printed above. These are the edges with it, where each level holds one electron.

```
 k-point     3 :       0.0000    0.5000    0.0000
  band No.  band energies     occupation
    365      -1.1939      1.00000
    366      -1.1939      1.00000
    367      -1.1102      1.00000
    368      -1.1102      1.00000
    369       0.7584      0.00000
    370       0.7584      0.00000
    371       1.6995      0.00000
    372       1.6995      0.00000
 k-point     4 :       0.0000    0.5000    0.5000
  band No.  band energies     occupation
    365      -1.2084      1.00000
    366      -1.2084      1.00000
    367      -1.1774      1.00000
    368      -1.1774      1.00000
    369       0.7562      0.00000
    370       0.7562      0.00000
    371       1.6509      0.00000
    372       1.6510      0.00000
```

The gap goes from 0.7182 − (-1.2138) = 1.932 eV to 0.7562 − (-1.1102) = 1.866 eV, a change of -0.066 eV. Added to HSE06's gap, that gives 2.62 eV. The spectrum below leaves the coupling out.

#### Which transitions are allowed

A transition's oscillator strength along an axis is f = ΔE |r|² / (ħ²/2m), with r the dipole between its two states, read from VASP's file WAVEDER. It is added up over degenerate levels, for one spin. ħ²/2m is 3.810 eV Å². Here and below, physical constants are CODATA's. V1 is the highest filled band and C1 the lowest empty one. Here a transition counts as allowed if f reaches 0.05 along some axis, as forbidden if it stays under 0.001, and as weak in between. These are the lowest at the points of the further run, among those from at most the 11 highest filled bands to at most the 7 lowest empty ones, with r²SCAN+rVV10's own energies.

At (0, 0.5, 0):

| ΔE (eV) | From | To | r² along x, y, z (Å²) | f along x | f along y | f along z | Kind |
| --- | --- | --- | --- | --- | --- | --- | --- |
| 1.927 | V1 (Br p 100%) | C1 (Br p 63% and Pb s 31%) | 0.0000, 0.0000, 0.0494 | 0.0000 | 0.0000 | 0.0250 | weak |
| 1.935 | V2 (Br p 100%) | C1 (Br p 63% and Pb s 31%) | 0.0001, 0.0004, 0.0000 | 0.0000 | 0.0002 | 0.0000 | forbidden |
| 1.989 | V3 (Br p 98%) | C1 (Br p 63% and Pb s 31%) | 0.0056, 0.0009, 0.1176 | 0.0029 | 0.0005 | 0.0614 | allowed |
| 2.005 | V4 (Br p 99%) | C1 (Br p 63% and Pb s 31%) | 0.0123, 0.0012, 0.0033 | 0.0065 | 0.0006 | 0.0017 | weak |
| 2.012 | V5 (Br p 99%) | C1 (Br p 63% and Pb s 31%) | 0.0454, 0.0015, 0.0040 | 0.0239 | 0.0008 | 0.0021 | weak |
| 2.025 | V6 (Br p 99%) | C1 (Br p 63% and Pb s 31%) | 0.0264, 0.0014, 0.0087 | 0.0140 | 0.0008 | 0.0046 | weak |
| 2.060 | V7 (Br p 97%) | C1 (Br p 63% and Pb s 31%) | 0.0108, 0.0032, 0.0989 | 0.0058 | 0.0017 | 0.0534 | allowed |
| 2.128 | V8 (Br p 98%) | C1 (Br p 63% and Pb s 31%) | 0.0025, 0.0278, 0.0059 | 0.0014 | 0.0155 | 0.0033 | weak |
| 2.134 | V9 (Br p 98%) | C1 (Br p 63% and Pb s 31%) | 0.0240, 0.0404, 0.0228 | 0.0134 | 0.0226 | 0.0128 | weak |
| 2.153 | V10 (Br p 97%) | C1 (Br p 63% and Pb s 31%) | 0.2085, 0.0001, 0.0004 | 0.1178 | 0.0001 | 0.0002 | allowed |
| 2.184 | V11 (Br p 98%) | C1 (Br p 63% and Pb s 31%) | 0.0022, 0.1061, 0.0038 | 0.0013 | 0.0608 | 0.0022 | allowed |
| 2.899 | V1 (Br p 100%) | C2 (Ti d 79% and Br p 15%) | 0.0000, 0.0000, 0.0001 | 0.0000 | 0.0000 | 0.0001 | forbidden |

At (0, 0.5, 0.5):

| ΔE (eV) | From | To | r² along x, y, z (Å²) | f along x | f along y | f along z | Kind |
| --- | --- | --- | --- | --- | --- | --- | --- |
| 2.014 | V1 (Br p 99%) | C1 (Br p 63% and Pb s 31%) | 0.0043, 0.0085, 0.0322 | 0.0023 | 0.0045 | 0.0170 | weak |
| 2.018 | V2 (Br p 99%) | C1 (Br p 63% and Pb s 31%) | 0.0929, 0.0009, 0.0001 | 0.0492 | 0.0005 | 0.0001 | weak |
| 2.029 | V3 (Br p 99%) | C1 (Br p 63% and Pb s 31%) | 0.0217, 0.0052, 0.0036 | 0.0116 | 0.0028 | 0.0019 | weak |
| 2.033 | V4 (Br p 99%) | C1 (Br p 63% and Pb s 31%) | 0.0008, 0.0206, 0.0000 | 0.0004 | 0.0110 | 0.0000 | weak |
| 2.047 | V5 (Br p 99%) | C1 (Br p 63% and Pb s 31%) | 0.0065, 0.0000, 0.0100 | 0.0035 | 0.0000 | 0.0054 | weak |
| 2.051 | V6 (Br p 99%) | C1 (Br p 63% and Pb s 31%) | 0.0006, 0.0222, 0.0089 | 0.0003 | 0.0120 | 0.0048 | weak |
| 2.058 | V7 (Br p 99%) | C1 (Br p 63% and Pb s 31%) | 0.0022, 0.0031, 0.0024 | 0.0012 | 0.0017 | 0.0013 | weak |
| 2.065 | V8 (Br p 99%) | C1 (Br p 63% and Pb s 31%) | 0.0012, 0.0548, 0.0001 | 0.0007 | 0.0297 | 0.0000 | weak |
| 2.088 | V9 (Br p 98%) | C1 (Br p 63% and Pb s 31%) | 0.0092, 0.0286, 0.0001 | 0.0050 | 0.0157 | 0.0000 | weak |
| 2.102 | V10 (Br p 99%) | C1 (Br p 63% and Pb s 31%) | 0.0009, 0.0027, 0.0001 | 0.0005 | 0.0015 | 0.0000 | weak |
| 2.113 | V11 (Br p 99%) | C1 (Br p 63% and Pb s 31%) | 0.0000, 0.0104, 0.0011 | 0.0000 | 0.0058 | 0.0006 | weak |
| 2.938 | V1 (Br p 99%) | C2 (Ti d 78% and Br p 15%) | 0.0015, 0.0020, 0.0001 | 0.0012 | 0.0015 | 0.0001 | weak |

At Γ:

| ΔE (eV) | From | To | r² along x, y, z (Å²) | f along x | f along y | f along z | Kind |
| --- | --- | --- | --- | --- | --- | --- | --- |
| 1.963 | V1 (Br p 98%) | C1 (Br p 64% and Pb s 31%) | 0.0007, 0.0009, 0.0477 | 0.0003 | 0.0005 | 0.0246 | weak |
| 2.018 | V2 (Br p 98%) | C1 (Br p 64% and Pb s 31%) | 0.0165, 0.0001, 0.0658 | 0.0088 | 0.0001 | 0.0349 | weak |
| 2.022 | V3 (Br p 99%) | C1 (Br p 64% and Pb s 31%) | 0.0006, 0.0002, 0.0000 | 0.0003 | 0.0001 | 0.0000 | forbidden |
| 2.030 | V4+5 (Br p 99%) | C1 (Br p 64% and Pb s 31%) | 0.0805, 0.0003, 0.0173 | 0.0429 | 0.0002 | 0.0092 | weak |
| 2.035 | V6 (Br p 99%) | C1 (Br p 64% and Pb s 31%) | 0.0048, 0.0001, 0.0004 | 0.0025 | 0.0001 | 0.0002 | weak |
| 2.059 | V7 (Br p 99%) | C1 (Br p 64% and Pb s 31%) | 0.0147, 0.0000, 0.0420 | 0.0080 | 0.0000 | 0.0227 | weak |
| 2.074 | V8 (Br p 99%) | C1 (Br p 64% and Pb s 31%) | 0.0075, 0.0042, 0.0201 | 0.0041 | 0.0023 | 0.0109 | weak |
| 2.077 | V9 (Br p 99%) | C1 (Br p 64% and Pb s 31%) | 0.0182, 0.0002, 0.0807 | 0.0099 | 0.0001 | 0.0440 | weak |
| 2.110 | V10 (Br p 98%) | C1 (Br p 64% and Pb s 31%) | 0.0012, 0.1160, 0.0196 | 0.0006 | 0.0642 | 0.0109 | allowed |
| 2.136 | V11 (Br p 98%) | C1 (Br p 64% and Pb s 31%) | 0.0000, 0.0030, 0.0013 | 0.0000 | 0.0017 | 0.0007 | weak |
| 2.914 | V1 (Br p 98%) | C2 (Ti d 86% and Br p 12%) | 0.0000, 0.0000, 0.0021 | 0.0000 | 0.0000 | 0.0016 | weak |
| 2.934 | V1 (Br p 98%) | C3 (Ti d 86% and Br p 12%) | 0.0000, 0.0012, 0.0002 | 0.0000 | 0.0009 | 0.0002 | forbidden |

The lowest transition, at (0, 0.5, 0), goes from Br p 100% to Br p 63% and Pb s 31%. It is weak, with f = 0.025 along z. The lowest allowed one at the points listed lies 0.062 eV higher, at (0, 0.5, 0).

#### The spectrum

These are rows of VASP's imaginary part, every 0.1 eV and then every 0.5, on the 3×2×2 mesh, from just under the gap, before any shift.

```
  frequency dependent IMAGINARY DIELECTRIC FUNCTION (independent particle, no local field effects) density-density
     E(ev)      X         Y         Z        XY        YZ        ZX
    1.700000    0.000000    0.000000    0.000000    0.000000    0.000000    0.000000
    1.800000    0.000000    0.000000    0.000000    0.000000    0.000000    0.000000
    1.900000    0.000000    0.000000    0.000000    0.000000    0.000000    0.000000
    2.000000    0.316491    0.101099    0.614142   -0.008053    0.076234   -0.073757
    2.100000    1.324236    2.672083    0.906136    0.616962   -0.573808   -0.333892
    2.200000    0.481218    1.199492    0.542190    0.293518    0.243110    0.123215
    2.300000    0.569684    0.328801    0.550338   -0.072180   -0.057150    0.021487
    2.400000    0.742290    0.345623    0.178896    0.074938    0.026015   -0.224936
    2.500000    0.412975    0.059376    0.206081   -0.021302   -0.000432   -0.109223
    2.600000    0.370805    0.115967    0.158098    0.024562   -0.012782   -0.088661
    2.700000    0.013012    0.004655    0.022557    0.000780   -0.000554    0.005958
    2.800000    0.079652    0.136964    0.092883    0.044857   -0.035694   -0.014592
    2.900000    0.333815    0.411965    0.492395    0.158100    0.224924    0.248633
    3.000000    0.437610    0.604827    0.547658    0.101089    0.131170    0.061030
    3.100000    4.137733    3.654253    2.968300   -0.339375    0.261309    0.192625
    3.200000    7.908519    5.474435    4.946395   -0.037413   -0.336804    0.102450
    3.300000    5.137002    4.968427    4.516931    0.373641    0.575055   -0.045153
    3.400000    3.891268    5.408563    5.971633    0.066431   -0.461288   -0.030036
    3.500000    1.829973    3.795993    3.287749    0.185881    0.381778    0.115043
    3.600000    1.838882    2.419776    2.073327    0.402802    0.010488    0.245058
    3.700000    2.894893    3.099549    3.951844    0.048176   -0.022683    0.264959
    3.800000    4.473232    5.793344    5.750468    0.144262   -0.099790   -0.196744
    3.900000    5.982158    4.590042    3.786021    0.340567    0.029573   -0.094827
    4.000000    3.877295    4.228034    4.646412   -0.133637    0.043210   -0.312686
    4.100000    3.821272    4.712708    3.523129    0.237350    0.155927    0.045595
    4.200000    3.683938    3.302973    3.910412   -0.219914    0.179404    0.171001
    4.300000    3.637683    2.768269    2.616261   -0.131300    0.023287   -0.114965
    4.400000    3.849085    1.916434    2.712188    0.121865   -0.187222   -0.031395
    4.500000    4.099441    2.982681    3.479607    0.123526   -0.061385   -0.285308
    4.600000    3.036981    2.775570    2.543581    0.136277   -0.276718   -0.042909
    4.700000    2.363891    2.115327    2.001397    0.133851    0.054622   -0.168900
    4.800000    2.128934    2.692011    2.294870    0.017273   -0.088935    0.024305
    4.900000    2.283649    1.888741    2.182707   -0.160760   -0.125113    0.084946
    5.000000    1.903367    1.521561    1.535146    0.142535   -0.020445   -0.115043
    5.100000    2.010064    1.637591    2.298078    0.062682   -0.019837   -0.076751
    5.200000    1.999930    1.795352    2.283550   -0.063907    0.017792   -0.040234
    5.300000    2.362541    2.201441    1.904618    0.197513    0.122593    0.119666
    5.400000    1.941479    1.941062    1.974429   -0.176458   -0.217362    0.077340
    5.500000    1.580726    3.149393    3.050976    0.143954   -0.065616    0.273709
    5.600000    1.524326    2.652989    3.280625   -0.012273    0.113016    0.058699
    5.700000    3.147565    4.127674    3.800393   -0.012816    0.550915   -0.090834
    5.800000    4.414867    4.325792    4.049486    0.238861    0.423095   -0.152301
    5.900000    2.580150    3.107770    2.439591   -0.023347   -0.169923    0.082078
    6.000000    1.342302    2.196907    2.279293    0.269848    0.137893   -0.141088
    6.100000    3.171979    3.663611    3.485881   -0.484996   -1.139078    0.169187
    6.200000    5.626081    5.775806    6.383897    0.018729   -0.223119    0.196264
    6.300000   11.358259    4.783031    5.221565   -0.533817    0.419342    0.032775
    6.400000    3.963626    4.099612    4.567545   -0.010480   -0.183168   -0.058679
    6.500000    2.759758    4.431557    4.540072   -0.022703    0.224782    0.124782
    6.600000    1.916106    2.279309    2.029805   -0.101986   -0.057303   -0.002592
    6.700000    1.753877    1.670546    1.881645    0.027389    0.212347    0.030691
    6.800000    1.089554    1.145313    1.322337    0.021558   -0.147301    0.112194
    6.900000    1.180425    1.279301    1.072818   -0.029079   -0.039836   -0.033602
    7.000000    1.184303    0.920356    0.892139   -0.008643   -0.034449    0.010129
    7.100000    0.902625    0.867589    0.897410    0.058483    0.023756    0.038521
    7.200000    1.230331    1.071847    0.980801   -0.050497    0.081114   -0.048380
    7.300000    0.966502    0.913931    0.999920   -0.129616   -0.024998    0.053586
    7.400000    1.114295    1.170461    1.075373   -0.145453   -0.025513   -0.019726
    7.500000    1.552464    1.283064    1.085644   -0.191994    0.021355   -0.048171
    7.600000    1.752226    1.504487    1.038359    0.129678   -0.017400    0.005004
    7.700000    1.038677    0.996613    1.407099   -0.025036   -0.026874   -0.019372
    7.800000    1.175516    1.225469    1.205279   -0.085243    0.162569   -0.020544
    7.900000    1.322658    1.198992    1.041925    0.106782    0.005980    0.035801
    8.000000    1.570493    1.469175    1.354033    0.135556   -0.038732   -0.103945
    8.100000    1.281302    1.520806    1.569511   -0.026119    0.046866    0.034546
    8.200000    1.138729    1.546893    1.430804    0.059852    0.097734    0.019386
    8.300000    1.278053    1.369907    1.345310    0.039453   -0.035323   -0.000250
    8.400000    1.580877    1.642513    1.508762    0.082893   -0.082204   -0.034836
    8.500000    2.099078    1.765550    2.480134    0.124971   -0.005506    0.165063
    8.600000    2.087391    2.103473    1.869555   -0.021595    0.097982   -0.003599
    8.700000    2.400473    2.304924    2.547117   -0.011877    0.120270   -0.079733
    8.800000    3.214757    3.015223    3.172190   -0.254251    0.028132   -0.128174
    8.900000    3.191783    3.460998    3.273452    0.052725    0.065807    0.051187
    9.000000    4.251456    3.957288    3.627052    0.218915   -0.161900    0.213720
    9.100000    3.262379    3.481696    3.435438    0.087374    0.162304    0.024056
    9.200000    4.001922    3.635076    3.667845   -0.261770    0.040703    0.298538
    9.300000    3.138374    4.474286    4.392204    0.034572    0.101813   -0.206452
    9.400000    2.997355    3.290927    3.591149    0.078868   -0.053454   -0.027459
    9.500000    2.924827    2.605598    2.896659   -0.017773   -0.002381    0.072478
    9.600000    2.710903    2.554457    2.967543    0.136827   -0.071987    0.046290
    9.700000    2.630754    2.829301    2.847136   -0.018957    0.002175   -0.038640
    9.800000    3.107930    2.750489    3.262387    0.033602   -0.062887   -0.164783
    9.900000    2.668642    3.335160    3.158345   -0.021107    0.304915    0.081128
   10.000000    2.837762    3.271694    3.521448    0.005734   -0.007007   -0.001274
   10.100000    2.920865    3.373715    3.105513   -0.052658    0.047966   -0.008543
   10.200000    3.568452    3.604730    3.468311   -0.031510    0.071923    0.012272
   10.300000    3.314477    3.147484    3.252256    0.087721   -0.029462    0.002405
   10.400000    3.156804    3.190119    3.164297   -0.162405    0.018886   -0.030215
   10.500000    3.361714    3.342530    3.055087   -0.194113   -0.125880   -0.038093
   10.600000    4.013018    3.557382    3.740276    0.056100    0.076153    0.042145
   10.700000    3.866631    3.621647    3.686440   -0.017097    0.055826    0.211359
   10.800000    3.760185    4.183339    3.590110    0.149313    0.052537   -0.030549
   10.900000    3.404671    3.839114    3.965765    0.012688   -0.076026    0.060937
   11.000000    3.271192    3.848190    3.910520    0.175928   -0.045305    0.046536
   11.100000    2.986985    3.557023    3.363694   -0.055610    0.097293   -0.060316
   11.200000    2.840575    3.227847    3.523322    0.090932   -0.043912   -0.015633
   11.300000    2.912056    3.414732    3.500830    0.100791    0.019109    0.172318
   11.400000    2.797502    3.005882    3.053720   -0.004885    0.019138   -0.032539
   11.500000    3.048751    3.267986    3.474828   -0.140101    0.001791    0.004613
   11.600000    3.057397    3.201073    2.981630   -0.028406    0.141860    0.048733
   11.700000    2.882741    2.791809    3.110847    0.093057   -0.111131    0.114314
   11.800000    2.735289    2.754666    2.822749   -0.181812   -0.056596    0.014208
   11.900000    2.689767    2.932980    2.833472   -0.076948   -0.102309   -0.058918
   12.000000    2.827741    2.879772    2.718133    0.016050   -0.092364   -0.047820
   12.500000    3.076173    3.346453    3.315750   -0.175105    0.196325   -0.030163
   13.000000    2.958841    2.552079    2.568111    0.038947    0.107483    0.090321
   13.500000    2.396677    2.186977    2.057066    0.004094    0.039807   -0.012992
   14.000000    1.861301    1.891995    1.716052   -0.011245    0.026710    0.004012
   14.500000    1.516439    1.410361    1.418883   -0.000791   -0.045745   -0.025007
   15.000000    1.097856    1.286353    1.267895   -0.009503   -0.004496    0.032250
   15.500000    1.152512    1.167093    1.067532    0.031834   -0.054017   -0.019505
   16.000000    0.913344    0.977417    0.954532    0.004793   -0.023589   -0.003214
   16.500000    1.386883    1.274164    1.203212    0.005953    0.026204    0.025804
   17.000000    0.808938    0.792314    0.792756    0.011351   -0.011760   -0.029038
   17.500000    0.932765    1.116436    1.288719    0.021975    0.026581   -0.002624
   18.000000    0.756411    0.789519    0.756732    0.019809   -0.007856    0.001275
   18.500000    0.671482    0.740482    0.672885    0.006176    0.005292    0.002103
   19.000000    0.600644    0.673608    0.695424   -0.004315    0.019379    0.004836
   19.500000    0.559768    0.547084    0.600203   -0.008669    0.010257   -0.000603
   20.000000    0.473150    0.523314    0.535555   -0.009695    0.004283   -0.004708
   20.500000    0.446584    0.499246    0.484595   -0.009763   -0.021537    0.005952
   21.000000    0.411084    0.390434    0.410826   -0.008920    0.003882    0.000890
   21.500000    0.375485    0.332538    0.328693    0.002712   -0.009753   -0.003156
   22.000000    0.286446    0.297469    0.277946   -0.002453    0.006040   -0.001256
   22.500000    0.262674    0.257324    0.257966    0.000053    0.004580    0.002111
   23.000000    0.293286    0.262418    0.262670   -0.005765   -0.011466   -0.008875
   23.500000    0.211267    0.226265    0.220409    0.003252   -0.004237    0.000930
   24.000000    0.198266    0.195080    0.190586    0.005269   -0.001466    0.000155
```

Every transition under 30 eV was moved up by the 0.757 eV that brings the gap to HSE06's, with its dipole kept, and ε₁ was found again. That takes the mean static permittivity from 4.35 to 3.96, with principal values from 3.92 to 4.02.

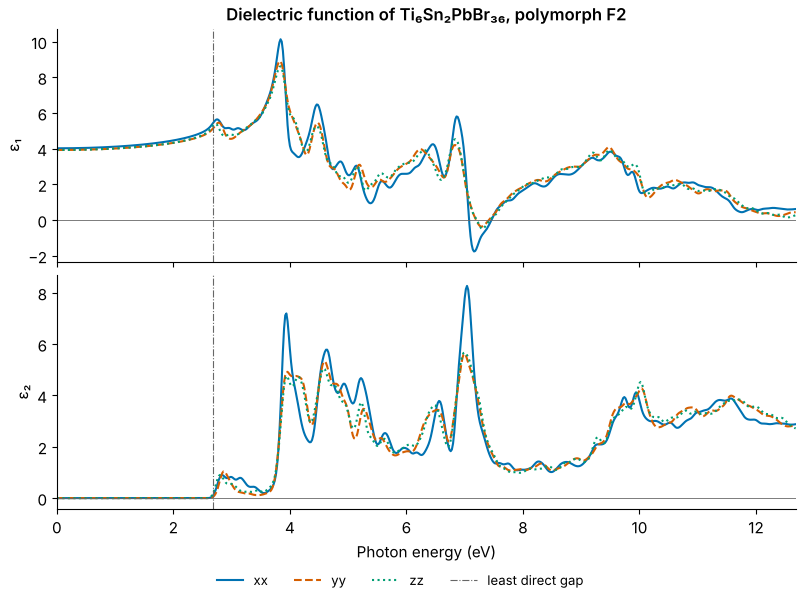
Ordering F2-3 (P1). The real (top) and imaginary (bottom) diagonal parts of the dielectric tensor from independent transitions in r²SCAN+rVV10, moved up by 0.76 eV to HSE06's gap, smoothed by 0.05 eV.

The table gives the tensor that results, in the axes above, each value as a mean over 0.02 eV. The complex index is n + ik = √ε, the absorption coefficient is α = 4πk/λ, and the reflectance face on is |(√ε − 1)/(√ε + 1)|². In the table n, k and α are those of the mean of the tensor's diagonal, and R is the mean over its three principal polarisations.

| Energy (eV) | ε₁ xx | ε₁ yy | ε₁ zz | ε₁ xy | ε₁ xz | ε₁ yz | ε₂ xx | ε₂ yy | ε₂ zz | ε₂ xy | ε₂ xz | ε₂ yz | n | k | α (1/µm) | R (%) |
| --- | --- | --- | --- | --- | --- | --- | --- | --- | --- | --- | --- | --- | --- | --- | --- | --- |
| 0.0 | 4.02 | 3.93 | 3.93 | 0.00 | 0.00 | 0.00 | 0.00 | 0.00 | 0.00 | 0.00 | 0.00 | 0.00 | 1.989 | 0.000 | 0.00 | 11.0 |
| 0.5 | 4.04 | 3.95 | 3.95 | 0.00 | 0.00 | 0.00 | 0.00 | 0.00 | 0.00 | 0.00 | 0.00 | 0.00 | 1.995 | 0.000 | 0.00 | 11.0 |
| 1.0 | 4.11 | 4.01 | 4.01 | 0.00 | 0.00 | 0.00 | 0.00 | 0.00 | 0.00 | 0.00 | 0.00 | 0.00 | 2.011 | 0.000 | 0.00 | 11.3 |
| 1.5 | 4.24 | 4.13 | 4.13 | 0.00 | -0.01 | 0.00 | 0.00 | 0.00 | 0.00 | 0.00 | 0.00 | 0.00 | 2.041 | 0.000 | 0.00 | 11.7 |
| 1.7 | 4.31 | 4.19 | 4.20 | 0.00 | -0.01 | 0.00 | 0.00 | 0.00 | 0.00 | 0.00 | 0.00 | 0.00 | 2.058 | 0.000 | 0.00 | 12.0 |
| 1.8 | 4.36 | 4.23 | 4.24 | 0.00 | -0.01 | 0.00 | 0.00 | 0.00 | 0.00 | 0.00 | 0.00 | 0.00 | 2.068 | 0.000 | 0.00 | 12.1 |
| 1.9 | 4.41 | 4.28 | 4.28 | 0.00 | -0.01 | 0.00 | 0.00 | 0.00 | 0.00 | 0.00 | 0.00 | 0.00 | 2.079 | 0.000 | 0.00 | 12.3 |
| 2.0 | 4.46 | 4.33 | 4.33 | 0.00 | -0.01 | 0.00 | 0.00 | 0.00 | 0.00 | 0.00 | 0.00 | 0.00 | 2.091 | 0.000 | 0.00 | 12.5 |
| 2.1 | 4.52 | 4.38 | 4.39 | 0.00 | -0.01 | 0.00 | 0.00 | 0.00 | 0.00 | 0.00 | 0.00 | 0.00 | 2.105 | 0.000 | 0.00 | 12.7 |
| 2.2 | 4.60 | 4.45 | 4.46 | 0.00 | -0.01 | -0.01 | 0.00 | 0.00 | 0.00 | 0.00 | 0.00 | 0.00 | 2.121 | 0.000 | 0.00 | 12.9 |
| 2.3 | 4.68 | 4.52 | 4.53 | 0.01 | -0.02 | -0.01 | 0.00 | 0.00 | 0.00 | 0.00 | 0.00 | 0.00 | 2.140 | 0.000 | 0.00 | 13.2 |
| 2.4 | 4.79 | 4.61 | 4.63 | 0.01 | -0.02 | -0.01 | 0.00 | 0.00 | 0.00 | 0.00 | 0.00 | 0.00 | 2.162 | 0.000 | 0.00 | 13.5 |
| 2.5 | 4.92 | 4.72 | 4.75 | 0.01 | -0.03 | -0.01 | 0.00 | 0.00 | 0.00 | 0.00 | 0.00 | 0.00 | 2.190 | 0.000 | 0.00 | 13.9 |
| 2.6 | 5.10 | 4.88 | 4.94 | 0.01 | -0.05 | -0.01 | 0.00 | 0.00 | 0.00 | 0.00 | 0.00 | 0.00 | 2.230 | 0.000 | 0.00 | 14.5 |
| 2.7 | 5.52 | 5.19 | 5.45 | 0.03 | -0.12 | -0.01 | 0.03 | 0.03 | 0.10 | 0.00 | -0.01 | 0.00 | 2.321 | 0.012 | 0.32 | 15.8 |
| 2.8 | 5.64 | 5.62 | 4.63 | 0.07 | -0.01 | -0.25 | 1.02 | 0.63 | 0.89 | 0.12 | -0.26 | -0.14 | 2.309 | 0.183 | 5.18 | 15.9 |
| 2.9 | 5.08 | 4.45 | 4.59 | -0.14 | 0.19 | 0.29 | 0.85 | 0.85 | 0.42 | -0.05 | -0.19 | -0.26 | 2.175 | 0.162 | 4.76 | 14.0 |
| 3.0 | 5.04 | 4.49 | 4.75 | -0.13 | 0.16 | -0.06 | 1.34 | 0.48 | 0.53 | -0.03 | -0.22 | 0.05 | 2.190 | 0.178 | 5.43 | 14.2 |
| 3.1 | 5.46 | 4.77 | 4.79 | 0.11 | 0.06 | 0.05 | 0.60 | 0.22 | 0.31 | -0.03 | 0.05 | 0.03 | 2.239 | 0.083 | 2.62 | 14.7 |
| 3.2 | 5.06 | 4.92 | 5.05 | -0.18 | 0.10 | 0.04 | 0.63 | 0.18 | 0.15 | -0.15 | -0.13 | 0.02 | 2.239 | 0.072 | 2.33 | 14.7 |
| 3.3 | 5.22 | 5.21 | 5.25 | -0.02 | 0.08 | -0.06 | 0.42 | 0.24 | 0.28 | -0.06 | -0.08 | 0.10 | 2.288 | 0.068 | 2.29 | 15.4 |
| 3.4 | 5.50 | 5.56 | 5.63 | -0.03 | 0.22 | -0.03 | 0.35 | 0.06 | 0.16 | -0.02 | 0.01 | -0.01 | 2.359 | 0.040 | 1.39 | 16.4 |
| 3.5 | 5.76 | 5.96 | 5.63 | 0.01 | 0.00 | 0.03 | 0.21 | 0.09 | 0.12 | 0.02 | 0.09 | 0.02 | 2.404 | 0.029 | 1.03 | 17.0 |
| 3.6 | 6.61 | 6.48 | 6.41 | -0.01 | 0.19 | -0.01 | 0.19 | 0.22 | 0.32 | -0.03 | 0.01 | 0.07 | 2.550 | 0.048 | 1.76 | 19.1 |
| 3.7 | 7.53 | 7.36 | 7.10 | -0.05 | 0.06 | -0.02 | 0.21 | 0.10 | 0.24 | -0.01 | 0.07 | -0.02 | 2.708 | 0.034 | 1.28 | 21.2 |
| 3.8 | 9.62 | 9.02 | 8.74 | -0.12 | 0.15 | -0.04 | 1.02 | 1.58 | 1.56 | -0.02 | 0.05 | -0.06 | 3.030 | 0.228 | 8.79 | 25.6 |
| 3.9 | 10.57 | 8.30 | 8.45 | 0.14 | 0.00 | -0.18 | 9.55 | 5.58 | 5.18 | -0.15 | 0.02 | 0.12 | 3.198 | 1.058 | 41.84 | 31.5 |
| 4.0 | 3.70 | 6.09 | 5.69 | -0.05 | -0.03 | -0.11 | 4.87 | 4.65 | 4.25 | -0.03 | 0.03 | -0.05 | 2.457 | 0.934 | 37.86 | 23.7 |
| 4.1 | 3.93 | 5.31 | 5.95 | -0.17 | -0.08 | -0.28 | 4.30 | 4.81 | 5.06 | 0.17 | 0.02 | -0.09 | 2.448 | 0.965 | 40.08 | 23.6 |
| 4.2 | 3.73 | 4.72 | 4.49 | -0.10 | -0.02 | 0.15 | 3.01 | 4.85 | 4.91 | -0.02 | 0.33 | -0.23 | 2.278 | 0.934 | 39.76 | 21.4 |
| 4.3 | 4.55 | 3.15 | 3.42 | -0.17 | -0.26 | 0.06 | 2.39 | 3.35 | 3.60 | -0.13 | 0.00 | -0.15 | 2.067 | 0.753 | 32.81 | 17.5 |
| 4.4 | 5.93 | 5.20 | 5.26 | 0.06 | -0.09 | -0.02 | 1.96 | 2.55 | 3.12 | 0.02 | 0.02 | -0.08 | 2.396 | 0.531 | 23.66 | 19.0 |
| 4.5 | 6.90 | 5.60 | 5.45 | 0.04 | -0.11 | 0.08 | 4.80 | 4.32 | 4.00 | -0.29 | 0.26 | -0.06 | 2.588 | 0.845 | 38.55 | 23.8 |
| 4.6 | 5.21 | 3.89 | 3.76 | -0.15 | -0.16 | -0.08 | 6.10 | 5.76 | 5.20 | 0.36 | -0.32 | -0.16 | 2.389 | 1.190 | 55.50 | 25.9 |
| 4.7 | 2.47 | 2.74 | 3.39 | -0.03 | 0.08 | -0.08 | 5.55 | 4.47 | 4.27 | 0.09 | -0.27 | 0.01 | 2.053 | 1.161 | 55.29 | 23.1 |
| 4.8 | 3.15 | 2.62 | 2.18 | 0.19 | 0.10 | -0.17 | 4.22 | 4.64 | 4.41 | -0.25 | -0.37 | 0.05 | 1.976 | 1.119 | 54.43 | 21.9 |
| 4.9 | 3.75 | 1.98 | 2.73 | -0.13 | 0.06 | 0.03 | 4.41 | 3.56 | 3.61 | 0.00 | -0.07 | 0.01 | 1.950 | 0.990 | 49.15 | 19.6 |
| 5.0 | 2.42 | 1.38 | 1.53 | -0.07 | 0.07 | -0.07 | 4.07 | 3.79 | 3.28 | -0.09 | -0.07 | 0.18 | 1.717 | 1.081 | 54.79 | 19.8 |
| 5.1 | 2.97 | 2.34 | 2.55 | 0.11 | 0.01 | -0.13 | 3.55 | 1.98 | 2.46 | 0.09 | -0.02 | -0.02 | 1.783 | 0.747 | 38.61 | 13.9 |
| 5.2 | 2.57 | 3.74 | 3.17 | -0.40 | 0.11 | -0.02 | 4.70 | 2.48 | 2.89 | 0.09 | 0.04 | -0.14 | 1.971 | 0.852 | 44.90 | 17.9 |
| 5.3 | 1.76 | 2.31 | 1.36 | 0.11 | -0.14 | -0.05 | 4.35 | 3.55 | 2.41 | -0.21 | -0.02 | -0.19 | 1.687 | 1.019 | 54.72 | 18.1 |
| 5.4 | 0.87 | 1.79 | 2.13 | -0.08 | -0.31 | 0.18 | 3.19 | 2.88 | 2.41 | -0.08 | -0.39 | 0.17 | 1.556 | 0.908 | 49.68 | 15.7 |
| 5.5 | 1.78 | 2.34 | 2.26 | -0.08 | 0.14 | 0.06 | 1.86 | 1.99 | 1.76 | 0.04 | 0.25 | 0.01 | 1.575 | 0.594 | 33.13 | 9.8 |
| 5.6 | 2.19 | 1.95 | 2.54 | 0.00 | 0.04 | 0.10 | 2.80 | 2.26 | 2.54 | -0.10 | 0.06 | 0.10 | 1.673 | 0.757 | 42.96 | 13.3 |
| 5.7 | 1.61 | 2.31 | 2.38 | 0.19 | -0.05 | 0.01 | 2.61 | 1.72 | 2.30 | -0.03 | 0.23 | 0.04 | 1.604 | 0.689 | 39.81 | 11.9 |
| 5.8 | 2.24 | 2.67 | 2.86 | -0.03 | -0.02 | -0.08 | 1.83 | 1.64 | 1.64 | 0.05 | 0.00 | 0.03 | 1.687 | 0.506 | 29.72 | 9.8 |
| 5.9 | 2.77 | 3.02 | 3.12 | -0.08 | 0.09 | 0.08 | 2.09 | 1.90 | 1.81 | 0.07 | -0.01 | 0.05 | 1.804 | 0.537 | 32.10 | 11.5 |
| 6.0 | 2.64 | 3.18 | 3.24 | 0.10 | 0.08 | 0.02 | 1.92 | 1.89 | 2.10 | 0.05 | 0.09 | 0.12 | 1.819 | 0.541 | 32.90 | 11.7 |
| 6.1 | 2.76 | 3.35 | 3.00 | -0.11 | -0.08 | -0.04 | 1.34 | 1.61 | 2.12 | -0.01 | 0.06 | -0.06 | 1.804 | 0.469 | 28.97 | 10.8 |
| 6.2 | 2.85 | 3.87 | 3.71 | 0.07 | 0.02 | 0.05 | 1.89 | 2.17 | 2.12 | -0.16 | -0.07 | 0.32 | 1.939 | 0.530 | 33.33 | 13.1 |
| 6.3 | 3.73 | 3.86 | 3.99 | -0.16 | -0.02 | 0.07 | 1.75 | 3.16 | 2.27 | -0.11 | -0.10 | 0.03 | 2.050 | 0.584 | 37.28 | 15.0 |
| 6.4 | 3.93 | 3.26 | 3.28 | -0.03 | -0.18 | 0.10 | 1.95 | 3.24 | 3.42 | 0.06 | 0.01 | -0.30 | 2.000 | 0.718 | 46.56 | 16.3 |
| 6.5 | 4.42 | 3.14 | 2.74 | 0.03 | 0.09 | -0.23 | 3.56 | 3.05 | 3.70 | 0.16 | -0.06 | -0.18 | 2.036 | 0.844 | 55.60 | 18.1 |
| 6.6 | 2.56 | 2.62 | 2.25 | -0.02 | 0.15 | -0.16 | 4.06 | 3.34 | 2.76 | -0.08 | -0.06 | -0.08 | 1.827 | 0.927 | 62.02 | 17.4 |
| 6.7 | 2.80 | 2.39 | 2.86 | 0.04 | -0.02 | 0.10 | 1.93 | 1.70 | 1.62 | -0.13 | 0.13 | 0.13 | 1.716 | 0.509 | 34.60 | 10.1 |
| 6.8 | 4.75 | 5.06 | 5.33 | -0.05 | 0.11 | 0.50 | 1.37 | 2.93 | 2.71 | 0.03 | 0.03 | 1.00 | 2.302 | 0.507 | 34.96 | 17.5 |
| 6.9 | 5.15 | 3.95 | 4.46 | 0.32 | -0.29 | 0.18 | 5.81 | 4.04 | 4.45 | 0.47 | -0.29 | -0.78 | 2.355 | 1.012 | 70.78 | 23.1 |
| 7.0 | 3.95 | 1.70 | 2.12 | 0.60 | -0.02 | 0.45 | 8.17 | 6.93 | 6.39 | 0.33 | 0.23 | 1.51 | 2.260 | 1.586 | 112.49 | 31.2 |
| 7.1 | -1.88 | 1.06 | 0.59 | -0.26 | 0.12 | -0.05 | 6.50 | 5.08 | 5.52 | 0.01 | 0.02 | 0.06 | 1.677 | 1.699 | 122.30 | 33.4 |
| 7.2 | -1.87 | -0.11 | 0.09 | 0.03 | 0.23 | -0.26 | 3.38 | 3.99 | 4.38 | 0.01 | -0.19 | -0.33 | 1.292 | 1.516 | 110.67 | 33.0 |
| 7.3 | -0.68 | -0.34 | -0.94 | -0.14 | -0.15 | -0.04 | 2.93 | 2.74 | 2.68 | -0.02 | -0.01 | 0.08 | 1.050 | 1.325 | 98.05 | 29.6 |
| 7.4 | -0.46 | -0.20 | -0.19 | 0.03 | 0.11 | 0.06 | 1.83 | 2.03 | 2.38 | -0.03 | -0.06 | -0.02 | 0.953 | 1.091 | 81.81 | 24.0 |
| 7.5 | 0.18 | 0.31 | 0.21 | -0.02 | -0.02 | -0.07 | 1.20 | 1.82 | 1.88 | 0.05 | 0.00 | -0.04 | 0.972 | 0.842 | 64.02 | 15.6 |
| 7.6 | 0.70 | 0.98 | 0.70 | 0.04 | -0.05 | 0.13 | 1.61 | 1.08 | 1.33 | 0.07 | 0.05 | 0.03 | 1.084 | 0.619 | 47.65 | 8.4 |
| 7.7 | 1.16 | 0.95 | 1.00 | 0.04 | 0.01 | -0.12 | 1.36 | 1.12 | 1.29 | 0.03 | -0.03 | 0.03 | 1.154 | 0.545 | 42.52 | 6.5 |
| 7.8 | 0.97 | 1.45 | 1.43 | 0.03 | -0.04 | -0.02 | 1.17 | 0.93 | 0.87 | 0.09 | 0.04 | 0.00 | 1.204 | 0.412 | 32.55 | 4.5 |
| 7.9 | 1.52 | 1.65 | 1.58 | -0.03 | 0.03 | 0.02 | 1.00 | 1.06 | 1.00 | 0.05 | 0.02 | 0.10 | 1.317 | 0.388 | 31.08 | 4.6 |
| 8.0 | 1.58 | 1.75 | 1.89 | -0.09 | -0.05 | -0.11 | 1.05 | 1.23 | 0.98 | 0.01 | -0.05 | -0.07 | 1.377 | 0.395 | 32.01 | 5.2 |
| 8.1 | 1.83 | 2.10 | 2.01 | 0.02 | -0.07 | -0.02 | 1.22 | 1.13 | 1.23 | -0.09 | 0.01 | -0.01 | 1.465 | 0.407 | 33.40 | 6.2 |
| 8.2 | 2.16 | 2.21 | 2.16 | 0.00 | -0.10 | 0.02 | 1.40 | 1.15 | 1.10 | -0.02 | -0.08 | -0.01 | 1.529 | 0.398 | 33.09 | 6.7 |
| 8.3 | 1.91 | 2.18 | 2.21 | 0.15 | 0.03 | 0.02 | 1.36 | 1.39 | 1.05 | -0.01 | -0.11 | 0.00 | 1.509 | 0.419 | 35.28 | 6.8 |
| 8.4 | 1.84 | 2.11 | 2.50 | 0.00 | 0.07 | 0.01 | 1.11 | 1.32 | 1.22 | 0.13 | 0.01 | -0.11 | 1.520 | 0.400 | 34.04 | 6.7 |
| 8.5 | 2.29 | 2.48 | 2.33 | -0.06 | 0.04 | 0.09 | 0.98 | 1.12 | 1.09 | -0.12 | 0.00 | 0.03 | 1.576 | 0.338 | 29.12 | 6.6 |
| 8.6 | 2.62 | 2.68 | 2.65 | 0.10 | 0.05 | -0.07 | 1.20 | 1.08 | 1.07 | 0.04 | 0.02 | -0.02 | 1.662 | 0.336 | 29.30 | 7.7 |
| 8.7 | 2.54 | 2.75 | 2.82 | 0.02 | -0.08 | -0.05 | 1.40 | 1.13 | 1.52 | 0.00 | 0.02 | -0.07 | 1.692 | 0.399 | 35.17 | 8.6 |
| 8.8 | 2.51 | 2.97 | 2.92 | -0.08 | 0.04 | 0.07 | 1.39 | 1.37 | 1.35 | 0.01 | 0.00 | -0.01 | 1.720 | 0.398 | 35.53 | 9.0 |
| 8.9 | 2.67 | 2.99 | 3.00 | 0.00 | 0.01 | 0.08 | 1.23 | 1.53 | 1.53 | 0.03 | 0.00 | 0.06 | 1.748 | 0.409 | 36.87 | 9.4 |
| 9.0 | 3.01 | 2.92 | 2.94 | -0.03 | -0.04 | -0.07 | 1.28 | 1.44 | 1.41 | -0.04 | -0.03 | 0.00 | 1.763 | 0.390 | 35.60 | 9.4 |
| 9.1 | 3.25 | 3.39 | 3.37 | -0.07 | 0.01 | -0.07 | 1.56 | 1.56 | 1.46 | -0.08 | -0.01 | -0.11 | 1.872 | 0.409 | 37.69 | 11.0 |
| 9.2 | 3.72 | 3.72 | 3.93 | 0.02 | 0.08 | 0.09 | 1.88 | 1.64 | 1.95 | 0.07 | -0.04 | -0.01 | 1.999 | 0.455 | 42.45 | 13.1 |
| 9.3 | 3.31 | 3.57 | 3.18 | -0.20 | -0.11 | 0.06 | 1.98 | 2.20 | 2.47 | -0.04 | 0.10 | -0.09 | 1.921 | 0.577 | 54.38 | 13.4 |
| 9.4 | 3.52 | 3.93 | 3.63 | 0.02 | -0.01 | -0.02 | 2.05 | 2.30 | 2.06 | -0.14 | -0.01 | 0.08 | 1.996 | 0.535 | 51.00 | 13.8 |
| 9.5 | 4.01 | 4.36 | 4.13 | 0.00 | 0.00 | -0.15 | 2.61 | 3.29 | 3.06 | 0.00 | -0.11 | -0.18 | 2.155 | 0.693 | 66.69 | 17.4 |
| 9.6 | 3.53 | 3.65 | 3.32 | 0.19 | 0.09 | 0.01 | 3.23 | 4.13 | 3.36 | -0.02 | -0.26 | -0.34 | 2.062 | 0.867 | 84.31 | 18.5 |
| 9.7 | 3.80 | 3.34 | 3.30 | 0.03 | 0.49 | -0.13 | 3.79 | 3.42 | 3.18 | 0.09 | 0.26 | -0.04 | 2.049 | 0.846 | 83.18 | 18.1 |
| 9.8 | 2.10 | 2.62 | 2.73 | -0.08 | -0.11 | 0.02 | 3.31 | 3.52 | 3.54 | 0.11 | -0.06 | 0.10 | 1.835 | 0.941 | 93.51 | 17.8 |
| 9.9 | 3.47 | 3.04 | 3.42 | -0.27 | 0.11 | 0.16 | 3.97 | 4.10 | 3.61 | -0.20 | -0.15 | 0.09 | 2.052 | 0.949 | 95.18 | 19.7 |
| 10.0 | 1.18 | 2.86 | 3.19 | 0.15 | -0.37 | -0.07 | 3.53 | 4.11 | 4.73 | -0.10 | 0.11 | 0.39 | 1.895 | 1.088 | 110.29 | 21.2 |
| 10.1 | 1.65 | 1.20 | 1.26 | 0.12 | 0.09 | -0.13 | 3.09 | 4.06 | 3.58 | 0.11 | -0.25 | -0.37 | 1.612 | 1.109 | 113.55 | 19.9 |
| 10.2 | 1.83 | 1.25 | 1.54 | -0.03 | 0.05 | 0.06 | 2.92 | 3.04 | 3.02 | -0.02 | 0.05 | 0.02 | 1.566 | 0.956 | 98.86 | 16.6 |
| 10.3 | 1.73 | 1.75 | 1.83 | 0.05 | 0.02 | 0.01 | 3.01 | 2.82 | 3.28 | 0.07 | 0.13 | 0.06 | 1.626 | 0.934 | 97.55 | 16.3 |
| 10.4 | 1.76 | 2.00 | 1.63 | -0.03 | 0.01 | 0.02 | 2.81 | 2.83 | 2.93 | -0.02 | 0.06 | -0.06 | 1.608 | 0.888 | 93.57 | 15.3 |
| 10.5 | 1.99 | 2.02 | 1.98 | -0.01 | -0.07 | 0.00 | 2.96 | 3.02 | 3.15 | 0.02 | 0.05 | -0.02 | 1.679 | 0.906 | 96.47 | 16.0 |
| 10.6 | 1.70 | 2.44 | 1.93 | -0.06 | 0.15 | 0.18 | 2.70 | 3.13 | 3.17 | 0.01 | -0.04 | 0.01 | 1.679 | 0.893 | 95.98 | 15.9 |
| 10.7 | 2.06 | 2.03 | 1.99 | -0.03 | -0.08 | -0.13 | 2.77 | 3.30 | 3.24 | -0.01 | 0.12 | 0.10 | 1.693 | 0.916 | 99.34 | 16.3 |
| 10.8 | 2.15 | 1.98 | 1.70 | -0.04 | 0.02 | -0.02 | 3.07 | 3.56 | 3.57 | 0.03 | 0.03 | 0.02 | 1.712 | 0.994 | 108.76 | 17.9 |
| 10.9 | 2.08 | 1.76 | 1.94 | -0.01 | -0.06 | -0.09 | 3.00 | 3.60 | 3.13 | 0.01 | -0.02 | -0.15 | 1.687 | 0.960 | 106.09 | 17.1 |
| 11.0 | 1.77 | 1.33 | 1.47 | 0.00 | -0.04 | -0.04 | 3.36 | 3.50 | 3.38 | -0.01 | -0.08 | 0.08 | 1.622 | 1.053 | 117.38 | 18.8 |
| 11.1 | 1.88 | 1.72 | 1.76 | -0.06 | 0.00 | -0.10 | 3.53 | 3.16 | 3.37 | -0.14 | -0.14 | -0.13 | 1.671 | 1.004 | 112.95 | 17.9 |
| 11.2 | 1.92 | 1.81 | 1.72 | -0.09 | 0.00 | 0.01 | 3.49 | 3.40 | 3.33 | 0.01 | 0.12 | 0.02 | 1.685 | 1.011 | 114.73 | 18.1 |
| 11.3 | 1.71 | 1.52 | 1.78 | 0.10 | 0.06 | 0.16 | 3.78 | 3.28 | 3.31 | -0.01 | -0.07 | -0.09 | 1.660 | 1.041 | 119.28 | 18.7 |
| 11.4 | 1.35 | 1.67 | 1.65 | 0.13 | -0.01 | 0.07 | 3.89 | 3.59 | 3.65 | -0.05 | -0.01 | 0.13 | 1.671 | 1.110 | 128.30 | 20.1 |
| 11.5 | 1.12 | 1.87 | 1.50 | 0.01 | -0.11 | -0.07 | 3.70 | 3.79 | 3.87 | 0.09 | 0.00 | 0.01 | 1.669 | 1.135 | 132.24 | 20.7 |
| 11.6 | 0.68 | 1.03 | 1.32 | -0.05 | 0.01 | -0.11 | 3.98 | 3.90 | 3.54 | 0.09 | -0.11 | 0.01 | 1.573 | 1.211 | 142.33 | 22.2 |
| 11.7 | 0.50 | 0.85 | 0.84 | -0.03 | 0.05 | -0.05 | 3.60 | 3.76 | 3.74 | -0.03 | 0.03 | -0.08 | 1.500 | 1.233 | 146.19 | 22.8 |
| 11.8 | 0.42 | 0.62 | 0.57 | -0.03 | -0.05 | 0.08 | 3.13 | 3.62 | 3.90 | -0.05 | 0.01 | 0.13 | 1.437 | 1.236 | 147.80 | 23.0 |
| 11.9 | 0.56 | 0.57 | 0.71 | 0.13 | 0.03 | -0.08 | 3.06 | 3.67 | 3.60 | -0.07 | -0.03 | 0.05 | 1.434 | 1.200 | 144.79 | 22.1 |
| 12.0 | 0.51 | 0.49 | 0.60 | 0.08 | 0.09 | 0.11 | 3.20 | 3.61 | 3.69 | -0.08 | 0.04 | -0.03 | 1.427 | 1.226 | 149.07 | 22.8 |
| 12.1 | 0.68 | 0.32 | 0.32 | 0.01 | -0.08 | 0.01 | 2.82 | 3.28 | 3.30 | 0.07 | 0.04 | 0.04 | 1.343 | 1.168 | 143.22 | 21.6 |
| 12.2 | 0.61 | 0.44 | 0.48 | -0.13 | -0.07 | -0.06 | 2.86 | 3.20 | 3.26 | 0.01 | -0.06 | -0.07 | 1.352 | 1.148 | 142.00 | 21.1 |
| 12.3 | 0.71 | 0.26 | 0.27 | 0.05 | 0.06 | 0.05 | 2.88 | 3.09 | 3.23 | -0.04 | -0.03 | 0.07 | 1.324 | 1.157 | 144.23 | 21.5 |
| 12.4 | 0.59 | 0.19 | 0.39 | -0.04 | 0.00 | -0.15 | 2.85 | 2.92 | 3.16 | 0.09 | 0.02 | 0.08 | 1.303 | 1.143 | 143.65 | 21.2 |
| 12.5 | 0.55 | 0.27 | 0.07 | -0.15 | -0.02 | 0.00 | 2.97 | 2.84 | 3.04 | 0.01 | -0.05 | -0.05 | 1.277 | 1.155 | 146.29 | 21.7 |
| 12.6 | 0.62 | 0.42 | 0.12 | 0.03 | 0.00 | -0.04 | 2.94 | 2.81 | 2.86 | -0.06 | -0.03 | -0.03 | 1.281 | 1.120 | 143.04 | 20.7 |
| 13.0 | 0.54 | 0.45 | 0.36 | 0.10 | 0.09 | 0.15 | 3.29 | 2.96 | 2.93 | -0.02 | 0.00 | 0.03 | 1.330 | 1.150 | 151.56 | 21.3 |
| 13.5 | -0.17 | -0.37 | -0.15 | 0.02 | -0.08 | 0.09 | 2.93 | 2.87 | 2.72 | 0.10 | 0.00 | 0.00 | 1.144 | 1.241 | 169.74 | 25.4 |
| 14.0 | -0.28 | -0.39 | -0.33 | 0.00 | 0.00 | -0.03 | 2.53 | 2.41 | 2.33 | 0.03 | -0.07 | 0.05 | 1.027 | 1.180 | 167.38 | 25.3 |
| 14.5 | -0.69 | -0.61 | -0.58 | 0.05 | -0.06 | 0.02 | 2.29 | 1.95 | 1.99 | 0.03 | 0.05 | -0.01 | 0.879 | 1.182 | 173.69 | 28.6 |
| 15.0 | -0.79 | -0.47 | -0.50 | -0.05 | 0.00 | 0.01 | 1.75 | 1.66 | 1.66 | 0.01 | -0.03 | -0.02 | 0.775 | 1.090 | 165.66 | 28.5 |
| 15.5 | -0.62 | -0.46 | -0.47 | 0.06 | 0.04 | 0.01 | 1.34 | 1.21 | 1.26 | -0.01 | 0.04 | 0.04 | 0.653 | 0.972 | 152.64 | 28.9 |
| 16.0 | -0.02 | -0.30 | -0.39 | 0.02 | 0.02 | -0.08 | 1.17 | 1.82 | 1.82 | -0.07 | -0.02 | 0.10 | 0.833 | 0.964 | 156.29 | 22.1 |
| 16.5 | -0.17 | -0.19 | -0.18 | -0.01 | -0.02 | -0.01 | 1.14 | 1.04 | 1.09 | 0.02 | 0.01 | 0.01 | 0.679 | 0.801 | 134.02 | 21.5 |
| 17.0 | -0.07 | -0.04 | -0.07 | 0.01 | -0.02 | 0.00 | 0.79 | 0.82 | 0.81 | 0.00 | -0.02 | -0.01 | 0.613 | 0.659 | 113.59 | 19.3 |
| 17.5 | -0.15 | -0.17 | -0.18 | 0.00 | 0.00 | 0.01 | 0.82 | 0.80 | 0.84 | -0.01 | 0.01 | 0.01 | 0.580 | 0.709 | 125.68 | 22.7 |
| 18.0 | -0.09 | 0.00 | 0.01 | 0.01 | 0.00 | 0.01 | 0.87 | 0.85 | 0.88 | -0.02 | 0.02 | 0.00 | 0.648 | 0.667 | 121.72 | 18.0 |
| 18.5 | -0.02 | -0.08 | -0.10 | 0.02 | 0.03 | -0.01 | 0.74 | 0.80 | 0.81 | 0.00 | -0.01 | 0.01 | 0.600 | 0.652 | 122.33 | 19.6 |
| 19.0 | -0.03 | -0.02 | -0.02 | 0.00 | 0.00 | 0.01 | 0.75 | 0.74 | 0.77 | 0.01 | 0.00 | 0.00 | 0.602 | 0.624 | 120.14 | 18.5 |
| 19.5 | 0.00 | 0.02 | 0.03 | 0.01 | 0.00 | 0.01 | 0.65 | 0.71 | 0.68 | 0.00 | 0.00 | -0.01 | 0.590 | 0.575 | 113.66 | 17.5 |
| 20.0 | 0.03 | 0.02 | 0.01 | -0.01 | 0.01 | 0.00 | 0.61 | 0.59 | 0.61 | 0.01 | 0.01 | -0.01 | 0.559 | 0.541 | 109.69 | 17.9 |
| 20.5 | 0.05 | 0.03 | 0.02 | -0.01 | 0.00 | 0.01 | 0.51 | 0.59 | 0.58 | -0.01 | -0.02 | -0.01 | 0.544 | 0.515 | 107.01 | 17.9 |
| 21.0 | 0.13 | 0.08 | 0.07 | 0.00 | 0.00 | -0.01 | 0.48 | 0.51 | 0.50 | 0.00 | 0.00 | -0.01 | 0.547 | 0.452 | 96.15 | 15.8 |
| 21.5 | 0.14 | 0.10 | 0.09 | 0.01 | 0.00 | 0.00 | 0.48 | 0.44 | 0.42 | 0.00 | 0.01 | 0.01 | 0.532 | 0.420 | 91.62 | 15.7 |
| 22.0 | 0.15 | 0.12 | 0.12 | 0.01 | 0.01 | 0.00 | 0.42 | 0.39 | 0.39 | 0.00 | 0.00 | 0.01 | 0.523 | 0.380 | 84.68 | 15.1 |
| 22.5 | 0.14 | 0.15 | 0.16 | -0.01 | 0.00 | 0.01 | 0.33 | 0.32 | 0.31 | 0.01 | 0.00 | 0.00 | 0.501 | 0.319 | 72.77 | 14.9 |
| 23.0 | 0.24 | 0.25 | 0.26 | 0.00 | -0.01 | 0.00 | 0.27 | 0.26 | 0.26 | 0.00 | 0.00 | 0.00 | 0.554 | 0.241 | 56.22 | 10.4 |
| 23.5 | 0.23 | 0.23 | 0.21 | 0.00 | -0.01 | 0.00 | 0.45 | 0.32 | 0.34 | -0.01 | -0.04 | 0.00 | 0.573 | 0.323 | 76.82 | 11.2 |
| 24.0 | 0.24 | 0.26 | 0.26 | 0.00 | 0.00 | -0.01 | 0.22 | 0.25 | 0.24 | 0.00 | 0.00 | 0.00 | 0.548 | 0.215 | 52.41 | 10.3 |
| 24.5 | 0.31 | 0.28 | 0.29 | 0.00 | 0.00 | 0.00 | 0.20 | 0.22 | 0.21 | 0.00 | 0.00 | 0.01 | 0.573 | 0.184 | 45.68 | 8.6 |
| 25.0 | 0.33 | 0.32 | 0.33 | 0.00 | 0.00 | 0.00 | 0.19 | 0.18 | 0.18 | 0.00 | 0.00 | 0.00 | 0.591 | 0.153 | 38.87 | 7.5 |

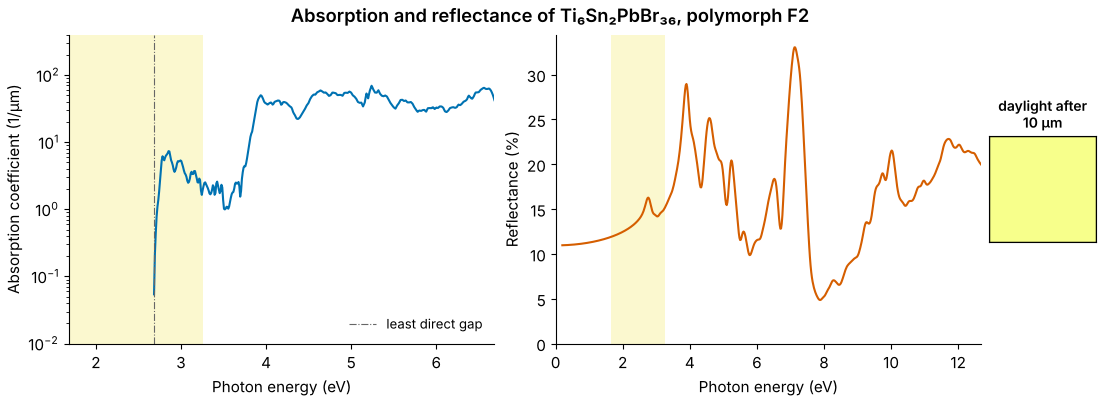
Ordering F2-3 (P1). The absorption coefficient of the mean permittivity (left), and the reflectance face on as a mean over polarisations, smoothed by 0.05 eV (middle), moved up by 0.76 eV to HSE06's gap. Yellow marks the visible range. The square is the colour of daylight after 10 µm of the crystal, with no loss to reflection.

Daylight that has passed 10 µm of the crystal has the CIELAB coordinates L* 100, a* -23, b* 57, which is yellow-green. With no shift it has L* 17, a* 58, b* 29, which is dark red. Daylight and the eye are the CIE's standards, D65 and the observer of 1931.

These are the most prominent peaks of the mean ε₂ between bands below 13 eV, after smoothing by 0.1 eV. The shares are those of the transitions within 0.25 eV of each, by the shells on which they start and end.

| Energy (eV) | ε₂ | Largest shares |
| --- | --- | --- |
| 4.00 | 4.80 | Br p → Ti d 70% and Br p → Br p 20% |
| 4.62 | 4.89 | Br p → Ti d 64% and Br p → Br p 23% |
| 6.52 | 3.22 | Br p → Ti d 55%, Br p → Br p 18% and Ti d → Ti d 10% |
| 7.02 | 5.71 | Br p → Ti d 36% and Br p → Br p 24% |
| 9.98 | 3.91 | Br p → Br p 23%, Br p → Br d 23% and Br p → Br s 17% |
| 11.58 | 3.81 | Br p → Br d 36%, Br p → Br p 24% and Br p → Ti d 9% |

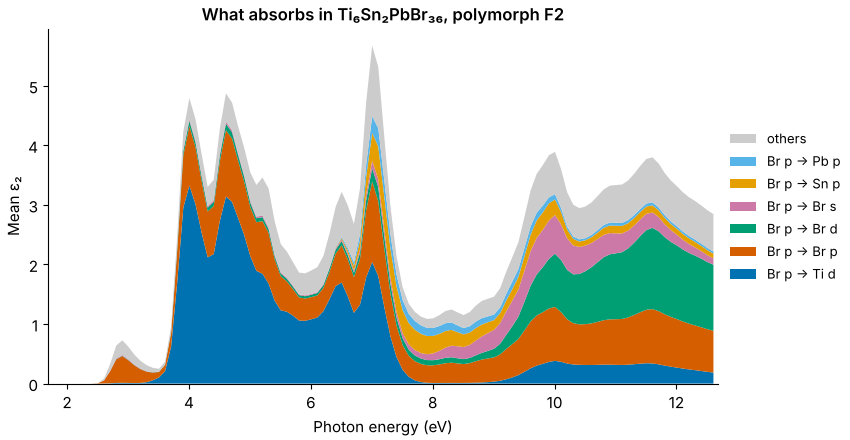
Ordering F2-3 (P1). The mean ε₂, moved up by 0.76 eV to HSE06's gap, smoothed by 0.1 eV and split by the shells on which its transitions start and end. The shares are those at the coarser mesh's points, by the states' weights in the atoms' spheres.

#### Energy loss and films

A fast electron loses energy in proportion to −Im(1/ε), which peaks at a plasmon, where ε₁ passes through zero. A peak at which ε₁ stays far from zero comes from transitions between bands, and the main plasmon can lie above the range shown. Local fields, which are left out, move such peaks, and transitions above 30 eV count here only by their static part.

A free-standing film of thickness d passes the share |(1 − r²) e^(iδ) / (1 − r² e^(2iδ))|² of the light, with r = (√ε − 1)/(√ε + 1) and δ = 2π √ε d/λ. The table gives it in %, for the mean permittivity.

| Wavelength (nm) | 50 nm | 200 nm | 1000 nm |
| --- | --- | --- | --- |
| 193 | 8.5 | 0.0 | 0.0 |
| 248 | 5.9 | 0.0 | 0.0 |
| 355 | 55.2 | 46.7 | 13.1 |
| 405 | 51.2 | 41.9 | 3.2 |
| 486 | 57.0 | 81.6 | 94.5 |
| 589 | 64.9 | 61.2 | 87.8 |
| 656 | 69.1 | 74.0 | 67.6 |
| 1064 | 84.5 | 78.5 | 82.7 |
| 1550 | 91.9 | 64.0 | 65.5 |
| 2500 | 96.7 | 71.6 | 66.3 |

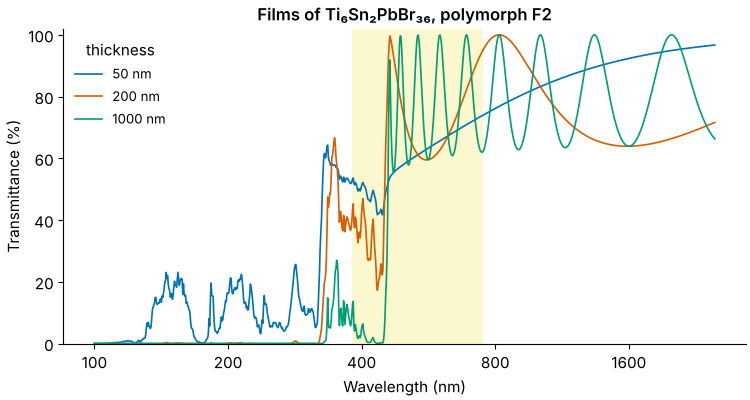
Ordering F2-3 (P1). The transmittance of free-standing films of fine grains, with their interference fringes, moved up by 0.76 eV to HSE06's gap. Yellow marks the visible range.

#### Refractive index

Under the gap the principal indices are the roots of the tensor's eigenvalues, and the birefringence is the greatest less the least. The lattice's part, which lowers the index in the infrared, is left out.

| Wavelength (nm) | Least | Middle | Greatest | Mean | Birefringence |
| --- | --- | --- | --- | --- | --- |
| 486 | 2.189 | 2.197 | 2.239 | 2.208 | 0.050 |
| 589 | 2.093 | 2.096 | 2.128 | 2.106 | 0.035 |
| 656 | 2.066 | 2.068 | 2.098 | 2.078 | 0.032 |
| 1064 | 2.010 | 2.011 | 2.036 | 2.019 | 0.027 |
| 1550 | 1.994 | 1.995 | 2.019 | 2.003 | 0.025 |
| 2500 | 1.986 | 1.987 | 2.011 | 1.994 | 0.025 |
| 5000 | 1.982 | 1.983 | 2.007 | 1.991 | 0.024 |

The Abbe number is (n₅₈₉ − 1)/(n₄₈₆ − n₆₅₆) = 1.1059/0.13091 = 8. Infrared phonons and excitons, which are missing, would both lower it.

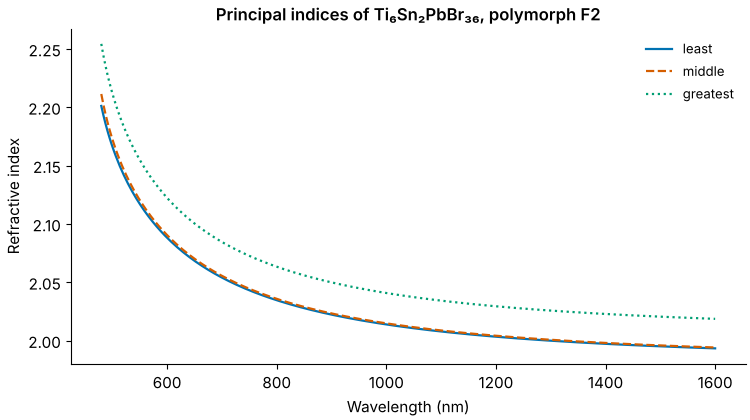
Ordering F2-3 (P1). The three principal refractive indices where the crystal doesn't absorb by direct transitions, moved up by 0.76 eV to HSE06's gap. The lattice's part is left out.

Up to 2.01 eV the mean permittivity fits Sellmeier's form n² = 2.5656 + 1.3925 λ²/(λ² − 0.08808), with λ in µm, and misses by 2.8e-04 as a root mean square. From it come the group index, n − λ dn/dλ, and the dispersion of the group velocity, λ³/(2πc²) d²n/dλ². The lattice's part, which turns the dispersion negative in the infrared, is left out.

| Wavelength (nm) | Index | Group index | Dispersion (fs²/mm) |
| --- | --- | --- | --- |
| 656 | 2.078 | 2.295 | 989 |
| 1064 | 2.019 | 2.082 | 393 |
| 1550 | 2.003 | 2.030 | 237 |
| 2500 | 1.995 | 2.005 | 137 |

#### Excitons

The gap is indirect, so this is the exciton between the two band edges, and not the one that light makes directly. The band structure's run gave the edges' curvatures along x, y and z, as inverse masses in units of the free electron's: 0.819, -0.073, 0.483 for holes and 0.052, 0.136, 0.021 for electrons. Their means are 0.410 and 0.070, so the reduced mass is μ = 1/(0.410 + 0.070) = 2.086. With the electronic permittivity ε = 3.96, the hydrogen model binds an exciton by 13.606 eV × μ/ε² = 1812 meV, at a radius of 0.529 Å × ε/μ = 1.0 Å. That radius is under 8 Å, the least at which the model is trusted here, so the number only says that the exciton is tightly bound.

#### As a solar absorber

A film of thickness d with a mirror behind it absorbs the share 1 − exp(−2αd) of each energy in the standard spectrum AM1.5G (ASTM G173, 1000 W/m²), which gives its short-circuit current J. Its dark current is taken as the emission of a perfect absorber with its gap of 2.6813 eV, without spin–orbit coupling, at 300 K: J₀ = 2πq (kT)³ (x² + 2x + 2) exp(−x)/(h³c²) = 2.71e-39 mA/cm², with q the electron's charge and x the gap over kT. So a weak edge lowers the current, and isn't allowed to raise the open-circuit voltage, V = kT ln(J/J₀ + 1)/q. The efficiency is the greatest power on the diode's curve, J × V × the fill factor, over the sunlight's. All the sunlight above the gap would give 4.2 mA/cm² and 9.2%, which is Shockley and Queisser's limit. Defects, reflection and transport are left out.

| Thickness (nm) | J (mA/cm²) | Share of the light above the gap (%) | V (V) | Fill factor | Efficiency (%) |
| --- | --- | --- | --- | --- | --- |
| 50 | 1.22 | 29 | 2.301 | 0.939 | 2.6 |
| 100 | 1.98 | 47 | 2.313 | 0.939 | 4.3 |
| 200 | 2.84 | 68 | 2.323 | 0.939 | 6.2 |
| 500 | 3.66 | 88 | 2.329 | 0.940 | 8.0 |
| 1000 | 3.94 | 94 | 2.331 | 0.940 | 8.6 |
| 2000 | 4.06 | 97 | 2.332 | 0.940 | 8.9 |
| 5000 | 4.12 | 99 | 2.332 | 0.940 | 9.0 |

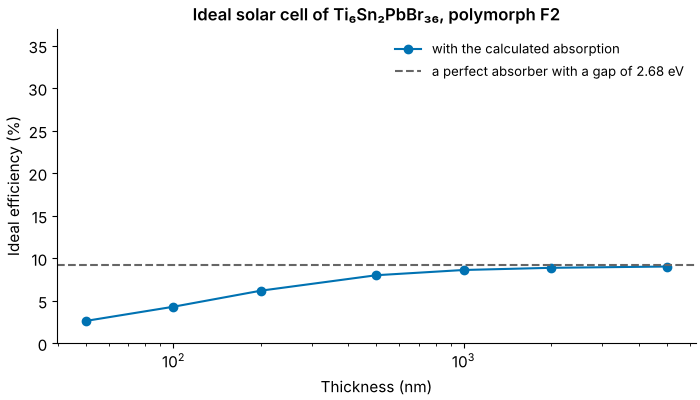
Ordering F2-3 (P1). An ideal solar cell's efficiency against the film's thickness, with two passes of the light and a perfect absorber's dark current.

#### Error bars

Each value was found again from the coarser mesh's spectrum, and with the gap raised by its own error bar. Its error bar is the root of the sum of the two changes' squares. That covers the sampling of the Brillouin zone alone, and not along a₂ and a₃, where both meshes have the same count. The last column has each value with r²SCAN+rVV10's own gap, and so shows how much it hangs on the functional. Neither covers excitons, local fields or the lattice's motion.

|  | Finer mesh | Coarser mesh | Gap raised by its error bar | ± | With no shift |
| --- | --- | --- | --- | --- | --- |
| Mean electronic permittivity after the shift | 3.958 | 3.909 | 3.957 | 0.049 | 4.347 |
| Least principal permittivity | 3.925 | 3.876 | 3.924 | 0.048 | 4.305 |
| Greatest principal permittivity | 4.022 | 3.968 | 4.021 | 0.054 | 4.427 |
| Mean index at 589 nm | 2.1059 | 2.0913 | 2.1057 | 0.0146 | – |
| Birefringence at 589 nm without local fields | 0.0348 | 0.0338 | 0.0348 | 0.0011 | – |
| Abbe number | 8.4 | 8.5 | 8.5 | 0.1 | – |
| Energy at which absorption first reaches 1 per µm (eV) | 2.720 | 2.720 | 2.721 | 0.001 | 1.981 |
| Absorption 0.5 eV above the least direct gap (1/µm) | 2.97 | 2.56 | 2.96 | 0.40 | 2.18 |
| Absorption 1 eV above the least direct gap (1/µm) | 2.37 | 1.71 | 2.36 | 0.66 | 1.78 |
| Ideal solar efficiency of a 500 nm film (%) | 8.01 | 7.99 | 7.99 | 0.03 | 20.54 |
| Ideal solar efficiency of a 2 µm film (%) | 8.88 | 8.88 | 8.87 | 0.02 | 23.78 |
| Solar limit of a perfect absorber with the same gap (%) | 9.17 | 9.17 | 9.15 | 0.02 | 24.48 |
| Reflectance at 589 nm (%) | 12.68 | 12.46 | 12.67 | 0.22 | 15.51 |

The error bar of HSE06's gaps is the 0.0011 eV between its two meshes, and covers the mesh alone.

### Ordering F2-4 (P1)

#### Set-up

The cell has 45 atoms, and these vectors in Å, which fix the axes x, y and z and all fractional coordinates: a₁ = (10.9537, 0.0008, 0.0003); a₂ = (5.4758, 11.9442, -0.0096); a₃ = (5.4763, -0.0163, 11.9405). The ground state is that of r²SCAN+rVV10 in VASP, at 600 eV on a 2×2×2 mesh, with 368 valence electrons.

```
       N       E                     dE             d eps       ncg     rms          rms(c)
DAV:   1    -0.714902754751E+03   -0.71490E+03   -0.75383E+00  6584   0.191E+01    0.577E+00
DAV:   2    -0.714679687151E+03    0.22307E+00   -0.25401E+00  6832   0.191E+01    0.588E+00
DAV:   3    -0.713978626773E+03    0.70106E+00   -0.60089E-01  7232   0.123E+01    0.102E+00
DAV:   4    -0.714009497891E+03   -0.30871E-01   -0.13578E-01  7232   0.215E+00    0.572E-01
DAV:   5    -0.714007968403E+03    0.15295E-02   -0.29113E-02  7184   0.121E+00    0.367E-01
DAV:   6    -0.714007081774E+03    0.88663E-03   -0.63492E-03  7264   0.737E-01    0.183E-01
DAV:   7    -0.714006817670E+03    0.26410E-03   -0.16645E-03  6956   0.363E-01    0.771E-02
DAV:   8    -0.714006808733E+03    0.89372E-05   -0.26511E-04  6536   0.166E-01    0.209E-02
DAV:   9    -0.714006799405E+03    0.93277E-05   -0.26243E-05  3072   0.550E-02
   1 F= -.71400680E+03 E0= -.71400680E+03  d E =-.643597E-19
```

Its density was then held while many empty bands were found on other meshes. ε₂ is the sum of the squared dipoles of all the vertical transitions at each energy, integrated by tetrahedra, and ε₁ follows from it by the Kramers–Kronig relation. This treats electrons and holes as independent, so it has no excitons, no local fields and no transitions that need a phonon. These are the optical run's main settings.

```
ENCUT = 600
NBANDS = 610
ISMEAR = -5
SIGMA = 0.03
METAGGA = R2SCAN
LUSE_VDW = True
BPARAM = 11.95
CPARAM = 0.0093
ICHARG = 11
LOPTICS = True
OMEGAMAX = 120
NEDOS = 12001
CSHIFT = 1e-06
```

#### Convergence

On the 2×2×2 mesh VASP's real part begins with the static tensor:

```
  frequency dependent      REAL DIELECTRIC FUNCTION (independent particle, no local field effects) density-density
     E(ev)        X           Y           Z          XY          YZ          ZX
    0.000000    4.359154    4.252376    4.245606   -0.005177   -0.001503    0.004073
```

On the 3×2×2 mesh VASP's real part begins with the static tensor:

```
  frequency dependent      REAL DIELECTRIC FUNCTION (independent particle, no local field effects) density-density
     E(ev)        X           Y           Z          XY          YZ          ZX
    0.000000    4.405189    4.310042    4.306172   -0.006944   -0.006091    0.002037
```

| Mesh | Distinct points | Bands | Complete to (eV) | Least direct gap (eV) | ε₁(0) along x | Along y | Along z | Mean |
| --- | --- | --- | --- | --- | --- | --- | --- | --- |
| 2×2×2 | 8 | 624 | 25.53 | 1.926 | 4.359 | 4.252 | 4.246 | 4.286 |
| 3×2×2 | 8 | 624 | 25.6 | 1.926 | 4.405 | 4.310 | 4.306 | 4.340 |

A run is complete up to its top band's lowest level, measured from the valence top. VASP rounds the number of bands up to suit its processors, so two meshes can have unlike numbers. The finer mesh is the one used from here on. As a check, the static limit was also summed directly from the dipoles at the mesh's points, as ε = 1 + (8π e²/V) Σ w r²/ΔE, where r² is the squared dipole as a mean over x, y and z, with e² = 14.400 eV Å, V = 1562.14 Å³ and w each point's weight with its spins. That gives 4.280, against 4.340 from VASP. Up to 23 eV, where both runs are complete, this sum is 4.245 on the coarser mesh and 4.245 on the finer. The table shows how this sum and the oscillator strengths build up with the transitions' energy.

| Up to (eV) | ε₁(0) so far | Electrons' worth of strength |
| --- | --- | --- |
| 2 | 1.002 | 0.01 |
| 3 | 1.125 | 0.78 |
| 4 | 1.858 | 11.00 |
| 5 | 2.283 | 20.48 |
| 6 | 2.551 | 29.83 |
| 7 | 2.874 | 44.73 |
| 8 | 2.971 | 50.91 |
| 9 | 3.130 | 64.23 |
| 10 | 3.354 | 87.05 |
| 12 | 3.737 | 139.11 |
| 14 | 3.991 | 186.95 |
| 16 | 4.102 | 214.76 |
| 18 | 4.169 | 236.62 |
| 20 | 4.212 | 254.15 |
| 22 | 4.237 | 266.50 |
| 24 | 4.251 | 275.10 |
| 26 | 4.259 | 280.56 |
| 28 | 4.262 | 283.12 |
| 30 | 4.263 | 283.62 |
| all | 4.280 | 312.19 |

A complete set of bands would give about the cell's 368 electrons, so 56 are missing, all in transitions above 25.6 eV. One electron's strength at the energy ΔE adds (4π e² ħ²/mV)/ΔE² = 0.88 eV²/ΔE² to the static permittivity. So the permittivity here is too low, by at most 56 × 0.88/25.6² = 0.08, and by less as far as those transitions lie higher.

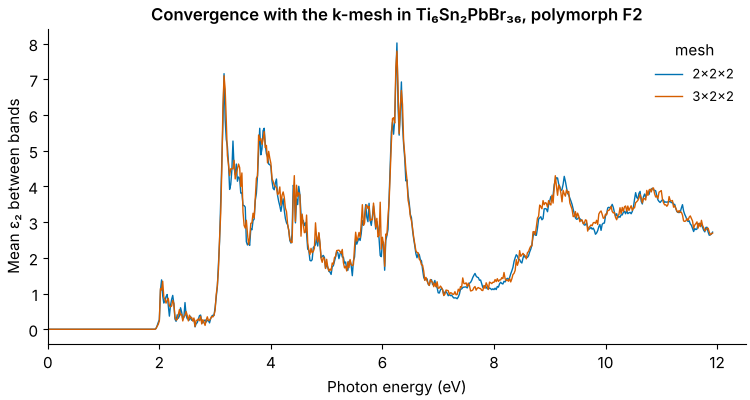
Ordering F2-4 (P1). The mean ε₂ of transitions between bands on each k-mesh, as calculated, with no shift and no further smoothing.

#### The gap

The band edges were sought on the finer mesh and in a further run at the held density, at Γ and at the band edges' own points. These are VASP's levels in eV round the gap, where the edges and the least direct gap lie.

```
 k-point     1 :       0.0000    0.0000    0.5000
  band No.  band energies     occupation
    183      -1.2341      2.00000
    184      -1.2245      2.00000
    185       0.7012      0.00000
    186       1.6859      0.00000
 k-point     2 :       0.0000    0.5000    0.5000
  band No.  band energies     occupation
    183      -1.3192      2.00000
    184      -1.3172      2.00000
    185       0.6986      0.00000
    186       1.6559      0.00000
```

So r²SCAN+rVV10 has the valence top at (0, 0, 0.5) and the conduction bottom at (0, 0.5, 0.5), and its gap is 0.6986 − (-1.2245) = 1.923 eV. The least direct gap is 1.926 eV, at (0, 0, 0.5).

A semilocal functional tends to make gaps too narrow, so the levels were calculated again in the hybrid HSE06. A gap needs fewer k-points than a spectrum does. It was run at 500 eV on a 2×2×2 mesh, with the band edges' own points added at no weight where the mesh lacks them. r²SCAN was run first with the same settings and no rVV10, to give the starting orbitals and a gap to compare with.

```
 k-point     5 :       0.0000    0.0000    0.5000
  band No.  band energies     occupation
    183      -1.2317      2.00000
    184      -1.2223      2.00000
    185       0.7091      0.00000
    186       1.6925      0.00000
 k-point     7 :       0.0000    0.5000    0.5000
  band No.  band energies     occupation
    183      -1.3158      2.00000
    184      -1.3135      2.00000
    185       0.7063      0.00000
    186       1.6651      0.00000
```

Its gap is 0.7063 − (-1.2223) = 1.929 eV, and its least direct gap among these few points 1.931 eV. The hybrid then took these settings and cycles.

```
ENCUT = 500
NBANDS = 224
GGA = PE
LHFCALC = True
HFSCREEN = 0.20787
PRECFOCK = Fast
```

```
       N       E                     dE             d eps       ncg     rms          rms(c)
DAV:   1    -0.215102782743E+03   -0.21510E+03   -0.83386E+00  6032   0.236E+01    0.335E+00
DAV:   2    -0.214863661400E+03    0.23912E+00   -0.91583E-01  6880   0.636E+00    0.157E+00
DAV:   3    -0.214885099933E+03   -0.21439E-01   -0.24188E-01  6496   0.329E+00    0.119E+00
DAV:   4    -0.214869757621E+03    0.15342E-01   -0.48099E-02  6608   0.150E+00    0.788E-01
DAV:   5    -0.214862797214E+03    0.69604E-02   -0.19248E-02  5568   0.941E-01    0.500E-01
DAV:   6    -0.214863614799E+03   -0.81758E-03   -0.12984E-02  4992   0.430E-01    0.376E-01
DAV:   7    -0.214862620636E+03    0.99416E-03   -0.10168E-03  3072   0.447E-01    0.267E-01
DAV:   8    -0.214862641560E+03   -0.20923E-04   -0.85385E-04  2176   0.244E-01
   1 F= -.21486264E+03 E0= -.21486264E+03  d E =-.667803E-52
```

These are its levels at every point that was run.

```
 k-point     1 :       0.0000    0.0000    0.0000
  band No.  band energies     occupation
    183      -1.7209      2.00000
    184      -1.7006      2.00000
    185       1.0439      0.00000
    186       2.1373      0.00000
 k-point     2 :       0.5000    0.0000    0.0000
  band No.  band energies     occupation
    183      -1.7200      2.00000
    184      -1.7052      2.00000
    185       1.0489      0.00000
    186       2.1607      0.00000
 k-point     3 :       0.0000    0.5000    0.0000
  band No.  band energies     occupation
    183      -1.6623      2.00000
    184      -1.6502      2.00000
    185       1.0459      0.00000
    186       2.1385      0.00000
 k-point     4 :       0.5000    0.5000    0.0000
  band No.  band energies     occupation
    183      -1.7198      2.00000
    184      -1.7045      2.00000
    185       1.0387      0.00000
    186       2.1439      0.00000
 k-point     5 :       0.0000    0.0000    0.5000
  band No.  band energies     occupation
    183      -1.6616      2.00000
    184      -1.6482      2.00000
    185       1.0350      0.00000
    186       2.1369      0.00000
 k-point     6 :       0.5000    0.0000    0.5000
  band No.  band energies     occupation
    183      -1.7181      2.00000
    184      -1.7069      2.00000
    185       1.0485      0.00000
    186       2.1442      0.00000
 k-point     7 :       0.0000    0.5000    0.5000
  band No.  band energies     occupation
    183      -1.7441      2.00000
    184      -1.7397      2.00000
    185       1.0329      0.00000
    186       2.0987      0.00000
 k-point     8 :       0.5000    0.5000    0.5000
  band No.  band energies     occupation
    183      -1.7237      2.00000
    184      -1.7022      2.00000
    185       1.0382      0.00000
    186       2.1570      0.00000
```

The valence top lies at (0, 0, 0.5) and the conduction bottom at (0, 0.5, 0.5), so the gap is 1.0329 − (-1.6482) = 2.681 eV. Among these points the least direct gap is 2.683 eV, at (0, 0, 0.5). At the same settings the hybrid thus changes the gap by +0.752 eV. Those settings, with no rVV10, a lower cutoff and fewer points, take the gap from r²SCAN+rVV10's 1.923 to 1.929 eV, which no error bar here covers. Against the gap of the spectrum's own bands, HSE06's lies 2.6811 − 1.9231 = 0.7580 eV higher. Moving all their empty levels up by that puts their least direct gap at 1.926 + 0.758 = 2.68 eV.

For an error bar both were run again on a 2×1×1 mesh. First r²SCAN, then HSE06:

```
 k-point     3 :       0.0000    0.0000    0.5000
  band No.  band energies     occupation
    183      -1.2315      2.00000
    184      -1.2223      2.00000
    185       0.7110      0.00000
    186       1.6935      0.00000
 k-point     4 :       0.0000    0.5000    0.5000
  band No.  band energies     occupation
    183      -1.3153      2.00000
    184      -1.3129      2.00000
    185       0.7083      0.00000
    186       1.6660      0.00000
```

```
 k-point     3 :       0.0000    0.0000    0.5000
  band No.  band energies     occupation
    183      -1.6615      2.00000
    184      -1.6488      2.00000
    185       1.0363      0.00000
    186       2.1374      0.00000
 k-point     4 :       0.0000    0.5000    0.5000
  band No.  band energies     occupation
    183      -1.7436      2.00000
    184      -1.7392      2.00000
    185       1.0332      0.00000
    186       2.0988      0.00000
```

Here the gaps are 0.7083 − (-1.2223) = 1.931 eV and 1.0332 − (-1.6488) = 2.682 eV, so the hybrid's change is +0.751 eV. HSE06's gaps on the two meshes differ by |2.6811 − 2.6820| = 0.0009 eV.

Heavy atoms' orbitals make up part of the band edges, so r²SCAN was also run with spinors and spin–orbit coupling, self-consistently on a 2×1×1 mesh with the band edges' own points added. Without the coupling it gave edges that are already printed above. These are the edges with it, where each level holds one electron.

```
 k-point     3 :       0.0000    0.0000    0.5000
  band No.  band energies     occupation
    365      -1.2062      1.00000
    366      -1.2062      1.00000
    367      -1.1196      1.00000
    368      -1.1196      1.00000
    369       0.7488      0.00000
    370       0.7488      0.00000
    371       1.6990      0.00000
    372       1.6990      0.00000
 k-point     4 :       0.0000    0.5000    0.5000
  band No.  band energies     occupation
    365      -1.2111      1.00000
    366      -1.2111      1.00000
    367      -1.1899      1.00000
    368      -1.1899      1.00000
    369       0.7461      0.00000
    370       0.7461      0.00000
    371       1.6729      0.00000
    372       1.6729      0.00000
```

The gap goes from 0.7083 − (-1.2223) = 1.931 eV to 0.7461 − (-1.1196) = 1.866 eV, a change of -0.065 eV. Added to HSE06's gap, that gives 2.62 eV. The spectrum below leaves the coupling out.

#### Which transitions are allowed

A transition's oscillator strength along an axis is f = ΔE |r|² / (ħ²/2m), with r the dipole between its two states, read from VASP's file WAVEDER. It is added up over degenerate levels, for one spin. ħ²/2m is 3.810 eV Å². Here and below, physical constants are CODATA's. V1 is the highest filled band and C1 the lowest empty one. Here a transition counts as allowed if f reaches 0.05 along some axis, as forbidden if it stays under 0.001, and as weak in between. These are the lowest at the points of the further run, among those from at most the 11 highest filled bands to at most the 7 lowest empty ones, with r²SCAN+rVV10's own energies.

At (0, 0, 0.5):

| ΔE (eV) | From | To | r² along x, y, z (Å²) | f along x | f along y | f along z | Kind |
| --- | --- | --- | --- | --- | --- | --- | --- |
| 1.926 | V1 (Br p 100%) | C1 (Br p 63% and Pb s 31%) | 0.0002, 0.0409, 0.0001 | 0.0001 | 0.0207 | 0.0001 | weak |
| 1.935 | V2 (Br p 100%) | C1 (Br p 63% and Pb s 31%) | 0.0004, 0.0000, 0.0001 | 0.0002 | 0.0000 | 0.0000 | forbidden |
| 1.999 | V3 (Br p 99%) | C1 (Br p 63% and Pb s 31%) | 0.0079, 0.0745, 0.0006 | 0.0042 | 0.0391 | 0.0003 | weak |
| 2.001 | V4 (Br p 99%) | C1 (Br p 63% and Pb s 31%) | 0.0101, 0.0027, 0.0009 | 0.0053 | 0.0014 | 0.0005 | weak |
| 2.005 | V5 (Br p 99%) | C1 (Br p 63% and Pb s 31%) | 0.0759, 0.0097, 0.0001 | 0.0399 | 0.0051 | 0.0001 | weak |
| 2.028 | V6 (Br p 99%) | C1 (Br p 63% and Pb s 31%) | 0.0020, 0.0053, 0.0055 | 0.0011 | 0.0028 | 0.0029 | weak |
| 2.084 | V7 (Br p 96%) | C1 (Br p 63% and Pb s 31%) | 0.0026, 0.1454, 0.0027 | 0.0014 | 0.0795 | 0.0014 | allowed |
| 2.119 | V8 (Br p 97%) | C1 (Br p 63% and Pb s 31%) | 0.0007, 0.0489, 0.0138 | 0.0004 | 0.0272 | 0.0077 | weak |
| 2.132 | V9 (Br p 98%) | C1 (Br p 63% and Pb s 31%) | 0.0016, 0.0000, 0.0649 | 0.0009 | 0.0000 | 0.0363 | weak |
| 2.159 | V10 (Br p 97%) | C1 (Br p 63% and Pb s 31%) | 0.2462, 0.0000, 0.0031 | 0.1396 | 0.0000 | 0.0017 | allowed |
| 2.192 | V11 (Br p 98%) | C1 (Br p 63% and Pb s 31%) | 0.0084, 0.0036, 0.1658 | 0.0049 | 0.0021 | 0.0954 | allowed |
| 2.911 | V1 (Br p 100%) | C2+3 (Ti d 83% and Br p 13%) | 0.0000, 0.0001, 0.0014 | 0.0000 | 0.0001 | 0.0011 | weak |

At (0, 0.5, 0.5):

| ΔE (eV) | From | To | r² along x, y, z (Å²) | f along x | f along y | f along z | Kind |
| --- | --- | --- | --- | --- | --- | --- | --- |
| 2.016 | V1 (Br p 99%) | C1 (Br p 63% and Pb s 31%) | 0.0002, 0.0227, 0.0053 | 0.0001 | 0.0120 | 0.0028 | weak |
| 2.018 | V2 (Br p 99%) | C1 (Br p 63% and Pb s 31%) | 0.1115, 0.0024, 0.0000 | 0.0591 | 0.0012 | 0.0000 | allowed |
| 2.025 | V3 (Br p 99%) | C1 (Br p 63% and Pb s 31%) | 0.0094, 0.0046, 0.0187 | 0.0050 | 0.0024 | 0.0099 | weak |
| 2.034 | V4 (Br p 99%) | C1 (Br p 63% and Pb s 31%) | 0.0067, 0.0043, 0.0253 | 0.0036 | 0.0023 | 0.0135 | weak |
| 2.042 | V5 (Br p 99%) | C1 (Br p 63% and Pb s 31%) | 0.0008, 0.0012, 0.0011 | 0.0004 | 0.0006 | 0.0006 | forbidden |
| 2.048 | V6 (Br p 99%) | C1 (Br p 63% and Pb s 31%) | 0.0016, 0.0075, 0.0034 | 0.0009 | 0.0040 | 0.0019 | weak |
| 2.054 | V7 (Br p 99%) | C1 (Br p 63% and Pb s 31%) | 0.0034, 0.0038, 0.0142 | 0.0019 | 0.0020 | 0.0077 | weak |
| 2.065 | V8 (Br p 99%) | C1 (Br p 63% and Pb s 31%) | 0.0000, 0.0106, 0.0120 | 0.0000 | 0.0057 | 0.0065 | weak |
| 2.088 | V9 (Br p 98%) | C1 (Br p 63% and Pb s 31%) | 0.0067, 0.0014, 0.0508 | 0.0037 | 0.0007 | 0.0278 | weak |
| 2.110 | V10 (Br p 98%) | C1 (Br p 63% and Pb s 31%) | 0.0061, 0.0011, 0.0003 | 0.0034 | 0.0006 | 0.0001 | weak |
| 2.119 | V11 (Br p 99%) | C1 (Br p 63% and Pb s 31%) | 0.0100, 0.0002, 0.0099 | 0.0055 | 0.0001 | 0.0055 | weak |
| 2.973 | V1 (Br p 99%) | C2 (Ti d 79% and Br p 15%) | 0.0030, 0.0000, 0.0009 | 0.0023 | 0.0000 | 0.0007 | weak |

At Γ:

| ΔE (eV) | From | To | r² along x, y, z (Å²) | f along x | f along y | f along z | Kind |
| --- | --- | --- | --- | --- | --- | --- | --- |
| 1.984 | V1 (Br p 98%) | C1 (Br p 64% and Pb s 31%) | 0.0001, 0.0096, 0.0038 | 0.0000 | 0.0050 | 0.0020 | weak |
| 2.012 | V2 (Br p 99%) | C1 (Br p 64% and Pb s 31%) | 0.0000, 0.0117, 0.0004 | 0.0000 | 0.0062 | 0.0002 | weak |
| 2.016 | V3 (Br p 98%) | C1 (Br p 64% and Pb s 31%) | 0.0422, 0.0479, 0.0002 | 0.0223 | 0.0253 | 0.0001 | weak |
| 2.026 | V4 (Br p 99%) | C1 (Br p 64% and Pb s 31%) | 0.0277, 0.0161, 0.0003 | 0.0147 | 0.0086 | 0.0002 | weak |
| 2.033 | V5 (Br p 99%) | C1 (Br p 64% and Pb s 31%) | 0.0018, 0.0095, 0.0009 | 0.0009 | 0.0051 | 0.0005 | weak |
| 2.047 | V6 (Br p 99%) | C1 (Br p 64% and Pb s 31%) | 0.0355, 0.0356, 0.0000 | 0.0191 | 0.0191 | 0.0000 | weak |
| 2.053 | V7 (Br p 99%) | C1 (Br p 64% and Pb s 31%) | 0.0014, 0.0037, 0.0004 | 0.0008 | 0.0020 | 0.0002 | weak |
| 2.067 | V8 (Br p 99%) | C1 (Br p 64% and Pb s 31%) | 0.0001, 0.0297, 0.0017 | 0.0000 | 0.0161 | 0.0009 | weak |
| 2.076 | V9 (Br p 99%) | C1 (Br p 64% and Pb s 31%) | 0.0199, 0.1074, 0.0000 | 0.0109 | 0.0585 | 0.0000 | allowed |
| 2.106 | V10 (Br p 99%) | C1 (Br p 64% and Pb s 31%) | 0.0002, 0.0063, 0.0103 | 0.0001 | 0.0035 | 0.0057 | weak |
| 2.112 | V11 (Br p 97%) | C1 (Br p 64% and Pb s 31%) | 0.0000, 0.0088, 0.1518 | 0.0000 | 0.0049 | 0.0841 | allowed |
| 2.949 | V1 (Br p 98%) | C2 (Ti d 86% and Br p 11%) | 0.0002, 0.0066, 0.0086 | 0.0001 | 0.0051 | 0.0067 | weak |

The lowest transition, at (0, 0, 0.5), goes from Br p 100% to Br p 63% and Pb s 31%. It is weak, with f = 0.021 along y. The lowest allowed one at the points listed lies 0.092 eV higher, at (0, 0.5, 0.5).

#### The spectrum

These are rows of VASP's imaginary part, every 0.1 eV and then every 0.5, on the 3×2×2 mesh, from just under the gap, before any shift.

```
  frequency dependent IMAGINARY DIELECTRIC FUNCTION (independent particle, no local field effects) density-density
     E(ev)      X         Y         Z        XY        YZ        ZX
    1.700000    0.000000    0.000000    0.000000    0.000000    0.000000    0.000000
    1.800000    0.000000    0.000000    0.000000    0.000000    0.000000    0.000000
    1.900000    0.000000    0.000000    0.000000    0.000000    0.000000    0.000000
    2.000000    0.239338    0.120343    0.072984    0.043648    0.011796    0.017539
    2.100000    0.359674    0.834015    1.047990   -0.196538   -0.138193    0.172484
    2.200000    0.327227    0.454617    0.625701   -0.119309    0.067425   -0.052518
    2.300000    0.386149    0.241327    0.201000   -0.002050    0.057098    0.034452
    2.400000    0.438252    0.330010    0.275889    0.148604    0.024256    0.096114
    2.500000    0.610624    0.608374    0.234532   -0.220613    0.174620   -0.091623
    2.600000    0.378777    0.109542    0.165698   -0.049808    0.027926   -0.042960
    2.700000    0.527751    0.160483    0.106529    0.085325    0.046435    0.171001
    2.800000    0.120892    0.336233    0.111911   -0.026673    0.043255    0.034656
    2.900000    0.324750    0.244572    0.278551    0.123435    0.053935    0.001135
    3.000000    0.528893    0.413008    0.352960    0.044878    0.045285   -0.042060
    3.100000    2.719877    3.502475    3.334212    0.144170    0.419896    0.064142
    3.200000    6.358306    5.205632    5.769995    0.627273    0.405766    0.025742
    3.300000    3.763424    4.502696    4.044706    0.056044    0.203692    0.265141
    3.400000    3.803264    4.477428    5.130166    0.001777   -0.875214   -0.316693
    3.500000    1.906358    3.734837    3.390221    0.363521    0.055679    0.036538
    3.600000    2.191996    2.234377    2.267739    0.079949    0.015889   -0.120244
    3.700000    2.676943    3.300967    3.420338    0.190615    0.128320    0.348280
    3.800000    4.870595    5.552244    4.994519    0.088654    0.108534    0.046577
    3.900000    6.274081    4.027878    4.089699    0.032160    0.336783    0.151450
    4.000000    5.003573    4.601984    4.552614    0.120521   -0.036801    0.268367
    4.100000    3.625908    4.100722    4.053083   -0.267357    0.597542   -0.249330
    4.200000    4.280499    3.950224    3.361629   -0.191436    0.108679   -0.117720
    4.300000    3.782251    2.241155    2.426390   -0.125316    0.217634    0.032989
    4.400000    5.137630    3.743490    2.514783    0.192249    0.006612    0.086444
    4.500000    4.882510    4.690016    2.878078    0.205332   -0.197432   -0.370665
    4.600000    2.862165    1.993322    2.710407    0.068332   -0.323080    0.032952
    4.700000    1.944445    1.891570    1.937138    0.004977    0.080097    0.051603
    4.800000    3.488129    2.925450    3.179434    0.045046   -0.458981    0.146884
    4.900000    2.034950    1.962207    1.859318    0.039762   -0.056883    0.060783
    5.000000    2.005369    2.386676    2.265240    0.042565   -0.075160   -0.109950
    5.100000    2.043546    1.960409    1.936316    0.132668    0.135179    0.049665
    5.200000    2.022556    2.210117    2.159906    0.029990   -0.010703    0.258272
    5.300000    1.861498    1.818120    2.009764    0.054108   -0.164150   -0.132633
    5.400000    1.467875    1.710657    1.740861    0.134322   -0.111535   -0.043474
    5.500000    2.155033    2.172061    2.432469   -0.100032   -0.139595   -0.159179
    5.600000    1.729121    2.932595    3.025955    0.085540   -0.011537    0.009293
    5.700000    2.236220    3.533939    3.987606   -0.038014   -0.009074    0.292591
    5.800000    3.404759    2.803709    2.930252    0.084755    0.099372   -0.097890
    5.900000    2.343624    3.017744    3.674281   -0.037587   -0.416125   -0.168482
    6.000000    2.867491    2.223558    2.578159   -0.133941    0.095226   -0.144263
    6.100000    3.282113    2.805298    2.908427    0.288639   -0.106425   -0.030784
    6.200000    5.873229    7.947729    6.876040    0.302526   -1.076535   -0.281379
    6.300000    5.513716    4.365148    4.955726    0.206592   -0.078841    0.625413
    6.400000    5.182013    4.868721    4.320857   -0.130076    0.127053   -0.163476
    6.500000    2.836102    3.789350    3.061766   -0.128827   -0.089242    0.135751
    6.600000    1.833068    2.141104    2.139447   -0.025354   -0.165209    0.045090
    6.700000    1.860541    1.894696    1.764857   -0.037421   -0.143093   -0.094747
    6.800000    1.148215    1.392181    1.269984   -0.043061   -0.020668   -0.021187
    6.900000    1.422248    1.295994    1.404229   -0.069593    0.063307   -0.002260
    7.000000    0.918802    1.229009    0.916049   -0.005828    0.107261   -0.094792
    7.100000    1.074739    0.945644    0.856898    0.115568    0.011550    0.029166
    7.200000    0.893383    0.897037    0.895998    0.000278   -0.006199    0.043489
    7.300000    1.042558    1.196224    1.079685   -0.093388    0.111935   -0.085197
    7.400000    1.228054    1.108385    1.266147   -0.025907    0.014921    0.112151
    7.500000    1.439294    1.415876    1.361511   -0.048628   -0.031862   -0.151739
    7.600000    0.935530    1.261362    1.189095   -0.087097   -0.134037   -0.061233
    7.700000    1.165915    1.334031    1.191437    0.080904   -0.093837    0.019889
    7.800000    1.199097    1.008421    1.042492   -0.029248    0.009002    0.074601
    7.900000    1.189229    1.056140    1.015293   -0.020870    0.095327    0.010168
    8.000000    1.266939    1.281953    1.463325   -0.061210   -0.116397    0.019033
    8.100000    1.311388    1.412283    1.288241    0.022981    0.023416    0.008937
    8.200000    1.155909    1.369906    1.432105   -0.039018    0.015145    0.005640
    8.300000    1.358100    1.300591    1.267644   -0.032595    0.035793    0.053690
    8.400000    1.945212    2.175306    1.823411    0.145907   -0.001994   -0.062275
    8.500000    2.071854    2.041016    2.201364    0.060114   -0.173687   -0.015137
    8.600000    2.094435    2.205524    2.270086   -0.097332   -0.132507   -0.081734
    8.700000    2.312123    2.533841    2.876745   -0.231238    0.062731   -0.203566
    8.800000    3.273313    3.089149    2.851934   -0.006384    0.178642    0.219577
    8.900000    3.124733    3.554193    3.491174   -0.073492    0.110065   -0.044071
    9.000000    3.772322    3.490206    3.394493    0.033047   -0.104267    0.024019
    9.100000    5.276334    3.889830    3.958196    0.269799   -0.117612    0.045216
    9.200000    3.638749    4.057824    3.910035   -0.142430   -0.077931   -0.148590
    9.300000    3.829759    4.020235    3.903852    0.114697    0.031308   -0.009572
    9.400000    2.743232    3.739476    3.504478    0.023837    0.251652    0.019245
    9.500000    3.072899    3.256922    3.495135   -0.053133   -0.300253   -0.038263
    9.600000    2.947265    2.840970    2.863382    0.018863   -0.169303   -0.058402
    9.700000    2.861868    2.887618    2.874544    0.055602   -0.078398   -0.039500
    9.800000    2.804049    2.889909    3.104291    0.163073    0.122119    0.163462
    9.900000    3.124775    3.321163    3.328285    0.080800    0.162808    0.008037
   10.000000    2.970840    3.394244    3.289767   -0.189733    0.114755   -0.192005
   10.100000    3.095459    3.689686    3.389682    0.130967   -0.094051    0.056637
   10.200000    3.056588    3.130718    3.112146    0.062721    0.305178    0.086437
   10.300000    3.596820    3.583546    3.415602    0.037205   -0.164290    0.034353
   10.400000    3.589741    3.784203    3.397145    0.007808    0.107938    0.012382
   10.500000    3.865538    3.415687    3.432479   -0.181480    0.140637   -0.104959
   10.600000    3.761900    3.640773    3.364839   -0.127899    0.073260   -0.059157
   10.700000    3.495050    3.858423    3.692298   -0.022451    0.043782   -0.018707
   10.800000    4.065750    3.758844    3.979442   -0.144044   -0.006584   -0.168380
   10.900000    3.823408    3.828226    3.721542   -0.042475   -0.012254    0.007132
   11.000000    3.018576    4.080914    4.214552    0.135402   -0.030842    0.045264
   11.100000    3.153401    3.508388    3.452825   -0.009419    0.045026    0.090370
   11.200000    3.274087    3.667669    3.693545   -0.034677   -0.044932    0.033503
   11.300000    2.799967    3.468326    3.487531    0.098741    0.125581    0.032582
   11.400000    2.753342    2.863512    2.910264   -0.065221    0.010969    0.016941
   11.500000    3.025304    3.051137    3.340127   -0.012390    0.355558   -0.093833
   11.600000    2.949126    2.800478    2.926413   -0.085537   -0.014592    0.000231
   11.700000    2.846017    2.883278    2.822392    0.129524   -0.017186    0.107540
   11.800000    2.715792    2.813094    2.790056    0.042433    0.004514    0.059823
   11.900000    2.750600    2.614351    2.707442   -0.016999   -0.082106   -0.006098
   12.000000    2.746273    2.686059    2.842017   -0.023334    0.041641    0.008223
   12.500000    3.457807    3.083438    3.070842   -0.107911   -0.168375    0.096520
   13.000000    2.587190    2.714751    2.718344    0.015939    0.098118   -0.001748
   13.500000    2.482398    2.162648    2.216391   -0.128276    0.016382   -0.131802
   14.000000    2.013649    1.892100    1.875260   -0.002336    0.114509    0.007250
   14.500000    1.551321    1.321228    1.409754   -0.016365   -0.098408   -0.073064
   15.000000    1.155144    1.256465    1.194375    0.017279    0.006315    0.026827
   15.500000    1.258560    1.190919    1.223803   -0.026336   -0.010531    0.013651
   16.000000    0.913386    0.942290    0.958674   -0.009342   -0.019394   -0.013610
   16.500000    1.455930    1.466587    1.425246   -0.045096   -0.057669    0.001226
   17.000000    0.892247    0.813797    0.842668   -0.003354    0.006196    0.000808
   17.500000    1.002432    1.222894    1.157335    0.062870    0.022208    0.060621
   18.000000    0.750724    0.784140    0.780903   -0.002892   -0.018389    0.001126
   18.500000    0.681616    0.710329    0.738977   -0.004481    0.004443   -0.001888
   19.000000    0.655835    0.668023    0.662289   -0.011175    0.008519   -0.008066
   19.500000    0.539443    0.602582    0.597122    0.012588   -0.011565   -0.010115
   20.000000    0.502163    0.516398    0.512531   -0.017754    0.019983   -0.012781
   20.500000    0.441711    0.472615    0.481923    0.006656   -0.021618    0.012306
   21.000000    0.423419    0.411982    0.404329   -0.003089    0.006187   -0.013590
   21.500000    0.393970    0.317956    0.315572   -0.000953   -0.017168   -0.012805
   22.000000    0.286414    0.289367    0.294301   -0.005641    0.018123   -0.001169
   22.500000    0.299855    0.259247    0.262765    0.001397    0.003233    0.006643
   23.000000    0.256796    0.259154    0.265902   -0.004859    0.007467   -0.009687
   23.500000    0.211525    0.216851    0.215839    0.003778   -0.004368   -0.000602
   24.000000    0.193234    0.190954    0.193517   -0.001421   -0.005513   -0.001594
```

Every transition under 30 eV was moved up by the 0.758 eV that brings the gap to HSE06's, with its dipole kept, and ε₁ was found again. That takes the mean static permittivity from 4.34 to 3.95, with principal values from 3.92 to 4.00.

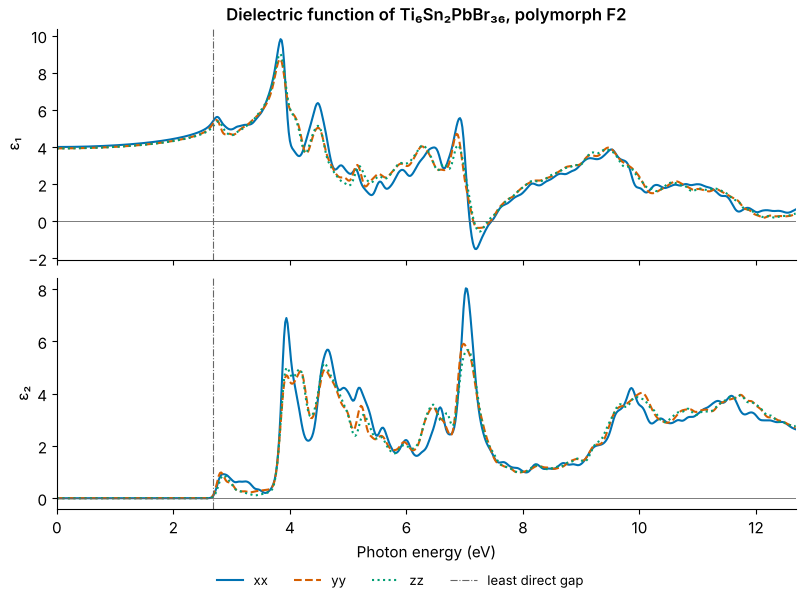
Ordering F2-4 (P1). The real (top) and imaginary (bottom) diagonal parts of the dielectric tensor from independent transitions in r²SCAN+rVV10, moved up by 0.76 eV to HSE06's gap, smoothed by 0.05 eV.

The table gives the tensor that results, in the axes above, each value as a mean over 0.02 eV. The complex index is n + ik = √ε, the absorption coefficient is α = 4πk/λ, and the reflectance face on is |(√ε − 1)/(√ε + 1)|². In the table n, k and α are those of the mean of the tensor's diagonal, and R is the mean over its three principal polarisations.

| Energy (eV) | ε₁ xx | ε₁ yy | ε₁ zz | ε₁ xy | ε₁ xz | ε₁ yz | ε₂ xx | ε₂ yy | ε₂ zz | ε₂ xy | ε₂ xz | ε₂ yz | n | k | α (1/µm) | R (%) |
| --- | --- | --- | --- | --- | --- | --- | --- | --- | --- | --- | --- | --- | --- | --- | --- | --- |
| 0.0 | 4.00 | 3.93 | 3.93 | 0.00 | 0.00 | 0.00 | 0.00 | 0.00 | 0.00 | 0.00 | 0.00 | 0.00 | 1.988 | 0.000 | 0.00 | 10.9 |
| 0.5 | 4.03 | 3.95 | 3.95 | -0.01 | 0.00 | -0.01 | 0.00 | 0.00 | 0.00 | 0.00 | 0.00 | 0.00 | 1.993 | 0.000 | 0.00 | 11.0 |
| 1.0 | 4.09 | 4.01 | 4.01 | -0.01 | 0.00 | -0.01 | 0.00 | 0.00 | 0.00 | 0.00 | 0.00 | 0.00 | 2.009 | 0.000 | 0.00 | 11.2 |
| 1.5 | 4.22 | 4.13 | 4.12 | -0.01 | 0.00 | -0.01 | 0.00 | 0.00 | 0.00 | 0.00 | 0.00 | 0.00 | 2.039 | 0.000 | 0.00 | 11.7 |
| 1.7 | 4.29 | 4.20 | 4.19 | -0.01 | 0.00 | -0.01 | 0.00 | 0.00 | 0.00 | 0.00 | 0.00 | 0.00 | 2.056 | 0.000 | 0.00 | 11.9 |
| 1.8 | 4.34 | 4.24 | 4.23 | -0.01 | 0.00 | -0.01 | 0.00 | 0.00 | 0.00 | 0.00 | 0.00 | 0.00 | 2.066 | 0.000 | 0.00 | 12.1 |
| 1.9 | 4.38 | 4.28 | 4.27 | -0.01 | 0.00 | -0.01 | 0.00 | 0.00 | 0.00 | 0.00 | 0.00 | 0.00 | 2.077 | 0.000 | 0.00 | 12.2 |
| 2.0 | 4.44 | 4.33 | 4.32 | -0.01 | 0.00 | -0.01 | 0.00 | 0.00 | 0.00 | 0.00 | 0.00 | 0.00 | 2.089 | 0.000 | 0.00 | 12.4 |
| 2.1 | 4.50 | 4.39 | 4.38 | -0.01 | 0.00 | -0.01 | 0.00 | 0.00 | 0.00 | 0.00 | 0.00 | 0.00 | 2.103 | 0.000 | 0.00 | 12.6 |
| 2.2 | 4.57 | 4.45 | 4.44 | -0.02 | 0.00 | -0.01 | 0.00 | 0.00 | 0.00 | 0.00 | 0.00 | 0.00 | 2.119 | 0.000 | 0.00 | 12.9 |
| 2.3 | 4.65 | 4.53 | 4.51 | -0.02 | 0.00 | -0.01 | 0.00 | 0.00 | 0.00 | 0.00 | 0.00 | 0.00 | 2.137 | 0.000 | 0.00 | 13.1 |
| 2.4 | 4.76 | 4.63 | 4.60 | -0.02 | 0.00 | -0.01 | 0.00 | 0.00 | 0.00 | 0.00 | 0.00 | 0.00 | 2.159 | 0.000 | 0.00 | 13.5 |
| 2.5 | 4.88 | 4.75 | 4.71 | -0.03 | 0.00 | -0.01 | 0.00 | 0.00 | 0.00 | 0.00 | 0.00 | 0.00 | 2.186 | 0.000 | 0.00 | 13.9 |
| 2.6 | 5.07 | 4.92 | 4.86 | -0.05 | 0.00 | -0.01 | 0.00 | 0.00 | 0.00 | 0.00 | 0.00 | 0.00 | 2.225 | 0.000 | 0.00 | 14.4 |
| 2.7 | 5.46 | 5.33 | 5.17 | -0.08 | 0.01 | -0.02 | 0.02 | 0.04 | 0.02 | 0.00 | 0.00 | 0.00 | 2.306 | 0.006 | 0.16 | 15.6 |
| 2.8 | 5.66 | 4.90 | 5.60 | -0.09 | -0.10 | -0.19 | 1.10 | 1.45 | 0.81 | -0.38 | 0.00 | 0.06 | 2.333 | 0.241 | 6.83 | 16.5 |
| 2.9 | 5.36 | 4.62 | 4.70 | 0.07 | -0.03 | 0.08 | 1.27 | 0.40 | 0.80 | -0.10 | -0.02 | -0.14 | 2.221 | 0.185 | 5.45 | 14.7 |
| 3.0 | 5.07 | 4.65 | 4.56 | 0.13 | 0.08 | -0.06 | 1.04 | 0.62 | 0.74 | -0.13 | -0.06 | 0.05 | 2.190 | 0.183 | 5.56 | 14.2 |
| 3.1 | 5.37 | 4.89 | 4.88 | 0.07 | -0.02 | 0.06 | 0.70 | 0.22 | 0.35 | 0.12 | -0.01 | 0.01 | 2.249 | 0.094 | 2.96 | 14.9 |
| 3.2 | 5.38 | 5.10 | 5.01 | -0.12 | 0.03 | -0.04 | 0.67 | 0.22 | 0.18 | -0.07 | 0.04 | 0.06 | 2.273 | 0.079 | 2.55 | 15.2 |
| 3.3 | 5.30 | 5.28 | 5.23 | 0.07 | 0.02 | 0.01 | 0.77 | 0.19 | 0.20 | 0.02 | 0.06 | 0.01 | 2.297 | 0.085 | 2.83 | 15.6 |
| 3.4 | 5.37 | 5.59 | 5.55 | 0.15 | 0.06 | 0.01 | 0.12 | 0.13 | 0.03 | -0.05 | 0.00 | 0.01 | 2.346 | 0.020 | 0.69 | 16.2 |
| 3.5 | 5.74 | 5.84 | 5.90 | 0.04 | 0.00 | 0.01 | 0.45 | 0.37 | 0.21 | 0.13 | -0.04 | -0.08 | 2.415 | 0.071 | 2.51 | 17.2 |
| 3.6 | 6.54 | 6.46 | 6.43 | 0.08 | 0.00 | -0.01 | 0.17 | 0.30 | 0.33 | 0.02 | 0.07 | 0.06 | 2.546 | 0.052 | 1.91 | 19.0 |
| 3.7 | 7.38 | 7.05 | 7.27 | 0.02 | -0.06 | -0.03 | 0.35 | 0.44 | 0.28 | 0.04 | 0.02 | 0.02 | 2.690 | 0.067 | 2.49 | 21.0 |
| 3.8 | 9.10 | 8.92 | 8.99 | 0.21 | 0.18 | 0.06 | 1.21 | 1.26 | 1.34 | 0.23 | 0.08 | 0.07 | 3.008 | 0.211 | 8.12 | 25.3 |
| 3.9 | 10.55 | 8.33 | 8.71 | -0.29 | -0.10 | -0.44 | 7.68 | 5.52 | 5.72 | -0.04 | 0.08 | -0.06 | 3.190 | 0.989 | 39.08 | 31.0 |
| 4.0 | 3.73 | 5.85 | 5.84 | -0.33 | -0.08 | -0.04 | 5.01 | 4.26 | 4.47 | -0.27 | -0.22 | -0.25 | 2.452 | 0.934 | 37.87 | 23.6 |
| 4.1 | 3.39 | 5.49 | 5.63 | 0.01 | 0.09 | -0.07 | 4.48 | 4.56 | 4.99 | 0.47 | 0.08 | -0.38 | 2.405 | 0.973 | 40.42 | 23.4 |
| 4.2 | 3.31 | 4.46 | 4.13 | -0.11 | 0.12 | 0.14 | 2.78 | 5.36 | 5.28 | 0.63 | 0.00 | -0.79 | 2.230 | 1.004 | 42.72 | 21.7 |
| 4.3 | 4.54 | 3.83 | 3.87 | -0.08 | -0.02 | 0.20 | 2.05 | 3.54 | 2.97 | -0.05 | -0.02 | -0.17 | 2.128 | 0.670 | 29.22 | 17.1 |
| 4.4 | 5.62 | 5.01 | 4.90 | 0.00 | 0.06 | 0.07 | 2.27 | 3.08 | 3.56 | -0.04 | -0.01 | 0.14 | 2.361 | 0.629 | 28.03 | 19.4 |
| 4.5 | 6.88 | 5.12 | 5.43 | -0.16 | -0.13 | 0.09 | 4.72 | 3.86 | 4.12 | 0.25 | 0.13 | 0.05 | 2.549 | 0.831 | 37.88 | 23.2 |
| 4.6 | 5.31 | 3.86 | 3.62 | -0.11 | 0.11 | 0.19 | 5.13 | 4.99 | 5.46 | 0.18 | -0.01 | -0.29 | 2.343 | 1.108 | 51.65 | 24.6 |
| 4.7 | 3.10 | 3.07 | 3.15 | -0.12 | 0.02 | -0.04 | 5.07 | 4.71 | 4.30 | -0.43 | -0.21 | 0.06 | 2.090 | 1.123 | 53.48 | 22.6 |
| 4.8 | 2.91 | 2.34 | 2.42 | 0.13 | -0.23 | 0.24 | 4.05 | 4.32 | 4.02 | -0.12 | -0.03 | -0.14 | 1.926 | 1.073 | 52.20 | 20.8 |
| 4.9 | 3.34 | 2.33 | 2.11 | 0.09 | 0.11 | 0.16 | 4.42 | 3.40 | 3.66 | -0.12 | -0.08 | 0.32 | 1.899 | 1.007 | 50.02 | 19.3 |
| 5.0 | 2.74 | 1.95 | 1.65 | 0.03 | -0.05 | -0.32 | 4.05 | 3.50 | 3.45 | 0.23 | 0.00 | 0.25 | 1.781 | 1.029 | 52.17 | 19.1 |
| 5.1 | 2.60 | 2.58 | 2.23 | 0.21 | -0.06 | -0.11 | 2.97 | 2.33 | 2.24 | -0.01 | 0.08 | 0.02 | 1.730 | 0.725 | 37.49 | 13.3 |
| 5.2 | 1.30 | 3.02 | 3.55 | -0.17 | 0.07 | -0.57 | 4.28 | 2.61 | 2.47 | 0.25 | -0.03 | -0.24 | 1.830 | 0.853 | 44.96 | 17.4 |
| 5.3 | 1.73 | 1.51 | 2.07 | -0.02 | 0.27 | -0.26 | 3.09 | 2.20 | 2.72 | 0.02 | 0.19 | -0.12 | 1.576 | 0.846 | 45.47 | 14.3 |
| 5.4 | 1.37 | 2.13 | 1.87 | 0.02 | -0.07 | 0.08 | 3.49 | 3.09 | 2.79 | -0.52 | -0.50 | -0.01 | 1.642 | 0.951 | 52.03 | 16.6 |
| 5.5 | 2.02 | 2.62 | 2.36 | 0.07 | 0.04 | 0.02 | 2.17 | 2.21 | 2.06 | -0.17 | 0.05 | -0.12 | 1.659 | 0.647 | 36.04 | 11.4 |
| 5.6 | 2.08 | 2.44 | 2.28 | 0.12 | 0.16 | 0.16 | 2.62 | 2.40 | 2.39 | 0.06 | 0.02 | -0.12 | 1.676 | 0.738 | 41.86 | 13.1 |
| 5.7 | 2.05 | 2.40 | 2.41 | 0.16 | 0.03 | 0.21 | 2.21 | 1.95 | 1.87 | -0.22 | -0.10 | -0.04 | 1.633 | 0.615 | 35.54 | 10.8 |
| 5.8 | 2.17 | 2.85 | 2.79 | 0.00 | -0.08 | 0.09 | 1.53 | 1.82 | 1.56 | -0.03 | 0.00 | 0.10 | 1.685 | 0.486 | 28.57 | 9.5 |
| 5.9 | 2.81 | 3.29 | 3.19 | 0.11 | 0.08 | 0.10 | 2.06 | 2.02 | 1.96 | 0.08 | 0.02 | 0.07 | 1.843 | 0.546 | 32.64 | 12.1 |
| 6.0 | 2.59 | 2.91 | 3.10 | -0.14 | -0.20 | -0.26 | 2.53 | 2.07 | 1.90 | 0.09 | -0.12 | 0.16 | 1.797 | 0.603 | 36.68 | 12.4 |
| 6.1 | 2.58 | 3.17 | 3.32 | -0.05 | -0.01 | 0.04 | 1.66 | 1.78 | 1.81 | -0.06 | -0.09 | -0.28 | 1.805 | 0.485 | 29.98 | 10.9 |
| 6.2 | 3.02 | 3.68 | 3.68 | 0.04 | -0.06 | -0.04 | 1.60 | 1.92 | 1.91 | 0.04 | -0.01 | -0.04 | 1.919 | 0.471 | 29.62 | 12.2 |
| 6.3 | 3.26 | 3.95 | 4.00 | 0.04 | 0.05 | -0.21 | 1.48 | 3.14 | 2.81 | -0.07 | -0.01 | 0.13 | 2.027 | 0.611 | 39.03 | 14.9 |
| 6.4 | 3.90 | 3.53 | 3.44 | -0.06 | -0.03 | -0.01 | 2.70 | 3.83 | 3.76 | 0.08 | 0.06 | -0.24 | 2.075 | 0.827 | 53.64 | 18.3 |
| 6.5 | 4.23 | 2.59 | 2.65 | -0.05 | -0.20 | -0.11 | 2.73 | 3.71 | 3.73 | -0.09 | 0.00 | -0.04 | 1.974 | 0.858 | 56.55 | 18.2 |
| 6.6 | 2.86 | 3.04 | 3.06 | 0.00 | -0.02 | -0.06 | 4.57 | 3.26 | 2.67 | -0.08 | -0.22 | 0.14 | 1.948 | 0.899 | 60.13 | 18.0 |
| 6.7 | 3.39 | 2.92 | 3.45 | -0.04 | 0.17 | -0.02 | 2.31 | 2.50 | 3.35 | 0.04 | 0.24 | -0.23 | 1.936 | 0.703 | 47.71 | 15.0 |
| 6.8 | 4.06 | 4.13 | 3.43 | 0.09 | 0.01 | 0.03 | 1.91 | 1.79 | 1.86 | -0.12 | -0.12 | 0.16 | 2.020 | 0.459 | 31.61 | 13.4 |
| 6.9 | 5.93 | 5.54 | 4.41 | -0.18 | 0.04 | -0.14 | 3.79 | 5.56 | 4.20 | 0.31 | 0.30 | -0.12 | 2.475 | 0.912 | 63.81 | 23.4 |
| 7.0 | 4.91 | 2.57 | 3.00 | -0.04 | 0.29 | -0.11 | 10.35 | 6.07 | 5.70 | 0.06 | -0.54 | 0.18 | 2.413 | 1.527 | 108.36 | 30.4 |
| 7.1 | -0.24 | 0.79 | 1.09 | -0.12 | -0.29 | 0.17 | 7.96 | 5.51 | 6.47 | -0.43 | -0.11 | -0.20 | 1.899 | 1.751 | 125.97 | 33.5 |
| 7.2 | -1.96 | -0.40 | -0.45 | 0.10 | 0.15 | 0.05 | 4.10 | 3.79 | 4.52 | 0.08 | -0.04 | -0.25 | 1.285 | 1.608 | 117.35 | 34.4 |
| 7.3 | -0.88 | -0.43 | -0.50 | 0.04 | 0.03 | 0.01 | 2.70 | 3.01 | 2.73 | 0.09 | -0.14 | 0.13 | 1.066 | 1.319 | 97.61 | 29.2 |
| 7.4 | -0.11 | -0.13 | -0.01 | -0.06 | -0.09 | 0.30 | 2.02 | 2.32 | 2.03 | -0.09 | -0.12 | -0.01 | 1.011 | 1.051 | 78.84 | 21.7 |
| 7.5 | -0.02 | 0.12 | 0.32 | -0.01 | 0.04 | 0.11 | 1.54 | 1.43 | 1.84 | -0.01 | -0.09 | 0.05 | 0.936 | 0.858 | 65.18 | 16.8 |
| 7.6 | 0.75 | 0.94 | 0.74 | -0.04 | 0.11 | 0.13 | 1.28 | 1.25 | 1.21 | 0.03 | 0.09 | 0.01 | 1.071 | 0.581 | 44.72 | 7.6 |
| 7.7 | 0.86 | 1.18 | 1.11 | 0.00 | 0.04 | 0.03 | 1.55 | 1.12 | 1.17 | -0.10 | -0.05 | -0.02 | 1.163 | 0.552 | 43.08 | 6.8 |
| 7.8 | 1.13 | 1.23 | 1.37 | 0.02 | 0.06 | -0.01 | 1.17 | 1.18 | 1.27 | 0.01 | 0.07 | 0.15 | 1.221 | 0.494 | 39.04 | 5.7 |
| 7.9 | 1.46 | 1.61 | 1.62 | 0.04 | 0.05 | -0.08 | 1.22 | 1.04 | 1.04 | 0.02 | 0.03 | 0.05 | 1.317 | 0.417 | 33.36 | 5.0 |
| 8.0 | 1.51 | 1.84 | 1.83 | -0.06 | -0.05 | -0.04 | 1.04 | 0.97 | 1.03 | -0.06 | 0.07 | 0.03 | 1.365 | 0.371 | 30.06 | 4.8 |
| 8.1 | 1.89 | 2.09 | 2.21 | 0.08 | 0.00 | -0.07 | 0.94 | 1.03 | 0.99 | 0.07 | -0.04 | -0.01 | 1.475 | 0.335 | 27.50 | 5.4 |
| 8.2 | 2.02 | 2.25 | 2.19 | 0.02 | -0.05 | -0.06 | 1.60 | 1.32 | 1.35 | -0.05 | -0.13 | -0.07 | 1.538 | 0.462 | 38.43 | 7.6 |
| 8.3 | 1.92 | 2.19 | 2.16 | -0.03 | 0.02 | -0.04 | 1.33 | 1.29 | 1.24 | 0.01 | -0.04 | -0.01 | 1.507 | 0.427 | 35.90 | 6.8 |
| 8.4 | 2.24 | 2.34 | 2.31 | 0.09 | 0.13 | 0.03 | 1.20 | 1.16 | 1.14 | 0.09 | 0.01 | -0.08 | 1.562 | 0.374 | 31.81 | 6.8 |
| 8.5 | 2.30 | 2.35 | 2.53 | -0.04 | 0.08 | 0.02 | 1.11 | 1.16 | 1.17 | 0.03 | 0.05 | 0.00 | 1.589 | 0.360 | 31.05 | 7.0 |
| 8.6 | 2.59 | 2.68 | 2.62 | -0.01 | -0.04 | 0.03 | 1.12 | 1.16 | 1.20 | 0.08 | 0.04 | 0.01 | 1.659 | 0.350 | 30.48 | 7.7 |
| 8.7 | 2.50 | 2.85 | 2.83 | -0.09 | -0.05 | -0.01 | 1.46 | 1.20 | 1.24 | -0.04 | 0.06 | -0.03 | 1.695 | 0.384 | 33.83 | 8.5 |
| 8.8 | 2.70 | 2.96 | 2.85 | 0.04 | -0.02 | 0.06 | 1.18 | 1.46 | 1.39 | -0.09 | 0.04 | -0.04 | 1.728 | 0.389 | 34.67 | 9.0 |
| 8.9 | 2.70 | 3.07 | 3.14 | 0.03 | -0.03 | 0.06 | 1.29 | 1.53 | 1.51 | 0.04 | 0.06 | 0.08 | 1.771 | 0.408 | 36.76 | 9.7 |
| 9.0 | 3.11 | 3.05 | 3.02 | 0.03 | -0.07 | 0.00 | 1.29 | 1.40 | 1.44 | 0.04 | -0.01 | -0.01 | 1.791 | 0.385 | 35.11 | 9.8 |
| 9.1 | 3.42 | 3.50 | 3.52 | 0.09 | -0.05 | -0.08 | 1.67 | 1.56 | 1.37 | -0.06 | -0.07 | -0.01 | 1.908 | 0.402 | 37.09 | 11.5 |
| 9.2 | 3.47 | 3.67 | 3.84 | 0.03 | 0.01 | -0.05 | 1.91 | 1.93 | 1.93 | 0.24 | 0.06 | 0.05 | 1.974 | 0.488 | 45.48 | 13.1 |
| 9.3 | 3.33 | 3.46 | 3.54 | -0.18 | -0.12 | 0.13 | 2.04 | 2.03 | 2.17 | 0.03 | 0.05 | -0.01 | 1.932 | 0.538 | 50.74 | 13.1 |
| 9.4 | 3.50 | 3.93 | 3.90 | -0.09 | 0.02 | 0.17 | 2.03 | 2.22 | 2.56 | -0.14 | -0.08 | 0.16 | 2.023 | 0.561 | 53.48 | 14.4 |
| 9.5 | 3.94 | 3.99 | 3.69 | 0.05 | 0.31 | -0.19 | 2.19 | 2.96 | 2.87 | -0.05 | -0.01 | 0.04 | 2.071 | 0.645 | 62.12 | 15.9 |
| 9.6 | 3.47 | 3.53 | 3.54 | 0.01 | -0.06 | -0.01 | 3.33 | 3.46 | 3.48 | 0.02 | 0.09 | -0.04 | 2.052 | 0.835 | 81.21 | 18.0 |
| 9.7 | 3.29 | 3.07 | 2.97 | 0.16 | -0.12 | 0.03 | 3.39 | 3.51 | 3.65 | -0.11 | -0.13 | -0.08 | 1.976 | 0.890 | 87.54 | 18.1 |
| 9.8 | 3.19 | 3.00 | 2.99 | 0.23 | 0.11 | 0.17 | 3.79 | 3.89 | 3.52 | 0.17 | 0.02 | -0.11 | 1.986 | 0.940 | 93.37 | 18.9 |
| 9.9 | 1.82 | 2.97 | 2.73 | -0.17 | -0.14 | -0.05 | 3.85 | 3.72 | 3.78 | -0.20 | -0.02 | 0.04 | 1.877 | 1.008 | 101.10 | 19.4 |
| 10.0 | 1.95 | 2.58 | 2.22 | 0.14 | 0.20 | 0.03 | 3.50 | 4.14 | 4.00 | -0.17 | -0.02 | -0.24 | 1.835 | 1.057 | 107.15 | 19.8 |
| 10.1 | 1.39 | 1.75 | 1.83 | 0.01 | 0.03 | 0.05 | 3.26 | 4.16 | 4.06 | 0.05 | 0.01 | 0.22 | 1.708 | 1.121 | 114.74 | 20.4 |
| 10.2 | 1.83 | 1.51 | 1.96 | 0.00 | -0.03 | -0.25 | 2.73 | 3.44 | 3.35 | -0.01 | -0.01 | -0.16 | 1.642 | 0.966 | 99.89 | 17.0 |
| 10.3 | 1.98 | 1.52 | 1.59 | 0.02 | 0.04 | 0.17 | 2.95 | 2.98 | 3.12 | 0.04 | 0.01 | -0.19 | 1.605 | 0.939 | 98.07 | 16.4 |
| 10.4 | 1.75 | 1.78 | 1.88 | 0.03 | 0.08 | 0.30 | 3.10 | 3.11 | 2.98 | 0.07 | 0.06 | 0.14 | 1.637 | 0.936 | 98.63 | 16.4 |
| 10.5 | 1.86 | 1.98 | 2.08 | 0.00 | -0.05 | 0.13 | 2.88 | 2.88 | 3.00 | 0.07 | -0.03 | 0.05 | 1.658 | 0.880 | 93.70 | 15.4 |
| 10.6 | 1.96 | 2.15 | 2.06 | -0.05 | -0.07 | 0.05 | 2.93 | 3.01 | 3.18 | -0.06 | 0.02 | 0.21 | 1.693 | 0.898 | 96.49 | 16.0 |
| 10.7 | 1.72 | 2.08 | 1.80 | -0.12 | -0.05 | -0.01 | 2.85 | 3.34 | 3.44 | -0.09 | -0.10 | 0.02 | 1.670 | 0.961 | 104.18 | 17.0 |
| 10.8 | 2.15 | 1.81 | 1.98 | 0.07 | 0.05 | -0.10 | 3.03 | 3.46 | 3.50 | -0.07 | -0.02 | -0.07 | 1.711 | 0.973 | 106.52 | 17.5 |
| 10.9 | 1.94 | 1.65 | 1.56 | -0.03 | 0.08 | 0.10 | 3.08 | 3.35 | 3.35 | 0.01 | 0.14 | -0.02 | 1.643 | 0.992 | 109.55 | 17.6 |
| 11.0 | 1.91 | 1.91 | 1.94 | 0.02 | 0.11 | -0.29 | 3.31 | 3.25 | 3.14 | 0.03 | 0.20 | -0.03 | 1.685 | 0.959 | 106.87 | 17.1 |
| 11.1 | 1.89 | 1.75 | 1.77 | -0.05 | -0.10 | -0.01 | 3.48 | 3.40 | 3.42 | 0.12 | 0.11 | -0.18 | 1.685 | 1.018 | 114.57 | 18.3 |
| 11.2 | 1.92 | 1.59 | 1.70 | -0.13 | -0.09 | 0.05 | 3.52 | 3.31 | 3.36 | -0.06 | -0.02 | -0.07 | 1.665 | 1.020 | 115.82 | 18.2 |
| 11.3 | 1.63 | 1.88 | 1.83 | 0.01 | -0.01 | -0.19 | 3.63 | 3.44 | 3.57 | -0.04 | 0.03 | 0.03 | 1.695 | 1.046 | 119.85 | 18.9 |
| 11.4 | 1.22 | 1.46 | 1.64 | 0.04 | 0.08 | -0.09 | 3.63 | 3.61 | 3.76 | 0.07 | 0.00 | -0.07 | 1.640 | 1.118 | 129.17 | 20.2 |
| 11.5 | 1.41 | 1.46 | 1.56 | 0.01 | -0.01 | -0.07 | 3.91 | 3.86 | 3.85 | -0.17 | -0.09 | -0.13 | 1.677 | 1.155 | 134.64 | 21.1 |
| 11.6 | 0.91 | 1.39 | 1.13 | 0.14 | 0.14 | -0.11 | 4.02 | 3.89 | 3.93 | 0.15 | 0.11 | -0.05 | 1.620 | 1.218 | 143.19 | 22.4 |
| 11.7 | 0.46 | 1.26 | 1.19 | 0.03 | -0.03 | 0.01 | 3.41 | 3.78 | 3.86 | 0.03 | -0.08 | -0.14 | 1.546 | 1.191 | 141.18 | 21.9 |
| 11.8 | 0.69 | 0.57 | 0.52 | 0.03 | 0.06 | -0.01 | 3.18 | 3.78 | 3.64 | -0.11 | -0.09 | -0.07 | 1.446 | 1.223 | 146.27 | 22.6 |
| 11.9 | 0.65 | 0.70 | 0.74 | 0.09 | 0.00 | -0.01 | 3.37 | 3.89 | 3.86 | 0.08 | 0.11 | -0.08 | 1.495 | 1.240 | 149.54 | 22.9 |
| 12.0 | 0.43 | 0.33 | 0.46 | 0.02 | -0.05 | 0.13 | 3.33 | 3.45 | 3.58 | 0.13 | -0.04 | -0.05 | 1.394 | 1.239 | 150.72 | 23.3 |
| 12.1 | 0.62 | 0.21 | 0.22 | -0.06 | 0.01 | 0.06 | 3.00 | 3.41 | 3.41 | 0.04 | -0.01 | -0.06 | 1.349 | 1.213 | 148.80 | 22.8 |
| 12.2 | 0.65 | 0.32 | 0.33 | -0.06 | -0.09 | 0.26 | 3.02 | 3.00 | 3.10 | -0.01 | 0.06 | 0.20 | 1.324 | 1.149 | 142.05 | 21.4 |
| 12.3 | 0.48 | 0.22 | 0.12 | -0.04 | -0.10 | -0.15 | 2.97 | 3.19 | 3.13 | 0.09 | 0.02 | 0.16 | 1.300 | 1.190 | 148.40 | 22.5 |
| 12.4 | 0.50 | 0.28 | 0.26 | 0.02 | 0.03 | -0.05 | 2.95 | 3.07 | 2.94 | -0.23 | -0.14 | 0.16 | 1.295 | 1.154 | 145.05 | 21.5 |
| 12.5 | 0.39 | 0.19 | 0.22 | -0.08 | -0.01 | -0.06 | 2.91 | 2.93 | 2.86 | 0.03 | 0.03 | 0.05 | 1.261 | 1.150 | 145.74 | 21.6 |
| 12.6 | 0.45 | 0.26 | 0.30 | -0.04 | -0.04 | -0.04 | 2.71 | 2.90 | 2.84 | -0.07 | -0.10 | -0.03 | 1.260 | 1.118 | 142.83 | 20.7 |
| 13.0 | 0.73 | 0.20 | 0.26 | 0.04 | 0.05 | -0.01 | 2.88 | 2.89 | 2.93 | 0.05 | 0.06 | -0.10 | 1.289 | 1.124 | 148.06 | 20.8 |
| 13.5 | -0.31 | -0.35 | -0.27 | -0.03 | 0.05 | 0.06 | 2.80 | 2.99 | 2.97 | 0.01 | 0.09 | 0.05 | 1.146 | 1.274 | 174.28 | 26.4 |
| 14.0 | -0.22 | -0.50 | -0.58 | 0.05 | 0.11 | 0.04 | 2.60 | 2.34 | 2.38 | 0.00 | -0.05 | 0.08 | 1.010 | 1.206 | 171.14 | 26.6 |
| 14.5 | -0.76 | -0.53 | -0.56 | -0.04 | -0.02 | 0.02 | 2.24 | 1.89 | 1.90 | 0.00 | -0.01 | -0.04 | 0.862 | 1.166 | 171.35 | 28.5 |
| 15.0 | -0.82 | -0.56 | -0.59 | 0.00 | -0.01 | -0.01 | 1.73 | 1.69 | 1.65 | -0.05 | -0.05 | -0.01 | 0.760 | 1.111 | 168.96 | 29.8 |
| 15.5 | -0.66 | -0.40 | -0.42 | 0.03 | 0.03 | -0.03 | 1.25 | 1.28 | 1.28 | 0.02 | 0.00 | 0.03 | 0.660 | 0.964 | 151.38 | 28.4 |
| 16.0 | -0.03 | -0.32 | -0.34 | -0.03 | 0.07 | -0.02 | 1.17 | 1.87 | 1.81 | 0.08 | -0.12 | 0.06 | 0.837 | 0.965 | 156.47 | 22.0 |
| 16.5 | -0.21 | -0.28 | -0.29 | 0.00 | -0.01 | 0.03 | 1.00 | 1.01 | 1.01 | 0.05 | 0.04 | -0.04 | 0.625 | 0.806 | 134.87 | 24.1 |
| 17.0 | -0.09 | -0.08 | -0.06 | 0.00 | 0.00 | -0.01 | 0.80 | 0.88 | 0.87 | 0.01 | 0.01 | -0.01 | 0.624 | 0.680 | 117.18 | 19.5 |
| 17.5 | -0.18 | -0.19 | -0.20 | -0.01 | -0.01 | -0.03 | 0.85 | 0.82 | 0.84 | 0.00 | 0.00 | -0.01 | 0.580 | 0.723 | 128.22 | 23.2 |
| 18.0 | -0.11 | 0.01 | 0.02 | -0.01 | 0.00 | -0.04 | 0.88 | 0.87 | 0.88 | -0.01 | 0.01 | 0.00 | 0.652 | 0.673 | 122.84 | 18.1 |
| 18.5 | -0.03 | -0.09 | -0.12 | 0.02 | 0.02 | 0.00 | 0.72 | 0.80 | 0.77 | -0.02 | -0.01 | -0.01 | 0.585 | 0.651 | 122.11 | 20.3 |
| 19.0 | 0.01 | -0.02 | 0.00 | 0.00 | 0.00 | 0.01 | 0.75 | 0.71 | 0.72 | 0.01 | 0.01 | 0.00 | 0.601 | 0.605 | 116.45 | 17.9 |
| 19.5 | 0.00 | -0.01 | -0.02 | 0.00 | 0.01 | 0.00 | 0.63 | 0.68 | 0.68 | 0.00 | 0.00 | 0.00 | 0.571 | 0.580 | 114.68 | 18.6 |
| 20.0 | 0.00 | 0.01 | 0.01 | -0.02 | -0.02 | 0.01 | 0.59 | 0.60 | 0.59 | 0.01 | 0.00 | 0.00 | 0.547 | 0.543 | 110.05 | 18.6 |
| 20.5 | 0.07 | 0.03 | 0.03 | -0.01 | 0.00 | 0.00 | 0.55 | 0.57 | 0.59 | -0.01 | -0.02 | 0.00 | 0.553 | 0.514 | 106.74 | 17.3 |
| 21.0 | 0.12 | 0.08 | 0.09 | 0.01 | 0.00 | 0.00 | 0.46 | 0.52 | 0.51 | 0.01 | -0.01 | 0.01 | 0.550 | 0.454 | 96.58 | 15.7 |
| 21.5 | 0.14 | 0.07 | 0.07 | -0.01 | -0.01 | 0.01 | 0.45 | 0.41 | 0.41 | 0.00 | 0.00 | 0.01 | 0.510 | 0.413 | 90.02 | 16.9 |
| 22.0 | 0.15 | 0.12 | 0.12 | 0.00 | 0.01 | 0.01 | 0.42 | 0.38 | 0.37 | 0.00 | 0.01 | 0.00 | 0.519 | 0.375 | 83.53 | 15.2 |
| 22.5 | 0.14 | 0.15 | 0.16 | 0.00 | 0.00 | 0.01 | 0.35 | 0.31 | 0.33 | 0.00 | 0.00 | 0.00 | 0.506 | 0.324 | 73.79 | 14.7 |
| 23.0 | 0.25 | 0.27 | 0.28 | 0.00 | 0.00 | 0.00 | 0.28 | 0.27 | 0.27 | -0.01 | 0.00 | 0.00 | 0.567 | 0.239 | 55.75 | 9.8 |
| 23.5 | 0.21 | 0.23 | 0.23 | -0.01 | 0.00 | 0.01 | 0.32 | 0.30 | 0.29 | -0.03 | -0.02 | -0.01 | 0.547 | 0.276 | 65.68 | 11.4 |
| 24.0 | 0.25 | 0.26 | 0.26 | 0.00 | 0.00 | 0.00 | 0.23 | 0.26 | 0.26 | -0.01 | 0.00 | 0.00 | 0.554 | 0.227 | 55.31 | 10.2 |
| 24.5 | 0.30 | 0.30 | 0.29 | 0.00 | 0.00 | 0.01 | 0.20 | 0.22 | 0.22 | 0.00 | 0.00 | 0.02 | 0.575 | 0.184 | 45.62 | 8.5 |
| 25.0 | 0.33 | 0.32 | 0.32 | 0.00 | 0.00 | 0.00 | 0.18 | 0.17 | 0.18 | 0.00 | 0.00 | 0.01 | 0.586 | 0.151 | 38.26 | 7.6 |

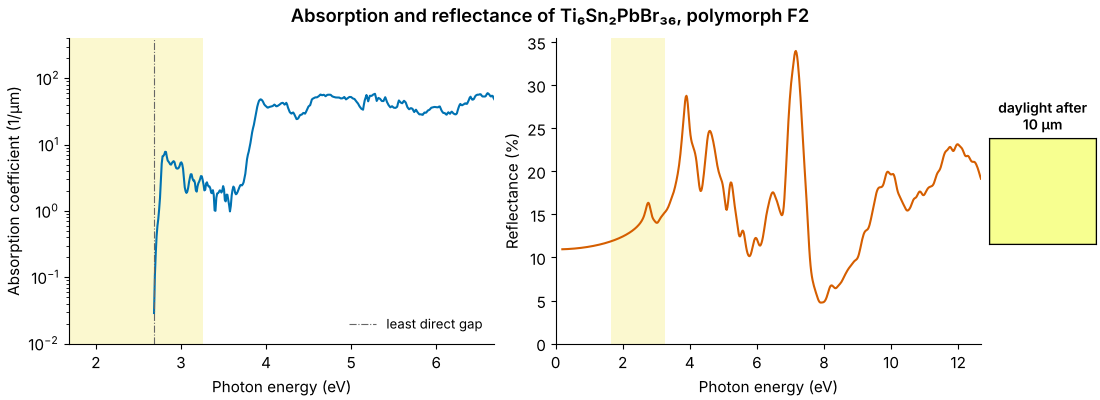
Ordering F2-4 (P1). The absorption coefficient of the mean permittivity (left), and the reflectance face on as a mean over polarisations, smoothed by 0.05 eV (middle), moved up by 0.76 eV to HSE06's gap. Yellow marks the visible range. The square is the colour of daylight after 10 µm of the crystal, with no loss to reflection.

Daylight that has passed 10 µm of the crystal has the CIELAB coordinates L* 100, a* -22, b* 55, which is yellow-green. With no shift it has L* 18, a* 60, b* 30, which is dark red. Daylight and the eye are the CIE's standards, D65 and the observer of 1931.

These are the most prominent peaks of the mean ε₂ between bands below 13 eV, after smoothing by 0.1 eV. The shares are those of the transitions within 0.25 eV of each, by the shells on which they start and end.

| Energy (eV) | ε₂ | Largest shares |
| --- | --- | --- |
| 2.88 | 0.73 | Br p → Br p 62% and Br p → Pb s 30% |
| 4.00 | 4.76 | Br p → Ti d 69% and Br p → Br p 21% |
| 4.64 | 4.86 | Br p → Ti d 64% and Br p → Br p 23% |
| 7.04 | 5.75 | Br p → Ti d 35%, Br p → Br p 24% and Br p → Sn p 8% |
| 9.92 | 3.82 | Br p → Br p 24%, Br p → Br d 21% and Br p → Br s 17% |
| 11.60 | 3.80 | Br p → Br d 36%, Br p → Br p 24% and Br p → Ti d 9% |

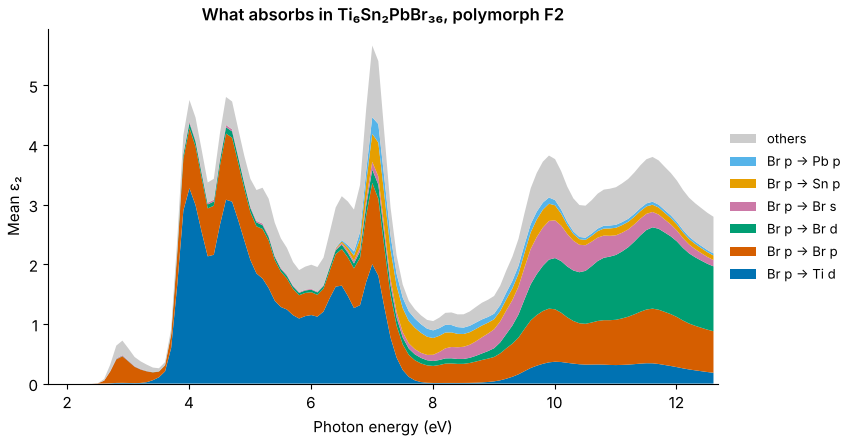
Ordering F2-4 (P1). The mean ε₂, moved up by 0.76 eV to HSE06's gap, smoothed by 0.1 eV and split by the shells on which its transitions start and end. The shares are those at the coarser mesh's points, by the states' weights in the atoms' spheres.

#### Energy loss and films

A fast electron loses energy in proportion to −Im(1/ε), which peaks at a plasmon, where ε₁ passes through zero. A peak at which ε₁ stays far from zero comes from transitions between bands, and the main plasmon can lie above the range shown. Local fields, which are left out, move such peaks, and transitions above 30 eV count here only by their static part.

A free-standing film of thickness d passes the share |(1 − r²) e^(iδ) / (1 − r² e^(2iδ))|² of the light, with r = (√ε − 1)/(√ε + 1) and δ = 2π √ε d/λ. The table gives it in %, for the mean permittivity.

| Wavelength (nm) | 50 nm | 200 nm | 1000 nm |
| --- | --- | --- | --- |
| 193 | 7.5 | 0.0 | 0.0 |
| 248 | 6.6 | 0.0 | 0.0 |
| 355 | 53.8 | 41.9 | 7.0 |
| 405 | 53.6 | 55.5 | 12.0 |
| 486 | 57.1 | 81.1 | 96.4 |
| 589 | 65.0 | 61.4 | 88.9 |
| 656 | 69.2 | 74.2 | 68.2 |
| 1064 | 84.6 | 78.5 | 82.4 |
| 1550 | 91.9 | 64.0 | 65.5 |
| 2500 | 96.7 | 71.7 | 66.3 |

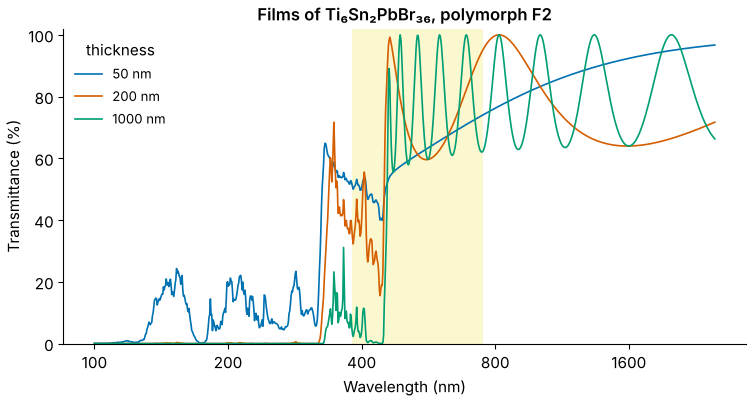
Ordering F2-4 (P1). The transmittance of free-standing films of fine grains, with their interference fringes, moved up by 0.76 eV to HSE06's gap. Yellow marks the visible range.

#### Refractive index

Under the gap the principal indices are the roots of the tensor's eigenvalues, and the birefringence is the greatest less the least. The lattice's part, which lowers the index in the infrared, is left out.

| Wavelength (nm) | Least | Middle | Greatest | Mean | Birefringence |
| --- | --- | --- | --- | --- | --- |
| 486 | 2.186 | 2.195 | 2.231 | 2.204 | 0.045 |
| 589 | 2.092 | 2.096 | 2.122 | 2.104 | 0.030 |
| 656 | 2.065 | 2.069 | 2.093 | 2.075 | 0.028 |
| 1064 | 2.009 | 2.012 | 2.032 | 2.017 | 0.023 |
| 1550 | 1.993 | 1.996 | 2.015 | 2.001 | 0.022 |
| 2500 | 1.985 | 1.988 | 2.006 | 1.993 | 0.021 |
| 5000 | 1.982 | 1.984 | 2.002 | 1.989 | 0.021 |

The Abbe number is (n₅₈₉ − 1)/(n₄₈₆ − n₆₅₆) = 1.1035/0.12864 = 9. Infrared phonons and excitons, which are missing, would both lower it.

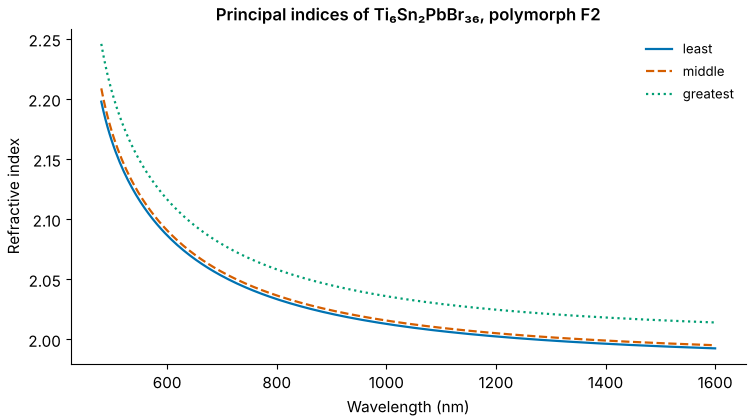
Ordering F2-4 (P1). The three principal refractive indices where the crystal doesn't absorb by direct transitions, moved up by 0.76 eV to HSE06's gap. The lattice's part is left out.

Up to 2.01 eV the mean permittivity fits Sellmeier's form n² = 2.5622 + 1.3908 λ²/(λ² − 0.08750), with λ in µm, and misses by 2.8e-04 as a root mean square. From it come the group index, n − λ dn/dλ, and the dispersion of the group velocity, λ³/(2πc²) d²n/dλ². The lattice's part, which turns the dispersion negative in the infrared, is left out.

| Wavelength (nm) | Index | Group index | Dispersion (fs²/mm) |
| --- | --- | --- | --- |
| 656 | 2.076 | 2.290 | 977 |
| 1064 | 2.017 | 2.080 | 390 |
| 1550 | 2.001 | 2.029 | 235 |
| 2500 | 1.993 | 2.003 | 136 |

#### Excitons

The gap is indirect, so this is the exciton between the two band edges, and not the one that light makes directly. The band structure's run gave the edges' curvatures along x, y and z, as inverse masses in units of the free electron's: 0.892, 0.514, -0.063 for holes and 0.052, 0.021, 0.136 for electrons. Their means are 0.448 and 0.070, so the reduced mass is μ = 1/(0.448 + 0.070) = 1.933. With the electronic permittivity ε = 3.95, the hydrogen model binds an exciton by 13.606 eV × μ/ε² = 1683 meV, at a radius of 0.529 Å × ε/μ = 1.1 Å. That radius is under 8 Å, the least at which the model is trusted here, so the number only says that the exciton is tightly bound.

#### As a solar absorber

A film of thickness d with a mirror behind it absorbs the share 1 − exp(−2αd) of each energy in the standard spectrum AM1.5G (ASTM G173, 1000 W/m²), which gives its short-circuit current J. Its dark current is taken as the emission of a perfect absorber with its gap of 2.6811 eV, without spin–orbit coupling, at 300 K: J₀ = 2πq (kT)³ (x² + 2x + 2) exp(−x)/(h³c²) = 2.73e-39 mA/cm², with q the electron's charge and x the gap over kT. So a weak edge lowers the current, and isn't allowed to raise the open-circuit voltage, V = kT ln(J/J₀ + 1)/q. The efficiency is the greatest power on the diode's curve, J × V × the fill factor, over the sunlight's. All the sunlight above the gap would give 4.2 mA/cm² and 9.2%, which is Shockley and Queisser's limit. Defects, reflection and transport are left out.

| Thickness (nm) | J (mA/cm²) | Share of the light above the gap (%) | V (V) | Fill factor | Efficiency (%) |
| --- | --- | --- | --- | --- | --- |
| 50 | 1.18 | 28 | 2.300 | 0.939 | 2.6 |
| 100 | 1.91 | 46 | 2.312 | 0.939 | 4.1 |
| 200 | 2.72 | 65 | 2.321 | 0.939 | 5.9 |
| 500 | 3.53 | 84 | 2.328 | 0.939 | 7.7 |
| 1000 | 3.83 | 92 | 2.330 | 0.940 | 8.4 |
| 2000 | 3.98 | 95 | 2.331 | 0.940 | 8.7 |
| 5000 | 4.08 | 97 | 2.332 | 0.940 | 8.9 |

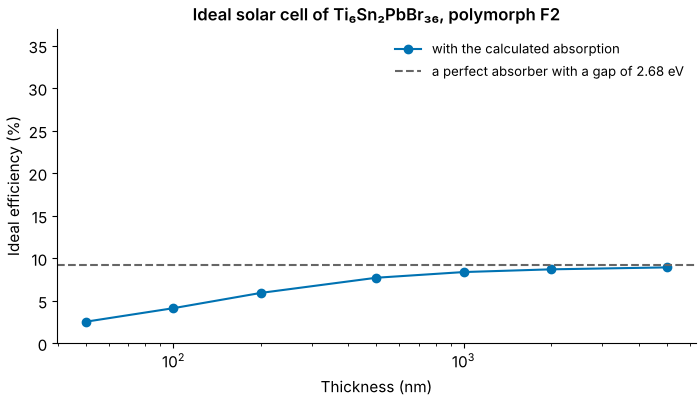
Ordering F2-4 (P1). An ideal solar cell's efficiency against the film's thickness, with two passes of the light and a perfect absorber's dark current.

#### Error bars

Each value was found again from the coarser mesh's spectrum, and with the gap raised by its own error bar. Its error bar is the root of the sum of the two changes' squares. That covers the sampling of the Brillouin zone alone, and not along a₂ and a₃, where both meshes have the same count. The last column has each value with r²SCAN+rVV10's own gap, and so shows how much it hangs on the functional. Neither covers excitons, local fields or the lattice's motion.

|  | Finer mesh | Coarser mesh | Gap raised by its error bar | ± | With no shift |
| --- | --- | --- | --- | --- | --- |
| Mean electronic permittivity after the shift | 3.953 | 3.906 | 3.952 | 0.047 | 4.340 |
| Least principal permittivity | 3.922 | 3.874 | 3.922 | 0.048 | 4.302 |
| Greatest principal permittivity | 4.004 | 3.965 | 4.004 | 0.039 | 4.406 |
| Mean index at 589 nm | 2.1035 | 2.0904 | 2.1033 | 0.0131 | – |
| Birefringence at 589 nm without local fields | 0.0305 | 0.0332 | 0.0305 | 0.0027 | – |
| Abbe number | 8.6 | 8.5 | 8.6 | 0.0 | – |
| Energy at which absorption first reaches 1 per µm (eV) | 2.743 | 2.734 | 2.744 | 0.009 | 2.000 |
| Absorption 0.5 eV above the least direct gap (1/µm) | 1.91 | 2.22 | 1.91 | 0.32 | 1.44 |
| Absorption 1 eV above the least direct gap (1/µm) | 2.23 | 2.23 | 2.23 | 0.01 | 1.76 |
| Ideal solar efficiency of a 500 nm film (%) | 7.72 | 7.77 | 7.69 | 0.06 | 20.08 |
| Ideal solar efficiency of a 2 µm film (%) | 8.71 | 8.75 | 8.69 | 0.04 | 23.45 |
| Solar limit of a perfect absorber with the same gap (%) | 9.17 | 9.17 | 9.15 | 0.02 | 24.51 |
| Reflectance at 589 nm (%) | 12.64 | 12.45 | 12.64 | 0.19 | 15.12 |

The error bar of HSE06's gaps is the 0.0009 eV between its two meshes, and covers the mesh alone.

### Means over the orderings

The weights are scaled to add to one: 0.538 and 0.462. The spread is the weighted standard deviation, and the error bar is the weighted mean of the orderings' own.

|  | F2-3 (P1) | F2-4 (P1) | Weighted mean | Spread |
| --- | --- | --- | --- | --- |
| Gap in r²SCAN+rVV10 (eV) | 1.92 | 1.92 | 1.92 | 0.00 |
| Least direct gap in r²SCAN+rVV10 (eV) | 1.93 | 1.93 | 1.93 | 0.00 |
| Gap in HSE06 (eV) | 2.68 | 2.68 | 2.68 ± 0.01 | 0.00 |
| Least direct gap after the shift (eV) | 2.68 | 2.68 | 2.68 ± 0.01 | 0.00 |
| Change of the gap by spin–orbit coupling (eV) | -0.07 | -0.06 | -0.07 | 0.00 |
| Gap in HSE06 with r²SCAN's spin–orbit change (eV) | 2.62 | 2.62 | 2.62 ± 0.01 | 0.00 |
| Mean electronic permittivity after the shift | 3.96 | 3.95 | 3.96 ± 0.05 | 0.00 |
| Most that the missing bands could add to it, by the sum rule | 0.08 | 0.08 | 0.08 | 0.00 |
| Least principal permittivity | 3.92 | 3.92 | 3.92 ± 0.05 | 0.00 |
| Greatest principal permittivity | 4.02 | 4.00 | 4.01 ± 0.05 | 0.01 |
| Mean permittivity with no shift | 4.35 | 4.34 | 4.34 | 0.00 |
| Mean index at 589 nm | 2.106 | 2.104 | 2.105 ± 0.014 | 0.001 |
| Birefringence at 589 nm without local fields | 0.035 | 0.030 | 0.033 ± 0.002 | 0.002 |
| Abbe number | 8 | 9 | 9 ± 1 | 0 |
| Energy at which absorption first reaches 1 per µm (eV) | 2.72 | 2.74 | 2.73 ± 0.01 | 0.01 |
| Absorption 0.5 eV above the least direct gap (1/µm) | 3.0 | 1.9 | 2.5 ± 0.4 | 0.5 |
| Absorption 1 eV above the least direct gap (1/µm) | 2.4 | 2.2 | 2.3 ± 0.4 | 0.1 |
| Exciton's radius in the hydrogen model (Å) | 1.0 | 1.1 | 1.0 | 0.0 |
| Ideal solar efficiency of a 500 nm film (%) | 8.0 | 7.7 | 7.9 ± 0.1 | 0.1 |
| Ideal solar efficiency of a 2 µm film (%) | 8.9 | 8.7 | 8.8 ± 0.1 | 0.1 |
| Solar limit of a perfect absorber with the same gap (%) | 9.2 | 9.2 | 9.2 ± 0.1 | 0.0 |
| Reflectance at 589 nm (%) | 12.7 | 12.6 | 12.7 ± 0.2 | 0.0 |

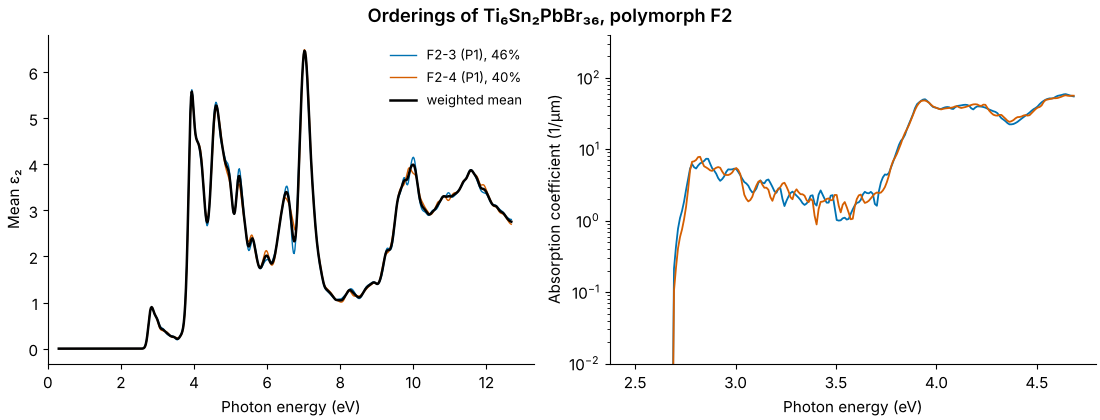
The mean ε₂ of each ordering, with the weight that it stands for at 300 K, and their weighted mean, smoothed by 0.05 eV (left), and each one's absorption near its edge (right). Any shift is each ordering's own.

### Limits

The shift rests on HSE06. Another hybrid can give another gap, which the error bars don't cover.

The exciton's radius is too small for the hydrogen model, so its binding is only a rough size.

Local fields differ between the axes, so they can change the birefringence by far more than its error bar here. A self-consistent response to a field includes them, and this spectrum doesn't.



Further known sources of error: the limited number of empty bands.

## Carrier masses

The bands are VASP's, in r²SCAN, with a Hubbard U where the polymorph has one.

### Carrier masses of Ti6Sn2PbBr36 (F2)

The values are means over the orderings F2-1 (8%), F2-3 (46%) and F2-4 (40%), by the shares that they stand for at 300 K. The other 6% of the polymorph is left out, and may differ. Each is treated as a perfect crystal, so the scattering by disorder among them is left out.

### Ordering F2-1

#### The bands

The cell, in Å, is the one relaxed in r²SCAN+rVV10, with 45 atoms. Tensors below are in its Cartesian frame, directions in square brackets are the nearest short multiples of its vectors, within 8°, and k-points are fractions of its reciprocal vectors.

```
   10.9844     0.0000     0.0000
   -5.4922     8.4377     8.4334
    5.4922    -8.4377     8.4334
```

The density was found in r²SCAN without spin–orbit coupling, in VASP, with plane waves to 500 eV on a 3×3×3 mesh. rVV10, which serves the forces, is left out.

VASP printed these iterations, with the energy, its change and the residuals:

```
       N       E                     dE             d eps       ncg     rms          rms(c)
DAV:   1    -0.729800535462E+03   -0.72980E+03   -0.10119E+01  6450   0.326E+01    0.111E+01
DAV:   2    -0.727272998454E+03    0.25275E+01   -0.81191E+00  6900   0.315E+01    0.106E+01
DAV:   3    -0.725263956749E+03    0.20090E+01   -0.18032E+00  6770   0.225E+01    0.189E+00
DAV:   4    -0.725289478384E+03   -0.25522E-01   -0.64928E-01  7120   0.363E+00    0.655E-01
DAV:   5    -0.725307530053E+03   -0.18052E-01   -0.74151E-02  7120   0.204E+00    0.831E-01
DAV:   6    -0.725298641238E+03    0.88888E-02   -0.17564E-02  6790   0.109E+00    0.481E-01
DAV:   7    -0.725295418743E+03    0.32225E-02   -0.19338E-02  6890   0.117E+00    0.299E-01
DAV:   8    -0.725294321644E+03    0.10971E-02   -0.69152E-03  6430   0.826E-01    0.113E-01
DAV:   9    -0.725294106324E+03    0.21532E-03   -0.20805E-03  5960   0.193E-01    0.477E-02
DAV:  10    -0.725293971388E+03    0.13494E-03   -0.65401E-04  4450   0.125E-01    0.154E-02
DAV:  11    -0.725293973626E+03   -0.22387E-05   -0.78338E-05  2875   0.107E-01
   1 F= -.72529397E+03 E0= -.72529397E+03  d E =-.438995E-17
```

Transport needs the bands' slopes within a few kT of each edge, which a uniform mesh smooths over where a valley is narrow. So the levels were found on a 6×6×6 mesh. No band bends sharply enough near an edge to need a finer spacing there. The mesh has 46 distinct k-points. 50 valence and 13 conduction bands come within 1.2 eV of the edges, and BoltzTraP2 fitted each by a Fourier series that reaches 132 Å in real space. The density, the levels and the fit took 5246 s on 60 CPUs (Intel Xeon).

These are the levels in eV that VASP returned at those k-points, beginning with the nearest to either edge. V1 is the highest valence level and C1 the lowest conduction level.

| k | V3 | V2 | V1 | C1 | C2 | C3 |
| --- | --- | --- | --- | --- | --- | --- |
| (0, 0.5, 0.5) | −1.3281 | −1.3224 | −1.3217 | 0.7161 | 1.6249 | 1.6672 |
| (0, 0, 0.5) | −1.2969 | −1.2347 | −1.2325 | 0.7305 | 1.6761 | 1.7067 |
| (0, 0, 0.333) | −1.2925 | −1.2679 | −1.2327 | 0.7333 | 1.6732 | 1.7005 |
| (0.333, 0.333, 0.167) | −1.3305 | −1.3298 | −1.2341 | 0.7314 | 1.7021 | 1.7076 |
| (0, 0.333, 0.5) | −1.3159 | −1.2893 | −1.2823 | 0.7197 | 1.6353 | 1.6725 |
| (0.167, 0.333, 0.5) | −1.3264 | −1.3132 | −1.2979 | 0.7200 | 1.6349 | 1.6774 |
| (0.167, 0.333, −0.333) | −1.3242 | −1.3199 | −1.2925 | 0.7200 | 1.6375 | 1.6802 |
| (0.167, 0, 0.5) | −1.3040 | −1.2771 | −1.2369 | 0.7308 | 1.6726 | 1.7014 |
| (0.167, 0, −0.333) | −1.3049 | −1.2759 | −1.2370 | 0.7307 | 1.6833 | 1.7058 |
| (0, 0.333, 0.333) | −1.3183 | −1.2820 | −1.2731 | 0.7231 | 1.6396 | 1.6713 |
| (0, 0.333, −0.333) | −1.3193 | −1.2927 | −1.2602 | 0.7231 | 1.6502 | 1.6829 |
| (0.333, 0.333, −0.333) | −1.3269 | −1.3045 | −1.2926 | 0.7240 | 1.6463 | 1.7006 |
| (0.5, 0.167, 0.167) | −1.3396 | −1.3387 | −1.2395 | 0.7317 | 1.7101 | 1.7134 |
| (0.5, 0.167, 0.333) | −1.3395 | −1.3311 | −1.2396 | 0.7316 | 1.6913 | 1.7386 |
| (0.167, 0.167, −0.333) | −1.3173 | −1.2919 | −1.2627 | 0.7253 | 1.6584 | 1.6921 |
| (0.167, 0.167, 0.5) | −1.3075 | −1.2978 | −1.2632 | 0.7254 | 1.6502 | 1.6842 |
| (0.333, 0.167, 0.167) | −1.3222 | −1.3069 | −1.2407 | 0.7331 | 1.6886 | 1.7260 |
| (0.333, 0.167, −0.333) | −1.3273 | −1.3214 | −1.2747 | 0.7259 | 1.6555 | 1.7047 |
| (0, 0.167, −0.333) | −1.2962 | −1.2760 | −1.2415 | 0.7299 | 1.6752 | 1.7018 |
| (0, 0.167, 0.5) | −1.3012 | −1.2501 | −1.2465 | 0.7269 | 1.6592 | 1.6880 |
| (0.333, 0.167, −0.167) | −1.3274 | −1.3057 | −1.2799 | 0.7276 | 1.6696 | 1.7124 |
| (0.333, 0.167, 0.5) | −1.3287 | −1.2987 | −1.2806 | 0.7278 | 1.6580 | 1.7042 |
| (0.333, 0, −0.333) | −1.3379 | −1.3282 | −1.2464 | 0.7296 | 1.6780 | 1.7169 |
| (0, 0.167, 0.333) | −1.2898 | −1.2769 | −1.2459 | 0.7299 | 1.6560 | 1.6804 |
| (0.167, 0.167, −0.167) | −1.3090 | −1.2784 | −1.2627 | 0.7303 | 1.6816 | 1.7052 |
| (0.167, 0.167, 0.333) | −1.3154 | −1.2766 | −1.2664 | 0.7304 | 1.6563 | 1.6844 |
| (0.333, 0, −0.167) | −1.3219 | −1.3117 | −1.2546 | 0.7313 | 1.6964 | 1.7105 |
| (0.333, 0, 0.5) | −1.3200 | −1.3115 | −1.2543 | 0.7314 | 1.6712 | 1.7118 |
| (0.167, 0, −0.167) | −1.2996 | −1.2824 | −1.2465 | 0.7353 | 1.6816 | 1.7140 |
| (0.5, 0, 0) | −1.3278 | −1.3014 | −1.2733 | 0.7316 | 1.7059 | 1.7114 |
| (0.5, 0, 0.167) | −1.3246 | −1.3129 | −1.2574 | 0.7316 | 1.6860 | 1.7375 |
| (0.5, 0, 0.333) | −1.3232 | −1.3093 | −1.2578 | 0.7316 | 1.6749 | 1.7351 |
| (0.5, 0, 0.5) | −1.3156 | −1.2946 | −1.2757 | 0.7316 | 1.6723 | 1.7331 |
| (0.5, 0.167, −0.333) | −1.3136 | −1.2871 | −1.2722 | 0.7316 | 1.6652 | 1.7318 |
| (0.5, 0.167, −0.167) | −1.3008 | −1.2946 | −1.2699 | 0.7316 | 1.6686 | 1.7339 |
| (0.167, 0, 0.333) | −1.3048 | −1.2817 | −1.2470 | 0.7353 | 1.6678 | 1.6942 |
| (0.333, 0, 0) | −1.2972 | −1.2835 | −1.2645 | 0.7347 | 1.6896 | 1.7249 |
| (0.333, 0, 0.333) | −1.3039 | −1.2809 | −1.2670 | 0.7348 | 1.6707 | 1.7128 |
| (0, 0.167, 0.167) | −1.2995 | −1.2630 | −1.2598 | 0.7359 | 1.6601 | 1.6808 |
| (0, 0.167, −0.167) | −1.2994 | −1.2625 | −1.2613 | 0.7359 | 1.6779 | 1.7087 |
| (0.333, 0, 0.167) | −1.2976 | −1.2811 | −1.2560 | 0.7365 | 1.6756 | 1.7216 |
| (0.333, −0.167, 0.167) | −1.3033 | −1.2756 | −1.2573 | 0.7382 | 1.6702 | 1.7186 |
| (0, 0, 0.167) | −1.2976 | −1.2794 | −1.2536 | 0.7389 | 1.6672 | 1.6904 |
| (0.167, 0, 0) | −1.2833 | −1.2827 | −1.2582 | 0.7398 | 1.6711 | 1.7006 |
| (0.167, 0, 0.167) | −1.3068 | −1.2728 | −1.2585 | 0.7399 | 1.6664 | 1.6934 |
| (0, 0, 0) | −1.2975 | −1.2820 | −1.2615 | 0.7416 | 1.6639 | 1.6865 |

BoltzTraP2 returned −1.2311 eV for the valence band's top and 0.7161 eV for the conduction band's bottom. Their difference is a gap of 1.947 eV, against 1.944 eV in the run that relaxed the cell, which had rVV10 and other settings. A semilocal gap is too narrow, and a hybrid functional widens it by mixing in exact exchange. In separate runs in our DFT code, the dielectric-dependent hybrid of r²SCAN made this state's gap 1.907 eV wider than r²SCAN did, so for transport the two sides were moved that much further apart. That matters only for carriers that heat excites across it, and leaves the masses as they are.

A series can swing between its points, so 40 further k-points beside the edges were calculated and kept out of the fit:

| k | V1 calculated | V1 fitted | C1 calculated | C1 fitted |
| --- | --- | --- | --- | --- |
| (0.005, −0.017, 0.331) | −1.2330 | −1.2330 | 0.7334 | 0.7334 |
| (−0.026, 0.017, 0.326) | −1.2324 | −1.2325 | 0.7331 | 0.7331 |
| (−0.016, 0.048, 0.27) | −1.2393 | −1.2389 | 0.7349 | 0.7349 |
| (−0.068, 0.127, 0.303) | −1.2378 | −1.2377 | 0.7321 | 0.7321 |
| (0.005, −0.017, 0.498) | −1.2325 | −1.2326 | 0.7305 | 0.7305 |
| (−0.026, 0.017, 0.493) | −1.2325 | −1.2325 | 0.7305 | 0.7305 |
| (−0.016, 0.048, 0.437) | −1.2310 | −1.2329 | 0.7306 | 0.7306 |
| (−0.068, 0.127, 0.47) | −1.2372 | −1.2371 | 0.7294 | 0.7294 |
| (0.005, 0.317, 0.331) | −1.2710 | −1.2705 | 0.7238 | 0.7238 |
| (−0.026, 0.351, 0.326) | −1.2744 | −1.2748 | 0.7228 | 0.7228 |
| (−0.016, 0.381, 0.27) | −1.2652 | −1.2665 | 0.7240 | 0.7240 |
| (−0.068, 0.46, 0.303) | −1.2823 | −1.2839 | 0.7206 | 0.7206 |
| (0.005, 0.317, 0.498) | −1.2796 | −1.2783 | 0.7203 | 0.7203 |
| (−0.026, 0.351, 0.493) | −1.2825 | −1.2833 | 0.7196 | 0.7196 |
| (−0.016, 0.381, 0.437) | −1.2924 | −1.2948 | 0.7187 | 0.7187 |
| (−0.068, 0.46, 0.47) | −1.3045 | −1.3084 | 0.7173 | 0.7172 |
| (0.005, 0.483, 0.498) | −1.3200 | −1.3212 | 0.7162 | 0.7161 |
| (−0.026, −0.483, 0.493) | −1.3215 | −1.3209 | 0.7162 | 0.7162 |
| (−0.016, −0.452, 0.437) | −1.3013 | −1.3109 | 0.7168 | 0.7168 |
| (−0.068, −0.373, 0.47) | −1.3011 | −1.3040 | 0.7177 | 0.7177 |
| (0.171, −0.017, 0.498) | −1.2359 | −1.2360 | 0.7311 | 0.7311 |
| (0.14, 0.017, 0.493) | −1.2367 | −1.2369 | 0.7305 | 0.7305 |
| (0.15, 0.048, 0.437) | −1.2421 | −1.2421 | 0.7310 | 0.7310 |
| (0.099, 0.127, 0.47) | −1.2477 | −1.2474 | 0.7276 | 0.7276 |
| (0.171, −0.017, −0.336) | −1.2359 | −1.2360 | 0.7309 | 0.7309 |
| (0.14, 0.017, −0.341) | −1.2366 | −1.2368 | 0.7306 | 0.7306 |
| (0.15, 0.048, −0.397) | −1.2410 | −1.2405 | 0.7291 | 0.7290 |
| (0.099, 0.127, −0.364) | −1.2455 | −1.2459 | 0.7277 | 0.7277 |
| (0.171, 0.317, 0.498) | −1.2954 | −1.2955 | 0.7205 | 0.7205 |
| (0.14, 0.351, 0.493) | −1.2998 | −1.3002 | 0.7193 | 0.7192 |
| (0.15, 0.381, 0.437) | −1.2891 | −1.2904 | 0.7205 | 0.7205 |
| (0.099, 0.46, 0.47) | −1.3021 | −1.3050 | 0.7178 | 0.7178 |
| (0.171, 0.317, −0.336) | −1.2912 | −1.2910 | 0.7203 | 0.7203 |
| (0.14, 0.351, −0.341) | −1.2911 | −1.2929 | 0.7195 | 0.7195 |
| (0.15, 0.381, −0.397) | −1.3061 | −1.3058 | 0.7183 | 0.7183 |
| (0.099, 0.46, −0.364) | −1.3025 | −1.3042 | 0.7179 | 0.7179 |
| (0.338, 0.317, 0.164) | −1.2342 | −1.2342 | 0.7315 | 0.7314 |
| (0.307, 0.351, 0.159) | −1.2340 | −1.2340 | 0.7314 | 0.7313 |
| (0.317, 0.381, 0.103) | −1.2358 | −1.2356 | 0.7313 | 0.7313 |
| (0.265, 0.46, 0.136) | −1.2353 | −1.2352 | 0.7320 | 0.7319 |

Over all the bands, weighted by how near each level is to its edge, the root mean square miss is 2.5 meV. The series overshoots the calculated edges by 1 meV at most.

#### Valleys and band edges

A valley is a minimum of a band's distance from the gap. Minima with a barrier of under 15 meV between them count as one valley, which is placed at a point of symmetry if it holds one, and its depth is that of its lowest point. These lie within 0.3 eV of their edge. Copies are those that symmetry makes, less any that are joined in that way, and more copies or bands hold more carriers at the same energy.

| Carriers | k | Depth (eV) | Copies | Bands |
| --- | --- | --- | --- | --- |
| holes | (0, 0.5, 0) | 0.000 | 1 | 1 |
| holes | (0, 0, 0.5) | 0.004 | 2 | 1 |
| holes | (0, 0, 0.5) | 0.067 | 1 | 1 |
| holes | (0, 0.5, 0) | 0.073 | 2 | 1 |
| holes | (0, 0.5, 0) | 0.095 | 1 | 1 |
| holes | (0, 0, 0) | 0.131 | 1 | 1 |
| holes | (0, 0.5, 0.5) | 0.141 | 1 | 1 |
| holes | (0, 0.5, 0.5) | 0.164 | 1 | 3 |
| holes | (0, 0, 0) | 0.169 | 1 | 2 |
| holes | (0.5, 0.5, 0) | 0.211 | 1 | 1 |
| electrons | (0, 0.5, 0.5) | 0.000 | 1 | 1 |

The highest valence band is 0.09 eV wide among the calculated points, and the lowest conduction band 0.03 eV.

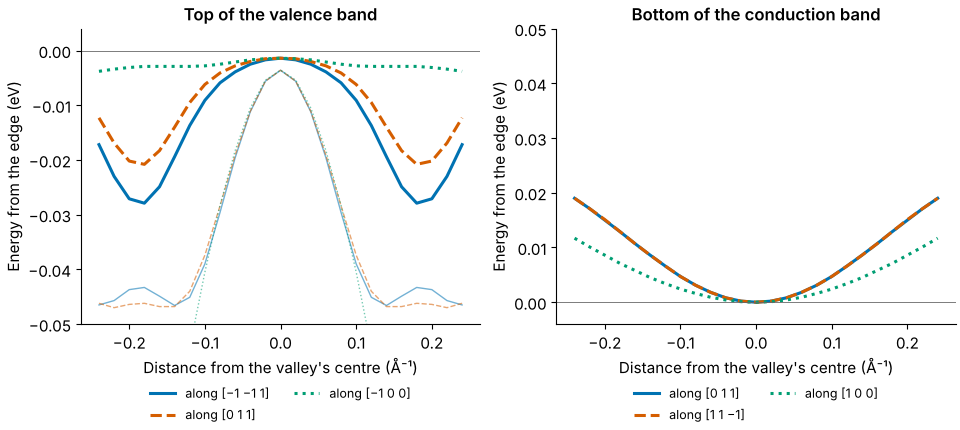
The interpolated bands of ordering F2-1 of Ti6Sn2PbBr36 (F2) near each edge, in r²SCAN, along the three principal axes of that side's conductivity. Thick lines are the band at the edge, and thin ones any of the next three that come into view. The two panels have their own scales.

The band at the holes' edge, in eV from that edge, through k = (0, 0.5, 0):

| Distance (Å⁻¹) | Along [−1 −1 1] | Along [0 1 1] | Along [−1 0 0] |
| --- | --- | --- | --- |
| −0.24 | −0.0172 | −0.0123 | −0.0038 |
| −0.22 | −0.0230 | −0.0169 | −0.0034 |
| −0.20 | −0.0271 | −0.0202 | −0.0031 |
| −0.18 | −0.0279 | −0.0208 | −0.0029 |
| −0.16 | −0.0249 | −0.0183 | −0.0029 |
| −0.14 | −0.0194 | −0.0140 | −0.0029 |
| −0.12 | −0.0137 | −0.0095 | −0.0029 |
| −0.10 | −0.0091 | −0.0062 | −0.0028 |
| −0.08 | −0.0059 | −0.0041 | −0.0025 |
| −0.06 | −0.0039 | −0.0028 | −0.0021 |
| −0.04 | −0.0025 | −0.0020 | −0.0017 |
| −0.02 | −0.0017 | −0.0015 | −0.0015 |
| 0.00 | −0.0014 | −0.0014 | −0.0014 |
| 0.02 | −0.0017 | −0.0015 | −0.0015 |
| 0.04 | −0.0025 | −0.0020 | −0.0017 |
| 0.06 | −0.0039 | −0.0028 | −0.0021 |
| 0.08 | −0.0059 | −0.0041 | −0.0025 |
| 0.10 | −0.0091 | −0.0062 | −0.0028 |
| 0.12 | −0.0137 | −0.0095 | −0.0029 |
| 0.14 | −0.0194 | −0.0140 | −0.0029 |
| 0.16 | −0.0249 | −0.0183 | −0.0029 |
| 0.18 | −0.0279 | −0.0208 | −0.0029 |
| 0.20 | −0.0271 | −0.0202 | −0.0031 |
| 0.22 | −0.0230 | −0.0169 | −0.0034 |
| 0.24 | −0.0172 | −0.0123 | −0.0038 |

Its rise is its mean move away from the gap at ±0.04 Å⁻¹, and a parabola has m/mₑ = 3.81 eV Å² × k² over that rise. These masses are the fitted series' at this one point, and the next section's average over all the warm carriers. A rise that is smaller than the fit's miss of 2.5 meV gives only a rough one.

| Along | Rise (meV) | Mass (mₑ) |
| --- | --- | --- |
| [−1 −1 1] | 1.10 | 5.5 |
| [0 1 1] | 0.60 | 10 |
| [−1 0 0] | 0.30 | 20 |

The band at the electrons' edge, in eV from that edge, through k = (0, 0.5, 0.5):

| Distance (Å⁻¹) | Along [0 1 1] | Along [1 1 −1] | Along [1 0 0] |
| --- | --- | --- | --- |
| −0.24 | 0.0190 | 0.0190 | 0.0117 |
| −0.22 | 0.0171 | 0.0171 | 0.0101 |
| −0.20 | 0.0150 | 0.0151 | 0.0086 |
| −0.18 | 0.0129 | 0.0129 | 0.0071 |
| −0.16 | 0.0107 | 0.0107 | 0.0058 |
| −0.14 | 0.0086 | 0.0086 | 0.0045 |
| −0.12 | 0.0066 | 0.0066 | 0.0034 |
| −0.10 | 0.0047 | 0.0047 | 0.0024 |
| −0.08 | 0.0031 | 0.0031 | 0.0016 |
| −0.06 | 0.0018 | 0.0018 | 0.0009 |
| −0.04 | 0.0008 | 0.0008 | 0.0004 |
| −0.02 | 0.0002 | 0.0002 | 0.0001 |
| 0.00 | 0.0000 | 0.0000 | 0.0000 |
| 0.02 | 0.0002 | 0.0002 | 0.0001 |
| 0.04 | 0.0008 | 0.0008 | 0.0004 |
| 0.06 | 0.0018 | 0.0018 | 0.0009 |
| 0.08 | 0.0031 | 0.0031 | 0.0016 |
| 0.10 | 0.0047 | 0.0047 | 0.0024 |
| 0.12 | 0.0066 | 0.0066 | 0.0034 |
| 0.14 | 0.0086 | 0.0086 | 0.0045 |
| 0.16 | 0.0107 | 0.0107 | 0.0058 |
| 0.18 | 0.0129 | 0.0129 | 0.0071 |
| 0.20 | 0.0150 | 0.0151 | 0.0086 |
| 0.22 | 0.0171 | 0.0171 | 0.0101 |
| 0.24 | 0.0190 | 0.0190 | 0.0117 |

Its rises and masses are found in the same way. A rise that is smaller than the fit's miss gives only a rough mass.

| Along | Rise (meV) | Mass (mₑ) |
| --- | --- | --- |
| [0 1 1] | 0.80 | 7.6 |
| [1 1 −1] | 0.80 | 7.6 |
| [1 0 0] | 0.40 | 15 |

#### Effective masses

The mass that counts for conduction averages over every valley and band that the carriers occupy. With one time τ between collisions, σ = ne²τ/m, so the calculated σ/τ and n give the tensor 1/m without any knowledge of τ.

For holes at 300 K, BoltzTraP2 returned these densities and conductivities, with σ/τ in 10¹⁶ S/(m s):

| Fermi level into the band (eV) | Holes per cm³ | xx | xy | xz | yy | yz | zz |
| --- | --- | --- | --- | --- | --- | --- | --- |
| −0.290 | 1.11×10¹⁶ | 0.0022 | 0.0000 | 0.0000 | 0.0048 | 0.0000 | 0.0039 |
| −0.270 | 2.40×10¹⁶ | 0.0048 | 0.0000 | 0.0000 | 0.0105 | 0.0000 | 0.0085 |
| −0.250 | 5.20×10¹⁶ | 0.0105 | 0.0000 | 0.0000 | 0.0227 | 0.0000 | 0.0185 |
| −0.230 | 1.13×10¹⁷ | 0.0227 | 0.0000 | 0.0000 | 0.0492 | 0.0000 | 0.0401 |
| −0.210 | 2.44×10¹⁷ | 0.0493 | 0.0000 | 0.0000 | 0.1067 | 0.0000 | 0.0870 |
| −0.190 | 5.30×10¹⁷ | 0.1068 | 0.0000 | 0.0000 | 0.2312 | 0.0000 | 0.1885 |
| −0.170 | 1.15×10¹⁸ | 0.2314 | 0.0000 | 0.0000 | 0.5008 | 0.0000 | 0.4085 |
| −0.150 | 2.49×10¹⁸ | 0.5014 | 0.0000 | 0.0000 | 1.0844 | 0.0000 | 0.8843 |
| −0.130 | 5.38×10¹⁸ | 1.0855 | 0.0001 | 0.0000 | 2.3451 | 0.0000 | 1.9119 |
| −0.110 | 1.16×10¹⁹ | 2.3469 | 0.0001 | 0.0000 | 5.0570 | 0.0000 | 4.1211 |
| −0.090 | 2.51×10¹⁹ | 5.0585 | 0.0003 | 0.0000 | 10.8409 | 0.0000 | 8.8260 |
| −0.070 | 5.36×10¹⁹ | 10.8338 | 0.0007 | 0.0000 | 22.9513 | 0.0000 | 18.6473 |

Between those rows, the 1.0×10¹⁷ holes per cm³ of a net doping of 10¹⁷ have this σ/τ, in the same unit:

```
    0.020159     0.000001     0.000000
    0.000001     0.043642     0.000000
    0.000000     0.000000     0.035594
```

Dividing by ne²/mₑ = 0.2818, also in that unit, gives 1/m in 1/mₑ:

```
    0.07154     0.00000     0.00000
    0.00000     0.15487     0.00000
    0.00000     0.00000     0.12631
```

Its principal masses are 6.5 along [1 1 −1], 7.9 along [0 1 1] and 14 along [1 0 0]. The conductivity mass of grains side by side is their harmonic mean, 8.51 mₑ. The Fermi level lies 0.233 eV from the edge, inside the gap, where one parabolic band of free electrons would hold 3.04×10¹⁵ per cm³. The density-of-states mass is therefore (1.00×10¹⁷/3.04×10¹⁵)^(2/3) = 10.3 mₑ.

With four different tenths of the k-points left out of the fit, though never the two at the edges, the conductivity mass is 8.748, 8.580, 8.944 and 8.380. Its largest change, 0.44 mₑ, is taken as the error from the sampling.

For electrons at 300 K, BoltzTraP2 returned these densities and conductivities, with σ/τ in 10¹⁶ S/(m s):

| Fermi level into the band (eV) | Electrons per cm³ | xx | xy | xz | yy | yz | zz |
| --- | --- | --- | --- | --- | --- | --- | --- |
| −0.280 | 1.46×10¹⁶ | 0.0002 | 0.0000 | 0.0000 | 0.0003 | 0.0000 | 0.0003 |
| −0.260 | 3.17×10¹⁶ | 0.0003 | 0.0000 | 0.0000 | 0.0007 | 0.0000 | 0.0007 |
| −0.240 | 6.87×10¹⁶ | 0.0008 | 0.0000 | 0.0000 | 0.0016 | 0.0000 | 0.0016 |
| −0.220 | 1.49×10¹⁷ | 0.0016 | 0.0000 | 0.0000 | 0.0035 | 0.0000 | 0.0035 |
| −0.200 | 3.23×10¹⁷ | 0.0035 | 0.0000 | 0.0000 | 0.0075 | 0.0000 | 0.0075 |
| −0.180 | 6.99×10¹⁷ | 0.0077 | 0.0000 | 0.0000 | 0.0163 | 0.0000 | 0.0163 |
| −0.160 | 1.51×10¹⁸ | 0.0166 | 0.0000 | 0.0000 | 0.0353 | 0.0000 | 0.0353 |
| −0.140 | 3.28×10¹⁸ | 0.0360 | 0.0000 | 0.0000 | 0.0762 | 0.0000 | 0.0764 |
| −0.120 | 7.09×10¹⁸ | 0.0774 | 0.0000 | 0.0000 | 0.1642 | 0.0000 | 0.1645 |
| −0.100 | 1.53×10¹⁹ | 0.1655 | 0.0000 | 0.0000 | 0.3509 | 0.0000 | 0.3517 |
| −0.080 | 3.26×10¹⁹ | 0.3480 | 0.0000 | 0.0000 | 0.7384 | 0.0000 | 0.7400 |
| −0.060 | 6.86×10¹⁹ | 0.7079 | 0.0000 | 0.0000 | 1.5032 | 0.0000 | 1.5062 |

Between those rows, the 1.0×10¹⁷ electrons per cm³ of a net doping of 10¹⁷ have this σ/τ, in the same unit:

```
    0.001100     0.000000     0.000000
    0.000000     0.002331     0.000000
    0.000000     0.000000     0.002336
```

Dividing by ne²/mₑ = 0.2818, also in that unit, gives 1/m in 1/mₑ:

```
    0.00390     0.00000     0.00000
    0.00000     0.00827     0.00000
    0.00000     0.00000     0.00829
```

Its principal masses are over 30 along [0 1 1], over 30 along [1 1 −1] and over 30 along [1 0 0]. The conductivity mass of grains side by side is their harmonic mean, 147 mₑ, which says only that the band is flat and its carriers are localised. The Fermi level lies 0.230 eV from the edge, inside the gap, where one parabolic band of free electrons would hold 3.39×10¹⁵ per cm³. The density-of-states mass is therefore (1.00×10¹⁷/3.39×10¹⁵)^(2/3) = 9.54 mₑ.

With four different tenths of the k-points left out of the fit, though never the two at the edges, the conductivity mass is 147.1, 146.6, 146.6 and 147.0. Its largest change, 0.52 mₑ, is taken as the error from the sampling. BoltzTraP2's four fits and sums, for both carriers, took 25 s on 4 CPUs (Intel Xeon).

Hotter carriers reach further from the edge, where a band is no longer a parabola and other valleys begin:

| Carriers | T (K) | Lightest | Middle | Heaviest | Conductivity mass | Density-of-states mass |
| --- | --- | --- | --- | --- | --- | --- |
| holes | 300 | 6.46 | 7.92 | 14.0 | 8.51 | 10.3 |
| holes | 600 | 13.6 | 18.0 | 18.1 | 16.3 | 9.86 |
| holes | 900 | 21.6 | 24.2 | 29.0 | 24.6 | 9.49 |
| electrons | 300 | over 30 | over 30 | over 30 | over 30 | 9.54 |
| electrons | 600 | over 30 | over 30 | over 30 | over 30 | 5.71 |
| electrons | 900 | over 30 | over 30 | over 30 | over 30 | 4.05 |

#### The undoped crystal

A band holds carriers as N = 2(m kT/2πħ²)^(3/2) levels at its edge would, with m the density-of-states mass above. Heat then excites nᵢ = √(N_c N_v) exp(−E_g/2kT) of each kind. The gap is 1.947 + 1.907 = 3.854 eV, with the correction from the dielectric-dependent hybrid of r²SCAN, and is kept at its value for atoms at rest. Hybrids differ in how much exact exchange they mix in, and so in the gap. In the calculation of this polymorph's optics, HSE06 widens it by 2.681 − 1.924 = 0.757 eV. That would multiply nᵢ at 300 K by exp((1.907 − 0.757) eV/2kT), which is about 4.6×10⁹, and shows how uncertain nᵢ is.

| T (K) | N_c (per cm³) | N_v (per cm³) | E_g/2kT | nᵢ (per cm³) | Fermi level above the valence top (eV) |
| --- | --- | --- | --- | --- | --- |
| 300 | 7.39×10²⁰ | 8.24×10²⁰ | 74.54 | 3.30×10⁻¹² | 1.929 |
| 600 | 9.68×10²⁰ | 2.20×10²¹ | 37.27 | 94800 | 1.948 |
| 900 | 1.06×10²¹ | 3.81×10²¹ | 24.85 | 3.25×10¹⁰ | 1.977 |

### Ordering F2-3

#### The bands

The cell, in Å, is the one relaxed in r²SCAN+rVV10, with 45 atoms. Tensors below are in its Cartesian frame, directions in square brackets are the nearest short multiples of its vectors, within 8°, and k-points are fractions of its reciprocal vectors.

```
   10.9574    -0.0005     0.0024
    5.4777    11.9252    -0.0060
    5.4771    -0.0101    11.9423
```

The density was found in r²SCAN without spin–orbit coupling, in VASP, with plane waves to 500 eV on a 3×3×3 mesh. rVV10, which serves the forces, is left out.

VASP printed these iterations, with the energy, its change and the residuals:

```
       N       E                     dE             d eps       ncg     rms          rms(c)
DAV:   1    -0.728014408396E+03   -0.72801E+03   -0.81691E+00 10965   0.257E+01    0.905E+00
DAV:   2    -0.726892805442E+03    0.11216E+01   -0.57451E+00 11745   0.269E+01    0.938E+00
DAV:   3    -0.725218174797E+03    0.16746E+01   -0.12305E+00 11415   0.189E+01    0.135E+00
DAV:   4    -0.725275550890E+03   -0.57376E-01   -0.42779E-01 11775   0.262E+00    0.608E-01
DAV:   5    -0.725280111656E+03   -0.45608E-02   -0.50364E-02 12450   0.148E+00    0.516E-01
DAV:   6    -0.725277925778E+03    0.21859E-02   -0.78256E-03 11265   0.721E-01    0.235E-01
DAV:   7    -0.725277721133E+03    0.20465E-03   -0.52516E-03 11940   0.602E-01    0.194E-01
DAV:   8    -0.725277006874E+03    0.71426E-03   -0.13545E-03  9765   0.431E-01    0.460E-02
DAV:   9    -0.725277007953E+03   -0.10786E-05   -0.82725E-04  8895   0.102E-01    0.335E-02
DAV:  10    -0.725276975318E+03    0.32635E-04   -0.65732E-05  5010   0.773E-02    0.181E-02
DAV:  11    -0.725276968439E+03    0.68786E-05   -0.54475E-05  4620   0.739E-02
   1 F= -.72527697E+03 E0= -.72527697E+03  d E =-.146359-109
```

Transport needs the bands' slopes within a few kT of each edge, which a uniform mesh smooths over where a valley is narrow. So the levels were found on a 6×4×4 mesh. No band bends sharply enough near an edge to need a finer spacing there. The mesh has 52 distinct k-points. 50 valence and 13 conduction bands come within 1.2 eV of the edges, and BoltzTraP2 fitted each by a Fourier series that reaches 102 Å in real space. The density, the levels and the fit took 6678 s on 60 CPUs (AMD EPYC).

These are the levels in eV that VASP returned at those k-points, beginning with the nearest to either edge. V1 is the highest valence level and C1 the lowest conduction level.

| k | V3 | V2 | V1 | C1 | C2 | C3 |
| --- | --- | --- | --- | --- | --- | --- |
| (0, 0.5, 0) | −1.2749 | −1.2216 | −1.2133 | 0.7183 | 1.6915 | 1.7208 |
| (0, 0.5, 0.5) | −1.3157 | −1.3058 | −1.3014 | 0.7160 | 1.6430 | 1.6827 |
| (0, 0.5, 0.25) | −1.2890 | −1.2529 | −1.2429 | 0.7172 | 1.6644 | 1.6930 |
| (0.167, 0.5, 0.5) | −1.3058 | −1.2946 | −1.2808 | 0.7172 | 1.6544 | 1.6944 |
| (0.167, 0.5, 0.25) | −1.2916 | −1.2577 | −1.2340 | 0.7175 | 1.6850 | 1.7094 |
| (0, 0, 0.5) | −1.2777 | −1.2223 | −1.2161 | 0.7302 | 1.6899 | 1.6962 |
| (0.333, −0.25, 0.5) | −1.3040 | −1.3017 | −1.2642 | 0.7185 | 1.6767 | 1.7213 |
| (0.167, −0.25, 0.25) | −1.2892 | −1.2668 | −1.2360 | 0.7194 | 1.6866 | 1.7086 |
| (0.167, −0.25, 0.5) | −1.3017 | −1.2825 | −1.2706 | 0.7194 | 1.6624 | 1.6959 |
| (0.333, 0.5, 0.5) | −1.3061 | −1.2887 | −1.2689 | 0.7196 | 1.6818 | 1.7233 |
| (0.5, 0.5, 0.5) | −1.3072 | −1.2845 | −1.2622 | 0.7209 | 1.7007 | 1.7376 |
| (0.5, 0.25, 0.5) | −1.3220 | −1.3018 | −1.2418 | 0.7211 | 1.6959 | 1.7498 |
| (0.333, −0.25, 0.25) | −1.3282 | −1.2871 | −1.2273 | 0.7212 | 1.7053 | 1.7383 |
| (0.5, 0, 0.5) | −1.3038 | −1.2871 | −1.2600 | 0.7213 | 1.6990 | 1.7481 |
| (0.167, 0.5, −0.25) | −1.3001 | −1.2831 | −1.2664 | 0.7216 | 1.6604 | 1.6974 |
| (0.167, 0.5, 0) | −1.2883 | −1.2513 | −1.2242 | 0.7218 | 1.6935 | 1.7184 |
| (0.333, 0.5, 0.25) | −1.3185 | −1.2782 | −1.2319 | 0.7222 | 1.7053 | 1.7376 |
| (0, 0.25, 0.5) | −1.2896 | −1.2537 | −1.2494 | 0.7231 | 1.6642 | 1.6881 |
| (0.333, 0, 0.5) | −1.3049 | −1.3023 | −1.2421 | 0.7233 | 1.6966 | 1.7289 |
| (0, 0.25, −0.25) | −1.2913 | −1.2496 | −1.2442 | 0.7234 | 1.6793 | 1.6945 |
| (0, 0.25, 0.25) | −1.2957 | −1.2499 | −1.2393 | 0.7235 | 1.6775 | 1.6949 |
| (0.167, −0.25, 0) | −1.2867 | −1.2630 | −1.2255 | 0.7237 | 1.6913 | 1.7168 |
| (0, 0.25, 0) | −1.2861 | −1.2571 | −1.2243 | 0.7238 | 1.6876 | 1.7097 |
| (0.167, −0.25, −0.25) | −1.2992 | −1.2774 | −1.2596 | 0.7238 | 1.6673 | 1.6985 |
| (0.333, 0.25, 0.5) | −1.3166 | −1.3006 | −1.2325 | 0.7244 | 1.7010 | 1.7336 |
| (0.167, 0.25, 0.25) | −1.2841 | −1.2562 | −1.2436 | 0.7246 | 1.6880 | 1.7083 |
| (0.333, −0.25, −0.25) | −1.3051 | −1.2941 | −1.2757 | 0.7250 | 1.6693 | 1.7191 |
| (0.167, 0.25, 0.5) | −1.2871 | −1.2680 | −1.2355 | 0.7255 | 1.6818 | 1.7025 |
| (0.333, 0, 0.25) | −1.2897 | −1.2741 | −1.2426 | 0.7256 | 1.6918 | 1.7342 |
| (0.5, 0.25, −0.25) | −1.3370 | −1.3104 | −1.2234 | 0.7269 | 1.7211 | 1.7422 |
| (0.333, 0.5, −0.25) | −1.3079 | −1.2973 | −1.2680 | 0.7262 | 1.6745 | 1.7215 |
| (0.167, 0, 0.25) | −1.2881 | −1.2660 | −1.2380 | 0.7265 | 1.6864 | 1.7076 |
| (0.333, 0.25, 0.25) | −1.2840 | −1.2655 | −1.2462 | 0.7266 | 1.6889 | 1.7329 |
| (0.5, 0.5, 0.25) | −1.3226 | −1.2881 | −1.2431 | 0.7266 | 1.6966 | 1.7494 |
| (0.5, 0.25, 0.25) | −1.2930 | −1.2795 | −1.2582 | 0.7267 | 1.6803 | 1.7438 |
| (0.5, 0, 0.25) | −1.3200 | −1.2926 | −1.2421 | 0.7270 | 1.6975 | 1.7500 |
| (0.167, 0, 0.5) | −1.2903 | −1.2609 | −1.2250 | 0.7278 | 1.6922 | 1.7054 |
| (0.333, −0.25, 0) | −1.3224 | −1.2919 | −1.2371 | 0.7278 | 1.6953 | 1.7314 |
| (0.167, 0.25, 0) | −1.2845 | −1.2576 | −1.2396 | 0.7289 | 1.6898 | 1.7110 |
| (0.333, 0.5, 0) | −1.3034 | −1.2842 | −1.2424 | 0.7289 | 1.6986 | 1.7311 |
| (0, 0, 0.25) | −1.2864 | −1.2628 | −1.2267 | 0.7298 | 1.6872 | 1.6977 |
| (0.167, 0, −0.25) | −1.2893 | −1.2706 | −1.2267 | 0.7320 | 1.6939 | 1.7057 |
| (0, 0, 0) | −1.2969 | −1.2929 | −1.2380 | 0.7292 | 1.6806 | 1.7004 |
| (0.167, 0.25, −0.25) | −1.2911 | −1.2705 | −1.2375 | 0.7298 | 1.6868 | 1.7034 |
| (0.333, 0, −0.25) | −1.3230 | −1.3063 | −1.2375 | 0.7301 | 1.6987 | 1.7287 |
| (0.333, 0.25, −0.25) | −1.3248 | −1.3060 | −1.2282 | 0.7313 | 1.7056 | 1.7337 |
| (0.167, 0, 0) | −1.2878 | −1.2700 | −1.2379 | 0.7307 | 1.6859 | 1.7091 |
| (0.5, 0.5, 0) | −1.2972 | −1.2793 | −1.2667 | 0.7323 | 1.7022 | 1.7403 |
| (0.333, 0, 0) | −1.2896 | −1.2702 | −1.2510 | 0.7325 | 1.6970 | 1.7320 |
| (0.5, 0.25, 0) | −1.3190 | −1.2920 | −1.2432 | 0.7326 | 1.6969 | 1.7500 |
| (0.5, 0, 0) | −1.2992 | −1.2836 | −1.2640 | 0.7328 | 1.7035 | 1.7417 |
| (0.333, 0.25, 0) | −1.2857 | −1.2641 | −1.2494 | 0.7335 | 1.6952 | 1.7325 |

BoltzTraP2 returned −1.2133 eV for the valence band's top and 0.7157 eV for the conduction band's bottom. Their difference is a gap of 1.929 eV, against 1.925 eV in the run that relaxed the cell, which had rVV10 and other settings. A semilocal gap is too narrow, and a hybrid functional widens it by mixing in exact exchange. In separate runs in our DFT code, the dielectric-dependent hybrid of r²SCAN made this state's gap 1.897 eV wider than r²SCAN did, so for transport the two sides were moved that much further apart. That matters only for carriers that heat excites across it, and leaves the masses as they are.

A series can swing between its points, so 36 further k-points beside the edges were calculated and kept out of the fit:

| k | V1 calculated | V1 fitted | C1 calculated | C1 fitted |
| --- | --- | --- | --- | --- |
| (−0.007, 0.007, 0.482) | −1.2160 | −1.2162 | 0.7302 | 0.7302 |
| (0.019, −0.039, 0.487) | −1.2174 | −1.2177 | 0.7299 | 0.7298 |
| (−0.047, −0.024, −0.452) | −1.2152 | −1.2176 | 0.7298 | 0.7298 |
| (0.038, −0.102, −0.412) | −1.2220 | −1.2246 | 0.7286 | 0.7285 |
| (−0.007, 0.257, −0.018) | −1.2231 | −1.2236 | 0.7234 | 0.7234 |
| (0.019, 0.211, −0.013) | −1.2301 | −1.2292 | 0.7255 | 0.7255 |
| (−0.047, 0.226, 0.048) | −1.2261 | −1.2253 | 0.7243 | 0.7243 |
| (0.038, 0.148, 0.088) | −1.2375 | −1.2350 | 0.7273 | 0.7273 |
| (−0.007, −0.493, −0.018) | −1.2134 | −1.2134 | 0.7183 | 0.7183 |
| (0.019, 0.461, −0.013) | −1.2132 | −1.2143 | 0.7186 | 0.7186 |
| (−0.047, 0.476, 0.048) | −1.2182 | −1.2161 | 0.7187 | 0.7187 |
| (0.038, 0.398, 0.088) | −1.2157 | −1.2188 | 0.7195 | 0.7195 |
| (−0.007, −0.493, 0.232) | −1.2401 | −1.2396 | 0.7174 | 0.7174 |
| (0.019, 0.461, 0.237) | −1.2360 | −1.2375 | 0.7173 | 0.7173 |
| (−0.047, 0.476, 0.298) | −1.2598 | −1.2642 | 0.7176 | 0.7176 |
| (0.038, 0.398, 0.338) | −1.2503 | −1.2582 | 0.7180 | 0.7180 |
| (−0.007, −0.493, 0.482) | −1.3000 | −1.3009 | 0.7160 | 0.7160 |
| (0.019, 0.461, 0.487) | −1.2917 | −1.2969 | 0.7163 | 0.7163 |
| (−0.047, 0.476, −0.452) | −1.2879 | −1.2926 | 0.7159 | 0.7159 |
| (0.038, 0.398, −0.412) | −1.2740 | −1.2796 | 0.7184 | 0.7185 |
| (0.159, −0.493, −0.018) | −1.2253 | −1.2248 | 0.7217 | 0.7216 |
| (0.185, 0.461, −0.013) | −1.2275 | −1.2294 | 0.7236 | 0.7235 |
| (0.12, 0.476, 0.048) | −1.2183 | −1.2185 | 0.7200 | 0.7200 |
| (0.205, 0.398, 0.088) | −1.2263 | −1.2302 | 0.7242 | 0.7242 |
| (0.159, −0.493, 0.232) | −1.2318 | −1.2308 | 0.7175 | 0.7175 |
| (0.185, 0.461, 0.237) | −1.2318 | −1.2339 | 0.7188 | 0.7189 |
| (0.12, 0.476, 0.298) | −1.2432 | −1.2449 | 0.7167 | 0.7168 |
| (0.205, 0.398, 0.338) | −1.2503 | −1.2505 | 0.7198 | 0.7198 |
| (0.159, −0.493, 0.482) | −1.2794 | −1.2801 | 0.7168 | 0.7168 |
| (0.185, 0.461, 0.487) | −1.2739 | −1.2729 | 0.7182 | 0.7182 |
| (0.12, 0.476, −0.452) | −1.2881 | −1.2874 | 0.7176 | 0.7177 |
| (0.205, 0.398, −0.412) | −1.2618 | −1.2640 | 0.7223 | 0.7223 |
| (0.493, 0.257, −0.268) | −1.2235 | −1.2235 | 0.7265 | 0.7265 |
| (−0.481, 0.211, −0.263) | −1.2243 | −1.2245 | 0.7258 | 0.7258 |
| (0.453, 0.226, −0.202) | −1.2251 | −1.2251 | 0.7302 | 0.7302 |
| (−0.462, 0.148, −0.162) | −1.2300 | −1.2315 | 0.7289 | 0.7289 |

Over all the bands, weighted by how near each level is to its edge, the root mean square miss is 2.8 meV. The series doesn't overshoot the calculated edges.

#### Valleys and band edges

A valley is a minimum of a band's distance from the gap. Minima with a barrier of under 15 meV between them count as one valley, which is placed at a point of symmetry if it holds one, and its depth is that of its lowest point. These lie within 0.3 eV of their edge. Copies are those that symmetry makes, less any that are joined in that way, and more copies or bands hold more carriers at the same energy.

| Carriers | k | Depth (eV) | Copies | Bands |
| --- | --- | --- | --- | --- |
| holes | (0, 0.5, 0) | 0.000 | 1 | 2 |
| holes | (0, 0, 0.5) | 0.009 | 1 | 1 |
| holes | (0, 0.5, 0) | 0.062 | 1 | 1 |
| holes | (0, 0, 0.5) | 0.070 | 1 | 3 |
| holes | (0, 0, 0) | 0.120 | 1 | 3 |
| holes | (0, 0, 0) | 0.169 | 1 | 1 |
| holes | (0, 0.5, 0.5) | 0.173 | 1 | 3 |
| holes | (0, 0, 0) | 0.197 | 1 | 2 |
| holes | (0.5, 0.25, −0.25) | 0.241 | 2 | 2 |
| holes | (0.5, −0.278, 0.25) | 0.272 | 2 | 1 |
| electrons | (0, 0.5, 0.5) | 0.000 | 1 | 1 |

The highest valence band is 0.09 eV wide among the calculated points, and the lowest conduction band 0.02 eV.

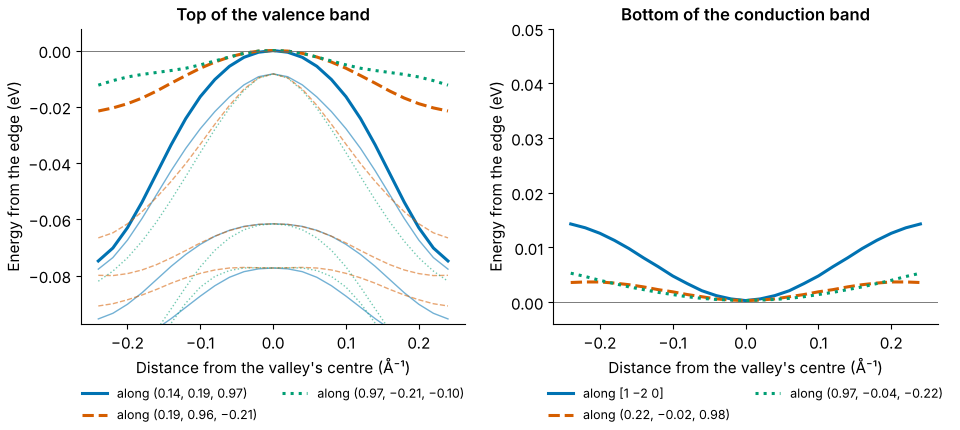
The interpolated bands of ordering F2-3 of Ti6Sn2PbBr36 (F2) near each edge, in r²SCAN, along the three principal axes of that side's conductivity. Thick lines are the band at the edge, and thin ones any of the next three that come into view. The two panels have their own scales.

The band at the holes' edge, in eV from that edge, through k = (0, 0.5, 0):

| Distance (Å⁻¹) | Along (0.14, 0.19, 0.97) | Along (0.19, 0.96, −0.21) | Along (0.97, −0.21, −0.10) |
| --- | --- | --- | --- |
| −0.24 | −0.0748 | −0.0215 | −0.0123 |
| −0.22 | −0.0702 | −0.0204 | −0.0107 |
| −0.20 | −0.0630 | −0.0189 | −0.0094 |
| −0.18 | −0.0539 | −0.0169 | −0.0085 |
| −0.16 | −0.0437 | −0.0144 | −0.0078 |
| −0.14 | −0.0335 | −0.0116 | −0.0071 |
| −0.12 | −0.0242 | −0.0089 | −0.0063 |
| −0.10 | −0.0164 | −0.0063 | −0.0051 |
| −0.08 | −0.0103 | −0.0041 | −0.0037 |
| −0.06 | −0.0056 | −0.0023 | −0.0023 |
| −0.04 | −0.0024 | −0.0010 | −0.0010 |
| −0.02 | −0.0006 | −0.0002 | −0.0002 |
| 0.00 | 0.0000 | 0.0000 | 0.0000 |
| 0.02 | −0.0006 | −0.0002 | −0.0002 |
| 0.04 | −0.0024 | −0.0010 | −0.0010 |
| 0.06 | −0.0056 | −0.0023 | −0.0023 |
| 0.08 | −0.0103 | −0.0041 | −0.0037 |
| 0.10 | −0.0164 | −0.0063 | −0.0051 |
| 0.12 | −0.0242 | −0.0089 | −0.0063 |
| 0.14 | −0.0335 | −0.0116 | −0.0071 |
| 0.16 | −0.0437 | −0.0144 | −0.0078 |
| 0.18 | −0.0539 | −0.0169 | −0.0085 |
| 0.20 | −0.0630 | −0.0189 | −0.0094 |
| 0.22 | −0.0702 | −0.0204 | −0.0107 |
| 0.24 | −0.0748 | −0.0215 | −0.0123 |

Its rise is its mean move away from the gap at ±0.04 Å⁻¹, and a parabola has m/mₑ = 3.81 eV Å² × k² over that rise. These masses are the fitted series' at this one point, and the next section's average over all the warm carriers. A rise that is smaller than the fit's miss of 2.8 meV gives only a rough one.

| Along | Rise (meV) | Mass (mₑ) |
| --- | --- | --- |
| (0.14, 0.19, 0.97) | 2.40 | 2.5 |
| (0.19, 0.96, −0.21) | 1.00 | 6.1 |
| (0.97, −0.21, −0.10) | 1.00 | 6.1 |

The band at the electrons' edge, in eV from that edge, through k = (0, 0.5, 0.5):

| Distance (Å⁻¹) | Along [1 −2 0] | Along (0.22, −0.02, 0.98) | Along (0.97, −0.04, −0.22) |
| --- | --- | --- | --- |
| −0.24 | 0.0143 | 0.0036 | 0.0053 |
| −0.22 | 0.0136 | 0.0037 | 0.0047 |
| −0.20 | 0.0126 | 0.0037 | 0.0040 |
| −0.18 | 0.0113 | 0.0035 | 0.0034 |
| −0.16 | 0.0098 | 0.0032 | 0.0028 |
| −0.14 | 0.0081 | 0.0028 | 0.0023 |
| −0.12 | 0.0065 | 0.0023 | 0.0018 |
| −0.10 | 0.0048 | 0.0019 | 0.0014 |
| −0.08 | 0.0034 | 0.0014 | 0.0010 |
| −0.06 | 0.0021 | 0.0010 | 0.0007 |
| −0.04 | 0.0012 | 0.0006 | 0.0005 |
| −0.02 | 0.0006 | 0.0004 | 0.0004 |
| 0.00 | 0.0003 | 0.0003 | 0.0003 |
| 0.02 | 0.0006 | 0.0004 | 0.0004 |
| 0.04 | 0.0012 | 0.0006 | 0.0005 |
| 0.06 | 0.0021 | 0.0010 | 0.0007 |
| 0.08 | 0.0034 | 0.0014 | 0.0010 |
| 0.10 | 0.0048 | 0.0019 | 0.0014 |
| 0.12 | 0.0065 | 0.0023 | 0.0018 |
| 0.14 | 0.0081 | 0.0028 | 0.0023 |
| 0.16 | 0.0098 | 0.0032 | 0.0028 |
| 0.18 | 0.0113 | 0.0035 | 0.0034 |
| 0.20 | 0.0126 | 0.0037 | 0.0040 |
| 0.22 | 0.0136 | 0.0037 | 0.0047 |
| 0.24 | 0.0143 | 0.0036 | 0.0053 |

Its rises and masses are found in the same way. A rise that is smaller than the fit's miss gives only a rough mass.

| Along | Rise (meV) | Mass (mₑ) |
| --- | --- | --- |
| [1 −2 0] | 0.90 | 6.8 |
| (0.22, −0.02, 0.98) | 0.30 | 20 |
| (0.97, −0.04, −0.22) | 0.20 | flat |

#### Effective masses

The mass that counts for conduction averages over every valley and band that the carriers occupy. With one time τ between collisions, σ = ne²τ/m, so the calculated σ/τ and n give the tensor 1/m without any knowledge of τ.

For holes at 300 K, BoltzTraP2 returned these densities and conductivities, with σ/τ in 10¹⁶ S/(m s):

| Fermi level into the band (eV) | Holes per cm³ | xx | xy | xz | yy | yz | zz |
| --- | --- | --- | --- | --- | --- | --- | --- |
| −0.280 | 1.42×10¹⁶ | 0.0033 | 0.0002 | 0.0002 | 0.0043 | 0.0000 | 0.0046 |
| −0.260 | 3.08×10¹⁶ | 0.0071 | 0.0005 | 0.0003 | 0.0093 | 0.0001 | 0.0100 |
| −0.240 | 6.68×10¹⁶ | 0.0155 | 0.0011 | 0.0007 | 0.0201 | 0.0002 | 0.0217 |
| −0.220 | 1.45×10¹⁷ | 0.0336 | 0.0024 | 0.0015 | 0.0435 | 0.0004 | 0.0469 |
| −0.200 | 3.14×10¹⁷ | 0.0727 | 0.0051 | 0.0033 | 0.0943 | 0.0008 | 0.1017 |
| −0.180 | 6.80×10¹⁷ | 0.1577 | 0.0111 | 0.0072 | 0.2043 | 0.0018 | 0.2205 |
| −0.160 | 1.47×10¹⁸ | 0.3416 | 0.0240 | 0.0156 | 0.4425 | 0.0039 | 0.4776 |
| −0.140 | 3.19×10¹⁸ | 0.7398 | 0.0520 | 0.0338 | 0.9576 | 0.0084 | 1.0336 |
| −0.120 | 6.91×10¹⁸ | 1.6006 | 0.1125 | 0.0732 | 2.0688 | 0.0181 | 2.2331 |
| −0.100 | 1.49×10¹⁹ | 3.4554 | 0.2426 | 0.1581 | 4.4519 | 0.0385 | 4.8064 |
| −0.080 | 3.21×10¹⁹ | 7.4245 | 0.5203 | 0.3397 | 9.5013 | 0.0801 | 10.2617 |
| −0.060 | 6.83×10¹⁹ | 15.7966 | 1.1022 | 0.7234 | 19.9296 | 0.1594 | 21.5416 |

Between those rows, the 1.0×10¹⁷ holes per cm³ of a net doping of 10¹⁷ have this σ/τ, in the same unit:

```
    0.023183     0.001630     0.001060
    0.001630     0.030043     0.000265
    0.001060     0.000265     0.032425
```

Dividing by ne²/mₑ = 0.2818, also in that unit, gives 1/m in 1/mₑ:

```
    0.08227     0.00579     0.00376
    0.00579     0.10662     0.00094
    0.00376     0.00094     0.11507
```

Its principal masses are 8.6 along (0.14, 0.19, 0.97), 9.3 along (0.19, 0.96, −0.21) and 12 along (0.97, −0.21, −0.10). The conductivity mass of grains side by side is their harmonic mean, 9.87 mₑ. The Fermi level lies 0.230 eV from the edge, inside the gap, where one parabolic band of free electrons would hold 3.49×10¹⁵ per cm³. The density-of-states mass is therefore (1.00×10¹⁷/3.49×10¹⁵)^(2/3) = 9.36 mₑ.

With four different tenths of the k-points left out of the fit, though never the two at the edges, the conductivity mass is 10.14, 9.843, 9.586 and 10.04. Its largest change, 0.28 mₑ, is taken as the error from the sampling.

For electrons at 300 K, BoltzTraP2 returned these densities and conductivities, with σ/τ in 10¹⁶ S/(m s):

| Fermi level into the band (eV) | Electrons per cm³ | xx | xy | xz | yy | yz | zz |
| --- | --- | --- | --- | --- | --- | --- | --- |
| −0.290 | 1.21×10¹⁶ | 0.0001 | 0.0000 | 0.0000 | 0.0003 | 0.0000 | 0.0002 |
| −0.270 | 2.62×10¹⁶ | 0.0003 | 0.0000 | 0.0000 | 0.0006 | 0.0000 | 0.0004 |
| −0.250 | 5.68×10¹⁶ | 0.0006 | 0.0000 | 0.0001 | 0.0012 | 0.0000 | 0.0010 |
| −0.230 | 1.23×10¹⁷ | 0.0013 | 0.0001 | 0.0002 | 0.0027 | 0.0000 | 0.0021 |
| −0.210 | 2.67×10¹⁷ | 0.0029 | 0.0001 | 0.0004 | 0.0059 | 0.0000 | 0.0045 |
| −0.190 | 5.78×10¹⁷ | 0.0062 | 0.0002 | 0.0009 | 0.0127 | 0.0000 | 0.0098 |
| −0.170 | 1.25×10¹⁸ | 0.0134 | 0.0005 | 0.0019 | 0.0275 | 0.0000 | 0.0213 |
| −0.150 | 2.71×10¹⁸ | 0.0289 | 0.0011 | 0.0041 | 0.0595 | −0.0001 | 0.0460 |
| −0.130 | 5.87×10¹⁸ | 0.0624 | 0.0024 | 0.0088 | 0.1283 | −0.0001 | 0.0991 |
| −0.110 | 1.26×10¹⁹ | 0.1338 | 0.0052 | 0.0189 | 0.2751 | −0.0003 | 0.2127 |
| −0.090 | 2.71×10¹⁹ | 0.2833 | 0.0111 | 0.0399 | 0.5822 | −0.0006 | 0.4507 |
| −0.070 | 5.73×10¹⁹ | 0.5842 | 0.0229 | 0.0819 | 1.1995 | −0.0012 | 0.9314 |

Between those rows, the 1.0×10¹⁷ electrons per cm³ of a net doping of 10¹⁷ have this σ/τ, in the same unit:

```
    0.001068     0.000042     0.000151
    0.000042     0.002198    -0.000002
    0.000151    -0.000002     0.001697
```

Dividing by ne²/mₑ = 0.2818, also in that unit, gives 1/m in 1/mₑ:

```
    0.00379     0.00015     0.00054
    0.00015     0.00780    -0.00001
    0.00054    -0.00001     0.00602
```

Its principal masses are over 30 along [−1 2 0], over 30 along (0.22, −0.02, 0.98) and over 30 along (0.97, −0.04, −0.22). The conductivity mass of grains side by side is their harmonic mean, 170 mₑ, which says only that the band is flat and its carriers are localised. The Fermi level lies 0.235 eV from the edge, inside the gap, where one parabolic band of free electrons would hold 2.79×10¹⁵ per cm³. The density-of-states mass is therefore (1.00×10¹⁷/2.79×10¹⁵)^(2/3) = 10.9 mₑ.

With four different tenths of the k-points left out of the fit, though never the two at the edges, the conductivity mass is 171.0, 171.8, 170.5 and 170.9. Its largest change, 1.5 mₑ, is taken as the error from the sampling. BoltzTraP2's four fits and sums, for both carriers, took 16 s on 4 CPUs (AMD EPYC).

Hotter carriers reach further from the edge, where a band is no longer a parabola and other valleys begin:

| Carriers | T (K) | Lightest | Middle | Heaviest | Conductivity mass | Density-of-states mass |
| --- | --- | --- | --- | --- | --- | --- |
| holes | 300 | 8.64 | 9.30 | 12.4 | 9.87 | 9.36 |
| holes | 600 | 18.2 | 20.3 | 22.0 | 20.0 | 9.47 |
| holes | 900 | 26.3 | over 30 | over 30 | over 30 | 9.25 |
| electrons | 300 | over 30 | over 30 | over 30 | over 30 | 10.9 |
| electrons | 600 | over 30 | over 30 | over 30 | over 30 | 6.10 |
| electrons | 900 | over 30 | over 30 | over 30 | over 30 | 4.23 |

#### The undoped crystal

A band holds carriers as N = 2(m kT/2πħ²)^(3/2) levels at its edge would, with m the density-of-states mass above. Heat then excites nᵢ = √(N_c N_v) exp(−E_g/2kT) of each kind. The gap is 1.929 + 1.897 = 3.826 eV, with the correction from the dielectric-dependent hybrid of r²SCAN, and is kept at its value for atoms at rest. Hybrids differ in how much exact exchange they mix in, and so in the gap. In the calculation of this polymorph's optics, HSE06 widens it by 2.681 − 1.924 = 0.757 eV. That would multiply nᵢ at 300 K by exp((1.897 − 0.757) eV/2kT), which is about 3.8×10⁹, and shows how uncertain nᵢ is.

| T (K) | N_c (per cm³) | N_v (per cm³) | E_g/2kT | nᵢ (per cm³) | Fermi level above the valence top (eV) |
| --- | --- | --- | --- | --- | --- |
| 300 | 9.00×10²⁰ | 7.19×10²⁰ | 74.00 | 5.87×10⁻¹² | 1.910 |
| 600 | 1.07×10²¹ | 2.07×10²¹ | 37.00 | 1.27×10⁵ | 1.930 |
| 900 | 1.14×10²¹ | 3.67×10²¹ | 24.67 | 3.96×10¹⁰ | 1.958 |

### Ordering F2-4

#### The bands

The cell, in Å, is the one relaxed in r²SCAN+rVV10, with 45 atoms. Tensors below are in its Cartesian frame, directions in square brackets are the nearest short multiples of its vectors, within 8°, and k-points are fractions of its reciprocal vectors.

```
   10.9537     0.0008     0.0003
    5.4758    11.9442    -0.0096
    5.4763    -0.0163    11.9405
```

The density was found in r²SCAN without spin–orbit coupling, in VASP, with plane waves to 500 eV on a 3×3×3 mesh. rVV10, which serves the forces, is left out.

VASP printed these iterations, with the energy, its change and the residuals:

```
       N       E                     dE             d eps       ncg     rms          rms(c)
DAV:   1    -0.727920914223E+03   -0.72792E+03   -0.80810E+00 10935   0.254E+01    0.891E+00
DAV:   2    -0.726858785737E+03    0.10621E+01   -0.55941E+00 11760   0.265E+01    0.925E+00
DAV:   3    -0.725222833910E+03    0.16360E+01   -0.12021E+00 11355   0.187E+01    0.132E+00
DAV:   4    -0.725280099503E+03   -0.57266E-01   -0.40781E-01 11595   0.258E+00    0.606E-01
DAV:   5    -0.725284741907E+03   -0.46424E-02   -0.52314E-02 12480   0.149E+00    0.516E-01
DAV:   6    -0.725282312259E+03    0.24296E-02   -0.76848E-03 11235   0.727E-01    0.224E-01
DAV:   7    -0.725282206134E+03    0.10613E-03   -0.48429E-03 11625   0.566E-01    0.186E-01
DAV:   8    -0.725281557389E+03    0.64875E-03   -0.12689E-03  9690   0.415E-01    0.435E-02
DAV:   9    -0.725281556460E+03    0.92894E-06   -0.68921E-04  8565   0.990E-02    0.301E-02
DAV:  10    -0.725281530986E+03    0.25473E-04   -0.55734E-05  5010   0.812E-02    0.157E-02
DAV:  11    -0.725281527157E+03    0.38292E-05   -0.46237E-05  4635   0.657E-02
   1 F= -.72528153E+03 E0= -.72528153E+03  d E =-.633496-103
```

Transport needs the bands' slopes within a few kT of each edge, which a uniform mesh smooths over where a valley is narrow. So the levels were found on a 6×4×4 mesh. No band bends sharply enough near an edge to need a finer spacing there. The mesh has 52 distinct k-points. 49 valence and 13 conduction bands come within 1.2 eV of the edges, and BoltzTraP2 fitted each by a Fourier series that reaches 102 Å in real space. The density, the levels and the fit took 7157 s on 60 CPUs (AMD EPYC).

These are the levels in eV that VASP returned at those k-points, beginning with the nearest to either edge. V1 is the highest valence level and C1 the lowest conduction level.

| k | V3 | V2 | V1 | C1 | C2 | C3 |
| --- | --- | --- | --- | --- | --- | --- |
| (0, 0, 0.5) | −1.2943 | −1.2313 | −1.2220 | 0.7089 | 1.6927 | 1.6953 |
| (0, 0.5, 0.5) | −1.3226 | −1.3153 | −1.3131 | 0.7061 | 1.6651 | 1.6805 |
| (0, 0.5, 0) | −1.2895 | −1.2312 | −1.2233 | 0.7206 | 1.6921 | 1.7039 |
| (0.167, 0.5, 0.5) | −1.3173 | −1.3062 | −1.2885 | 0.7074 | 1.6732 | 1.6937 |
| (0, 0.25, 0.5) | −1.2954 | −1.2628 | −1.2530 | 0.7075 | 1.6803 | 1.6855 |
| (0.167, 0.25, 0.5) | −1.2987 | −1.2706 | −1.2442 | 0.7080 | 1.6965 | 1.7017 |
| (0.333, 0.5, −0.25) | −1.3225 | −1.3085 | −1.2755 | 0.7091 | 1.6818 | 1.7204 |
| (0.167, 0.5, −0.25) | −1.3069 | −1.2978 | −1.2772 | 0.7100 | 1.6754 | 1.6927 |
| (0.333, 0.5, 0.5) | −1.3204 | −1.2987 | −1.2778 | 0.7100 | 1.6938 | 1.7259 |
| (0.167, 0.25, −0.25) | −1.2969 | −1.2817 | −1.2448 | 0.7102 | 1.6879 | 1.6967 |
| (0.5, 0.5, 0.5) | −1.3276 | −1.2945 | −1.2716 | 0.7113 | 1.7142 | 1.7268 |
| (0.167, −0.25, 0.5) | −1.3039 | −1.2955 | −1.2777 | 0.7116 | 1.6747 | 1.6928 |
| (0.5, 0.5, 0.25) | −1.3313 | −1.3144 | −1.2520 | 0.7116 | 1.6974 | 1.7467 |
| (0.5, 0.5, 0) | −1.3239 | −1.2903 | −1.2724 | 0.7118 | 1.6933 | 1.7423 |
| (0.333, 0.25, −0.25) | −1.3324 | −1.3121 | −1.2367 | 0.7119 | 1.7033 | 1.7274 |
| (0.167, 0, 0.5) | −1.3002 | −1.2641 | −1.2342 | 0.7122 | 1.6944 | 1.7008 |
| (0.333, 0.25, 0.5) | −1.3209 | −1.3125 | −1.2415 | 0.7127 | 1.7127 | 1.7298 |
| (0, 0.5, 0.25) | −1.2918 | −1.2626 | −1.2558 | 0.7134 | 1.6817 | 1.6851 |
| (0, 0.25, 0.25) | −1.3075 | −1.2602 | −1.2469 | 0.7137 | 1.6925 | 1.7009 |
| (0.167, −0.25, −0.25) | −1.3082 | −1.2869 | −1.2678 | 0.7139 | 1.6860 | 1.6979 |
| (0.333, 0.5, 0) | −1.3272 | −1.3058 | −1.2513 | 0.7139 | 1.6944 | 1.7225 |
| (0, 0.25, −0.25) | −1.3038 | −1.2598 | −1.2543 | 0.7140 | 1.6829 | 1.6853 |
| (0.167, 0, −0.25) | −1.2965 | −1.2780 | −1.2344 | 0.7141 | 1.7004 | 1.7042 |
| (0, 0, 0.25) | −1.2934 | −1.2777 | −1.2355 | 0.7143 | 1.6905 | 1.6946 |
| (0.333, 0.5, 0.25) | −1.3289 | −1.3097 | −1.2416 | 0.7148 | 1.7129 | 1.7272 |
| (0.167, 0.25, 0.25) | −1.3052 | −1.2676 | −1.2554 | 0.7150 | 1.7005 | 1.7057 |
| (0.333, −0.25, −0.25) | −1.3221 | −1.3048 | −1.2851 | 0.7154 | 1.6789 | 1.7212 |
| (0.167, 0.5, 0.25) | −1.2952 | −1.2735 | −1.2438 | 0.7157 | 1.6991 | 1.7015 |
| (0.333, 0.25, 0) | −1.3070 | −1.2836 | −1.2582 | 0.7162 | 1.6907 | 1.7244 |
| (0.333, −0.25, 0.5) | −1.3210 | −1.3085 | −1.2752 | 0.7165 | 1.6822 | 1.7205 |
| (0.5, 0.25, −0.25) | −1.3496 | −1.3272 | −1.2327 | 0.7173 | 1.7231 | 1.7282 |
| (0.333, 0.25, 0.25) | −1.2936 | −1.2804 | −1.2641 | 0.7170 | 1.6923 | 1.7296 |
| (0.5, 0.25, 0.5) | −1.3291 | −1.3162 | −1.2516 | 0.7170 | 1.6991 | 1.7473 |
| (0.167, 0.25, 0) | −1.3061 | −1.2742 | −1.2540 | 0.7172 | 1.6887 | 1.7002 |
| (0.5, 0.25, 0.25) | −1.3050 | −1.2884 | −1.2774 | 0.7172 | 1.6829 | 1.7416 |
| (0.5, 0.25, 0) | −1.3320 | −1.3110 | −1.2516 | 0.7175 | 1.6968 | 1.7466 |
| (0.167, 0.5, 0) | −1.2950 | −1.2677 | −1.2336 | 0.7183 | 1.6988 | 1.7004 |
| (0.333, 0, −0.25) | −1.3297 | −1.3127 | −1.2461 | 0.7182 | 1.7040 | 1.7277 |
| (0.167, 0, 0.25) | −1.3072 | −1.2786 | −1.2530 | 0.7191 | 1.6891 | 1.7005 |
| (0.333, 0, 0.5) | −1.3207 | −1.3087 | −1.2516 | 0.7192 | 1.6953 | 1.7228 |
| (0.167, −0.25, 0) | −1.2957 | −1.2820 | −1.2354 | 0.7221 | 1.7031 | 1.7069 |
| (0, 0, 0) | −1.3007 | −1.2968 | −1.2688 | 0.7197 | 1.6842 | 1.6968 |
| (0.167, −0.25, 0.25) | −1.2972 | −1.2842 | −1.2457 | 0.7198 | 1.6905 | 1.6966 |
| (0, 0.25, 0) | −1.2933 | −1.2801 | −1.2359 | 0.7202 | 1.6926 | 1.6952 |
| (0.333, −0.25, 0) | −1.3267 | −1.3183 | −1.2464 | 0.7205 | 1.7058 | 1.7275 |
| (0.333, −0.25, 0.25) | −1.3309 | −1.3196 | −1.2370 | 0.7216 | 1.7068 | 1.7272 |
| (0.167, 0, 0) | −1.2978 | −1.2781 | −1.2622 | 0.7210 | 1.6894 | 1.7057 |
| (0.333, 0, 0) | −1.3070 | −1.2798 | −1.2641 | 0.7228 | 1.7023 | 1.7299 |
| (0.5, 0, 0.5) | −1.3232 | −1.2905 | −1.2729 | 0.7229 | 1.6960 | 1.7423 |
| (0.5, 0, 0.25) | −1.3285 | −1.3191 | −1.2519 | 0.7231 | 1.6971 | 1.7468 |
| (0.5, 0, 0) | −1.3182 | −1.2924 | −1.2726 | 0.7233 | 1.7182 | 1.7192 |
| (0.333, 0, 0.25) | −1.3066 | −1.2869 | −1.2589 | 0.7238 | 1.6921 | 1.7246 |

BoltzTraP2 returned −1.2220 eV for the valence band's top and 0.7060 eV for the conduction band's bottom. Their difference is a gap of 1.928 eV, against 1.924 eV in the run that relaxed the cell, which had rVV10 and other settings. A semilocal gap is too narrow, and a hybrid functional widens it by mixing in exact exchange. In separate runs in our DFT code, the dielectric-dependent hybrid of r²SCAN made this state's gap 1.898 eV wider than r²SCAN did, so for transport the two sides were moved that much further apart. That matters only for carriers that heat excites across it, and leaves the masses as they are.

A series can swing between its points, so 36 further k-points beside the edges were calculated and kept out of the fit:

| k | V1 calculated | V1 fitted | C1 calculated | C1 fitted |
| --- | --- | --- | --- | --- |
| (0.007, 0.018, 0.493) | −1.2221 | −1.2221 | 0.7089 | 0.7089 |
| (−0.019, 0.013, −0.461) | −1.2221 | −1.2230 | 0.7092 | 0.7092 |
| (0.047, −0.048, −0.476) | −1.2271 | −1.2249 | 0.7093 | 0.7092 |
| (−0.038, −0.088, −0.398) | −1.2248 | −1.2271 | 0.7101 | 0.7100 |
| (0.007, 0.268, 0.493) | −1.2557 | −1.2566 | 0.7073 | 0.7073 |
| (−0.019, 0.263, −0.461) | −1.2580 | −1.2608 | 0.7080 | 0.7080 |
| (0.047, 0.202, −0.476) | −1.2407 | −1.2379 | 0.7076 | 0.7075 |
| (−0.038, 0.162, −0.398) | −1.2389 | −1.2438 | 0.7105 | 0.7105 |
| (0.007, −0.482, −0.007) | −1.2232 | −1.2233 | 0.7206 | 0.7206 |
| (−0.019, −0.487, 0.039) | −1.2247 | −1.2248 | 0.7202 | 0.7202 |
| (0.047, 0.452, 0.024) | −1.2231 | −1.2246 | 0.7202 | 0.7202 |
| (−0.038, 0.412, 0.102) | −1.2295 | −1.2307 | 0.7189 | 0.7189 |
| (0.007, −0.482, 0.493) | −1.3123 | −1.3125 | 0.7062 | 0.7061 |
| (−0.019, −0.487, −0.461) | −1.3009 | −1.3080 | 0.7065 | 0.7064 |
| (0.047, 0.452, −0.476) | −1.2983 | −1.3033 | 0.7061 | 0.7061 |
| (−0.038, 0.412, −0.398) | −1.2851 | −1.2898 | 0.7086 | 0.7086 |
| (0.174, 0.018, 0.493) | −1.2333 | −1.2338 | 0.7124 | 0.7124 |
| (0.148, 0.013, −0.461) | −1.2331 | −1.2292 | 0.7110 | 0.7110 |
| (0.214, −0.048, −0.476) | −1.2439 | −1.2442 | 0.7142 | 0.7141 |
| (0.129, −0.088, −0.398) | −1.2413 | −1.2371 | 0.7111 | 0.7111 |
| (0.174, 0.018, −0.257) | −1.2333 | −1.2330 | 0.7138 | 0.7138 |
| (0.148, 0.013, −0.211) | −1.2354 | −1.2369 | 0.7149 | 0.7149 |
| (0.214, −0.048, −0.226) | −1.2451 | −1.2448 | 0.7160 | 0.7160 |
| (0.129, −0.088, −0.148) | −1.2498 | −1.2468 | 0.7178 | 0.7178 |
| (0.174, 0.268, 0.493) | −1.2467 | −1.2474 | 0.7080 | 0.7080 |
| (0.148, 0.263, −0.461) | −1.2486 | −1.2457 | 0.7071 | 0.7071 |
| (0.214, 0.202, −0.476) | −1.2367 | −1.2360 | 0.7096 | 0.7097 |
| (0.129, 0.162, −0.398) | −1.2348 | −1.2299 | 0.7086 | 0.7085 |
| (0.174, −0.482, 0.493) | −1.2889 | −1.2886 | 0.7079 | 0.7079 |
| (0.148, −0.487, −0.461) | −1.2976 | −1.2965 | 0.7068 | 0.7068 |
| (0.214, 0.452, −0.476) | −1.2804 | −1.2797 | 0.7072 | 0.7072 |
| (0.129, 0.412, −0.398) | −1.2815 | −1.2812 | 0.7063 | 0.7063 |
| (−0.493, 0.268, −0.257) | −1.2329 | −1.2327 | 0.7169 | 0.7169 |
| (0.481, 0.263, −0.211) | −1.2337 | −1.2336 | 0.7163 | 0.7163 |
| (−0.453, 0.202, −0.226) | −1.2343 | −1.2342 | 0.7206 | 0.7206 |
| (0.462, 0.162, −0.148) | −1.2391 | −1.2400 | 0.7194 | 0.7194 |

Over all the bands, weighted by how near each level is to its edge, the root mean square miss is 2.9 meV. The series doesn't overshoot the calculated edges.

#### Valleys and band edges

A valley is a minimum of a band's distance from the gap. Minima with a barrier of under 15 meV between them count as one valley, which is placed at a point of symmetry if it holds one, and its depth is that of its lowest point. These lie within 0.3 eV of their edge. Copies are those that symmetry makes, less any that are joined in that way, and more copies or bands hold more carriers at the same energy.

| Carriers | k | Depth (eV) | Copies | Bands |
| --- | --- | --- | --- | --- |
| holes | (0, 0, 0.5) | 0.000 | 1 | 2 |
| holes | (0, 0.5, 0) | 0.009 | 1 | 1 |
| holes | (0, 0.5, 0) | 0.064 | 1 | 3 |
| holes | (0, 0, 0) | 0.115 | 1 | 3 |
| holes | (0, 0.5, 0.5) | 0.139 | 1 | 1 |
| holes | (0, 0, 0) | 0.163 | 1 | 2 |
| holes | (0, 0.5, 0.5) | 0.177 | 1 | 1 |
| holes | (0, 0.5, 0.5) | 0.194 | 1 | 2 |
| holes | (0, 0, 0) | 0.212 | 1 | 1 |
| holes | (0.5, 0, 0) | 0.234 | 1 | 1 |
| electrons | (0, 0.5, 0.5) | 0.000 | 1 | 1 |

The highest valence band is 0.09 eV wide among the calculated points, and the lowest conduction band 0.02 eV.

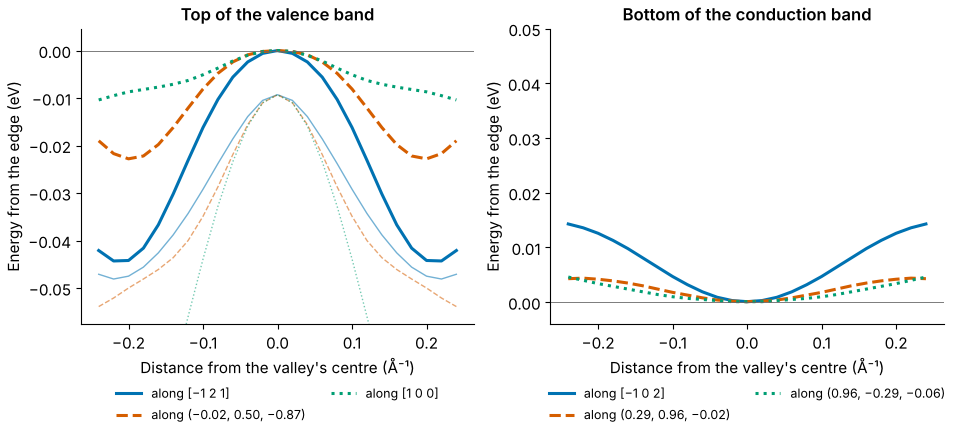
The interpolated bands of ordering F2-4 of Ti6Sn2PbBr36 (F2) near each edge, in r²SCAN, along the three principal axes of that side's conductivity. Thick lines are the band at the edge, and thin ones any of the next three that come into view. The two panels have their own scales.

The band at the holes' edge, in eV from that edge, through k = (0, 0, 0.5):

| Distance (Å⁻¹) | Along [−1 2 1] | Along (−0.02, 0.50, −0.87) | Along [1 0 0] |
| --- | --- | --- | --- |
| −0.24 | −0.0421 | −0.0190 | −0.0104 |
| −0.22 | −0.0443 | −0.0217 | −0.0095 |
| −0.20 | −0.0442 | −0.0228 | −0.0087 |
| −0.18 | −0.0416 | −0.0222 | −0.0082 |
| −0.16 | −0.0367 | −0.0198 | −0.0077 |
| −0.14 | −0.0302 | −0.0162 | −0.0071 |
| −0.12 | −0.0231 | −0.0121 | −0.0063 |
| −0.10 | −0.0162 | −0.0081 | −0.0051 |
| −0.08 | −0.0103 | −0.0048 | −0.0037 |
| −0.06 | −0.0056 | −0.0024 | −0.0022 |
| −0.04 | −0.0024 | −0.0009 | −0.0010 |
| −0.02 | −0.0006 | −0.0002 | −0.0002 |
| 0.00 | 0.0000 | 0.0000 | 0.0000 |
| 0.02 | −0.0006 | −0.0002 | −0.0002 |
| 0.04 | −0.0024 | −0.0009 | −0.0010 |
| 0.06 | −0.0056 | −0.0024 | −0.0022 |
| 0.08 | −0.0103 | −0.0048 | −0.0037 |
| 0.10 | −0.0162 | −0.0081 | −0.0051 |
| 0.12 | −0.0231 | −0.0121 | −0.0063 |
| 0.14 | −0.0302 | −0.0162 | −0.0071 |
| 0.16 | −0.0367 | −0.0198 | −0.0077 |
| 0.18 | −0.0416 | −0.0222 | −0.0082 |
| 0.20 | −0.0442 | −0.0228 | −0.0087 |
| 0.22 | −0.0443 | −0.0217 | −0.0095 |
| 0.24 | −0.0421 | −0.0190 | −0.0104 |

Its rise is its mean move away from the gap at ±0.04 Å⁻¹, and a parabola has m/mₑ = 3.81 eV Å² × k² over that rise. These masses are the fitted series' at this one point, and the next section's average over all the warm carriers. A rise that is smaller than the fit's miss of 2.9 meV gives only a rough one.

| Along | Rise (meV) | Mass (mₑ) |
| --- | --- | --- |
| [−1 2 1] | 2.40 | 2.5 |
| (−0.02, 0.50, −0.87) | 0.90 | 6.8 |
| [1 0 0] | 1.00 | 6.1 |

The band at the electrons' edge, in eV from that edge, through k = (0, 0.5, 0.5):

| Distance (Å⁻¹) | Along [−1 0 2] | Along (0.29, 0.96, −0.02) | Along (0.96, −0.29, −0.06) |
| --- | --- | --- | --- |
| −0.24 | 0.0143 | 0.0043 | 0.0046 |
| −0.22 | 0.0136 | 0.0044 | 0.0040 |
| −0.20 | 0.0126 | 0.0042 | 0.0034 |
| −0.18 | 0.0113 | 0.0039 | 0.0029 |
| −0.16 | 0.0098 | 0.0035 | 0.0024 |
| −0.14 | 0.0081 | 0.0030 | 0.0019 |
| −0.12 | 0.0064 | 0.0024 | 0.0014 |
| −0.10 | 0.0047 | 0.0018 | 0.0010 |
| −0.08 | 0.0032 | 0.0013 | 0.0007 |
| −0.06 | 0.0019 | 0.0008 | 0.0005 |
| −0.04 | 0.0009 | 0.0004 | 0.0003 |
| −0.02 | 0.0003 | 0.0002 | 0.0001 |
| 0.00 | 0.0001 | 0.0001 | 0.0001 |
| 0.02 | 0.0003 | 0.0002 | 0.0001 |
| 0.04 | 0.0009 | 0.0004 | 0.0003 |
| 0.06 | 0.0019 | 0.0008 | 0.0005 |
| 0.08 | 0.0032 | 0.0013 | 0.0007 |
| 0.10 | 0.0047 | 0.0018 | 0.0010 |
| 0.12 | 0.0064 | 0.0024 | 0.0014 |
| 0.14 | 0.0081 | 0.0030 | 0.0019 |
| 0.16 | 0.0098 | 0.0035 | 0.0024 |
| 0.18 | 0.0113 | 0.0039 | 0.0029 |
| 0.20 | 0.0126 | 0.0042 | 0.0034 |
| 0.22 | 0.0136 | 0.0044 | 0.0040 |
| 0.24 | 0.0143 | 0.0043 | 0.0046 |

Its rises and masses are found in the same way. A rise that is smaller than the fit's miss gives only a rough mass.

| Along | Rise (meV) | Mass (mₑ) |
| --- | --- | --- |
| [−1 0 2] | 0.80 | 7.6 |
| (0.29, 0.96, −0.02) | 0.30 | 20 |
| (0.96, −0.29, −0.06) | 0.20 | flat |

#### Effective masses

The mass that counts for conduction averages over every valley and band that the carriers occupy. With one time τ between collisions, σ = ne²τ/m, so the calculated σ/τ and n give the tensor 1/m without any knowledge of τ.

For holes at 300 K, BoltzTraP2 returned these densities and conductivities, with σ/τ in 10¹⁶ S/(m s):

| Fermi level into the band (eV) | Holes per cm³ | xx | xy | xz | yy | yz | zz |
| --- | --- | --- | --- | --- | --- | --- | --- |
| −0.280 | 1.32×10¹⁶ | 0.0032 | 0.0002 | 0.0001 | 0.0049 | 0.0001 | 0.0048 |
| −0.260 | 2.86×10¹⁶ | 0.0069 | 0.0004 | 0.0003 | 0.0105 | 0.0001 | 0.0103 |
| −0.240 | 6.20×10¹⁶ | 0.0149 | 0.0008 | 0.0006 | 0.0228 | 0.0003 | 0.0224 |
| −0.220 | 1.34×10¹⁷ | 0.0323 | 0.0018 | 0.0013 | 0.0494 | 0.0007 | 0.0486 |
| −0.200 | 2.91×10¹⁷ | 0.0700 | 0.0039 | 0.0028 | 0.1071 | 0.0015 | 0.1052 |
| −0.180 | 6.31×10¹⁷ | 0.1517 | 0.0085 | 0.0062 | 0.2321 | 0.0032 | 0.2280 |
| −0.160 | 1.37×10¹⁸ | 0.3286 | 0.0184 | 0.0134 | 0.5028 | 0.0069 | 0.4939 |
| −0.140 | 2.96×10¹⁸ | 0.7117 | 0.0398 | 0.0289 | 1.0883 | 0.0149 | 1.0690 |
| −0.120 | 6.41×10¹⁸ | 1.5400 | 0.0860 | 0.0625 | 2.3512 | 0.0321 | 2.3096 |
| −0.100 | 1.38×10¹⁹ | 3.3249 | 0.1855 | 0.1349 | 5.0603 | 0.0685 | 4.9705 |
| −0.080 | 2.98×10¹⁹ | 7.1467 | 0.3978 | 0.2890 | 10.8024 | 0.1438 | 10.6097 |
| −0.060 | 6.34×10¹⁹ | 15.2170 | 0.8432 | 0.6115 | 22.6708 | 0.2912 | 22.2617 |

Between those rows, the 1.0×10¹⁷ holes per cm³ of a net doping of 10¹⁷ have this σ/τ, in the same unit:

```
    0.024036     0.001343     0.000977
    0.001343     0.036798     0.000506
    0.000977     0.000506     0.036148
```

Dividing by ne²/mₑ = 0.2818, also in that unit, gives 1/m in 1/mₑ:

```
    0.08530     0.00477     0.00347
    0.00477     0.13059     0.00179
    0.00347     0.00179     0.12828
```

Its principal masses are 7.6 along [−1 2 1], 7.9 along (0.02, −0.50, 0.87) and 12 along [1 0 0]. The conductivity mass of grains side by side is their harmonic mean, 8.72 mₑ. The Fermi level lies 0.228 eV from the edge, inside the gap, where one parabolic band of free electrons would hold 3.76×10¹⁵ per cm³. The density-of-states mass is therefore (1.00×10¹⁷/3.76×10¹⁵)^(2/3) = 8.90 mₑ.

With four different tenths of the k-points left out of the fit, though never the two at the edges, the conductivity mass is 9.033, 8.645, 8.617 and 8.709. Its largest change, 0.32 mₑ, is taken as the error from the sampling.

For electrons at 300 K, BoltzTraP2 returned these densities and conductivities, with σ/τ in 10¹⁶ S/(m s):

| Fermi level into the band (eV) | Electrons per cm³ | xx | xy | xz | yy | yz | zz |
| --- | --- | --- | --- | --- | --- | --- | --- |
| −0.290 | 1.21×10¹⁶ | 0.0001 | 0.0000 | 0.0000 | 0.0002 | 0.0000 | 0.0003 |
| −0.270 | 2.61×10¹⁶ | 0.0003 | 0.0000 | 0.0000 | 0.0004 | 0.0000 | 0.0006 |
| −0.250 | 5.66×10¹⁶ | 0.0006 | 0.0001 | 0.0000 | 0.0009 | 0.0000 | 0.0013 |
| −0.230 | 1.23×10¹⁷ | 0.0013 | 0.0002 | 0.0001 | 0.0020 | 0.0000 | 0.0027 |
| −0.210 | 2.66×10¹⁷ | 0.0028 | 0.0005 | 0.0002 | 0.0043 | 0.0000 | 0.0059 |
| −0.190 | 5.77×10¹⁷ | 0.0061 | 0.0011 | 0.0004 | 0.0094 | −0.0001 | 0.0127 |
| −0.170 | 1.25×10¹⁸ | 0.0133 | 0.0023 | 0.0009 | 0.0202 | −0.0001 | 0.0276 |
| −0.150 | 2.70×10¹⁸ | 0.0287 | 0.0050 | 0.0020 | 0.0438 | −0.0003 | 0.0596 |
| −0.130 | 5.85×10¹⁸ | 0.0620 | 0.0107 | 0.0044 | 0.0945 | −0.0006 | 0.1286 |
| −0.110 | 1.26×10¹⁹ | 0.1329 | 0.0230 | 0.0094 | 0.2027 | −0.0013 | 0.2756 |
| −0.090 | 2.70×10¹⁹ | 0.2815 | 0.0487 | 0.0198 | 0.4296 | −0.0028 | 0.5833 |
| −0.070 | 5.71×10¹⁹ | 0.5806 | 0.1000 | 0.0409 | 0.8877 | −0.0058 | 1.2016 |

Between those rows, the 1.0×10¹⁷ electrons per cm³ of a net doping of 10¹⁷ have this σ/τ, in the same unit:

```
    0.001065     0.000185     0.000075
    0.000185     0.001622    -0.000011
    0.000075    -0.000011     0.002209
```

Dividing by ne²/mₑ = 0.2818, also in that unit, gives 1/m in 1/mₑ:

```
    0.00378     0.00066     0.00027
    0.00066     0.00576    -0.00004
    0.00027    -0.00004     0.00784
```

Its principal masses are over 30 along [−1 0 2], over 30 along (0.29, 0.96, −0.02) and over 30 along (0.96, −0.29, −0.06). The conductivity mass of grains side by side is their harmonic mean, 173 mₑ, which says only that the band is flat and its carriers are localised. The Fermi level lies 0.235 eV from the edge, inside the gap, where one parabolic band of free electrons would hold 2.80×10¹⁵ per cm³. The density-of-states mass is therefore (1.00×10¹⁷/2.80×10¹⁵)^(2/3) = 10.9 mₑ.

With four different tenths of the k-points left out of the fit, though never the two at the edges, the conductivity mass is 173.3, 173.0, 173.5 and 173.1. Its largest change, 0.78 mₑ, is taken as the error from the sampling. BoltzTraP2's four fits and sums, for both carriers, took 19 s on 4 CPUs (AMD EPYC).

Hotter carriers reach further from the edge, where a band is no longer a parabola and other valleys begin:

| Carriers | T (K) | Lightest | Middle | Heaviest | Conductivity mass | Density-of-states mass |
| --- | --- | --- | --- | --- | --- | --- |
| holes | 300 | 7.56 | 7.85 | 11.8 | 8.72 | 8.90 |
| holes | 600 | 17.8 | 18.9 | 19.2 | 18.6 | 9.25 |
| holes | 900 | 26.6 | over 30 | over 30 | 29.7 | 9.13 |
| electrons | 300 | over 30 | over 30 | over 30 | over 30 | 10.9 |
| electrons | 600 | over 30 | over 30 | over 30 | over 30 | 6.09 |
| electrons | 900 | over 30 | over 30 | over 30 | over 30 | 4.23 |

#### The undoped crystal

A band holds carriers as N = 2(m kT/2πħ²)^(3/2) levels at its edge would, with m the density-of-states mass above. Heat then excites nᵢ = √(N_c N_v) exp(−E_g/2kT) of each kind. The gap is 1.928 + 1.898 = 3.826 eV, with the correction from the dielectric-dependent hybrid of r²SCAN, and is kept at its value for atoms at rest. Hybrids differ in how much exact exchange they mix in, and so in the gap. In the calculation of this polymorph's optics, HSE06 widens it by 2.681 − 1.924 = 0.757 eV. That would multiply nᵢ at 300 K by exp((1.898 − 0.757) eV/2kT), which is about 3.8×10⁹, and shows how uncertain nᵢ is.

| T (K) | N_c (per cm³) | N_v (per cm³) | E_g/2kT | nᵢ (per cm³) | Fermi level above the valence top (eV) |
| --- | --- | --- | --- | --- | --- |
| 300 | 8.97×10²⁰ | 6.67×10²⁰ | 74.00 | 5.64×10⁻¹² | 1.909 |
| 600 | 1.07×10²¹ | 2.00×10²¹ | 37.00 | 1.25×10⁵ | 1.929 |
| 900 | 1.13×10²¹ | 3.60×10²¹ | 24.67 | 3.91×10¹⁰ | 1.958 |

### The polymorph's means

Each ordering counts by the share that it stands for at 300 K, among those that have the value.

| Ordering | Share | Holes' mass | Electrons' mass |
| --- | --- | --- | --- |
| F2-1 | 0.085 | 8.51 | 147 |
| F2-3 | 0.461 | 9.87 | 170 |
| F2-4 | 0.395 | 8.72 | 173 |
| Mean | 0.940 | 9.26 | none |

#### Limits

A mass's error bar is its largest change when a tenth of the k-points is left out of the fit. That covers the sampling alone, and not the functional or the model. Two of the holes' bands meet within 0.1 eV of the edge. The series rounds such a crossing, which can move the mass by more than its error bar. Spin–orbit coupling is left out of F2-1, F2-3 and F2-4, though heavy elements make up much of a band edge in the run that relaxed the cell, so that side's mass is uncertain. No Boltzmann mobility of F2-1 is given for holes. The holes' conductivity mass is over 3 electron masses, so they would go only about an atomic spacing between collisions, and band transport doesn't describe them. No Boltzmann mobility of F2-1 is given for electrons. The electrons' conductivity mass is over 3 electron masses, so they would go only about an atomic spacing between collisions, and band transport doesn't describe them. Whether the crystal can be doped is a question for its defects.

## Thermoelectric transport

The bands are VASP's, in r²SCAN, with a Hubbard U where the polymorph has one.

### Thermoelectric transport in Ti6Sn2PbBr36 (F2)

The values are means over the orderings F2-1 (8%), F2-3 (46%) and F2-4 (40%), by the shares that they stand for at 300 K. The other 6% of the polymorph is left out, and may differ. Each is treated as a perfect crystal, so the scattering by disorder among them is left out. The bands, and any rates of scattering, are those of the calculation of the carriers.

### Ordering F2-1

#### From the bands alone

The Seebeck coefficient S is the mean entropy that a carrier takes with it, over its charge. It depends on how the time between collisions changes with energy, and not on its size, so with few carriers, all of one kind, the bands nearly settle it. Rigid bands are filled to each doping. Two simple models show how much it hangs on the scattering: one time for all carriers, and a rate in proportion to the density of states, as sound waves give. σ/τ is the conductivity for each second of that one time. A mean S is tr(σS)/tr σ, in which each direction counts by its conductivity, so off-diagonal terms can put it outside the three entries shown. The second model's rate can turn the sign of S, which is that model's doing and no prediction. Where heat excites about as many carriers as the doping gives, electrons and holes cancel in S, which then hangs on the gap and on the ratio of their times.

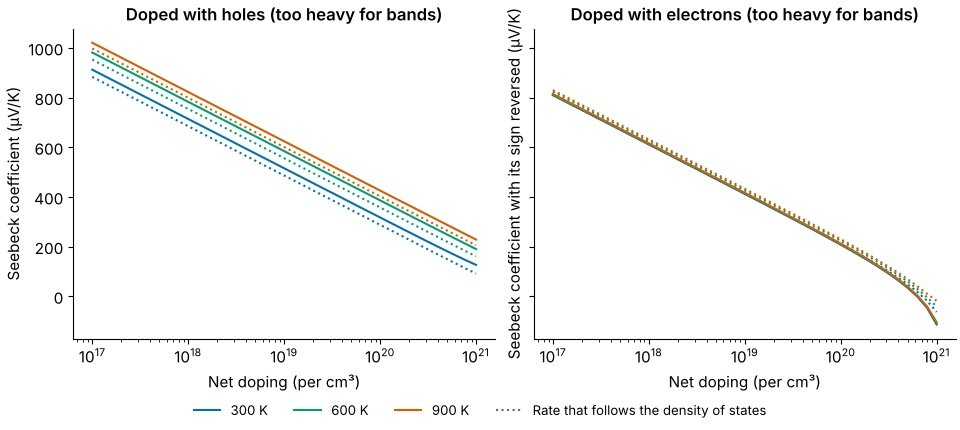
The Seebeck coefficient of ordering F2-1 of Ti6Sn2PbBr36 (F2) from its bands alone, for grains side by side. Solid lines give every carrier the same time between collisions, and dotted ones a rate of scattering in proportion to the density of states. Where the carriers are too heavy for bands, the values are only formal.

With holes, which are too heavy for band transport, so that these are formal values, BoltzTraP2's sums give the following, with S in μV/K:

| T (K) | Net doping per cm³ | Fermi level into the band (eV) | S xx | S yy | S zz | Mean S | Mean S in the second model | σ/τ (S/(m s)) |
| --- | --- | --- | --- | --- | --- | --- | --- | --- |
| 300 | 10¹⁷ | −0.233 | +978 | +901 | +889 | +912 | +883 | 3.31×10¹⁴ |
| 300 | 3×10¹⁷ | −0.205 | +883 | +806 | +795 | +818 | +789 | 9.94×10¹⁴ |
| 300 | 10¹⁸ | −0.174 | +779 | +702 | +691 | +714 | +685 | 3.31×10¹⁵ |
| 300 | 3×10¹⁸ | −0.145 | +685 | +608 | +596 | +619 | +590 | 9.93×10¹⁵ |
| 300 | 10¹⁹ | −0.114 | +581 | +504 | +492 | +515 | +486 | 3.30×10¹⁶ |
| 300 | 3×10¹⁹ | −0.085 | +486 | +409 | +398 | +421 | +392 | 9.85×10¹⁶ |
| 300 | 10²⁰ | −0.053 | +382 | +306 | +294 | +317 | +288 | 3.22×10¹⁷ |
| 300 | 3×10²⁰ | −0.022 | +286 | +211 | +199 | +224 | +193 | 9.12×10¹⁷ |
| 300 | 10²¹ | +0.017 | +179 | +112 | +98 | +126 | +91 | 2.51×10¹⁸ |
| 600 | 10¹⁷ | −0.517 | +1014 | +970 | +964 | +981 | +953 | 1.73×10¹⁴ |
| 600 | 3×10¹⁷ | −0.460 | +919 | +875 | +869 | +887 | +858 | 5.20×10¹⁴ |
| 600 | 10¹⁸ | −0.398 | +815 | +772 | +765 | +783 | +754 | 1.73×10¹⁵ |
| 600 | 3×10¹⁸ | −0.341 | +721 | +677 | +671 | +688 | +660 | 5.20×10¹⁵ |
| 600 | 10¹⁹ | −0.279 | +617 | +573 | +567 | +584 | +556 | 1.73×10¹⁶ |
| 600 | 3×10¹⁹ | −0.222 | +522 | +479 | +472 | +490 | +461 | 5.18×10¹⁶ |
| 600 | 10²⁰ | −0.159 | +418 | +375 | +369 | +386 | +358 | 1.71×10¹⁷ |
| 600 | 3×10²⁰ | −0.100 | +323 | +281 | +275 | +292 | +263 | 4.96×10¹⁷ |
| 600 | 10²¹ | −0.032 | +217 | +179 | +174 | +190 | +161 | 1.49×10¹⁸ |
| 900 | 10¹⁷ | −0.818 | +1040 | +1012 | +1010 | +1021 | +998 | 1.15×10¹⁴ |
| 900 | 3×10¹⁷ | −0.733 | +945 | +917 | +916 | +926 | +903 | 3.44×10¹⁴ |
| 900 | 10¹⁸ | −0.640 | +842 | +813 | +812 | +822 | +799 | 1.15×10¹⁵ |
| 900 | 3×10¹⁸ | −0.554 | +747 | +718 | +717 | +728 | +705 | 3.44×10¹⁵ |
| 900 | 10¹⁹ | −0.461 | +643 | +615 | +614 | +624 | +601 | 1.15×10¹⁶ |
| 900 | 3×10¹⁹ | −0.376 | +548 | +520 | +519 | +529 | +506 | 3.43×10¹⁶ |
| 900 | 10²⁰ | −0.282 | +445 | +416 | +415 | +426 | +403 | 1.14×10¹⁷ |
| 900 | 3×10²⁰ | −0.195 | +350 | +322 | +321 | +331 | +308 | 3.34×10¹⁷ |
| 900 | 10²¹ | −0.096 | +245 | +219 | +220 | +228 | +206 | 1.04×10¹⁸ |

With four different tenths of the k-points left out of the fit, the mean S at 300 K and 10¹⁹ holes per cm³ is +515.7, +513.4, +517.3 and +513.4.

With electrons, which are too heavy for band transport, so that these are formal values, BoltzTraP2's sums give the following, with S in μV/K:

| T (K) | Net doping per cm³ | Fermi level into the band (eV) | S xx | S yy | S zz | Mean S | Mean S in the second model | σ/τ (S/(m s)) |
| --- | --- | --- | --- | --- | --- | --- | --- | --- |
| 300 | 10¹⁷ | −0.230 | −809 | −810 | −810 | −810 | −811 | 1.92×10¹³ |
| 300 | 3×10¹⁷ | −0.202 | −714 | −715 | −715 | −715 | −717 | 5.77×10¹³ |
| 300 | 10¹⁸ | −0.171 | −610 | −612 | −611 | −611 | −613 | 1.92×10¹⁴ |
| 300 | 3×10¹⁸ | −0.142 | −515 | −517 | −517 | −516 | −518 | 5.75×10¹⁴ |
| 300 | 10¹⁹ | −0.111 | −411 | −413 | −412 | −412 | −414 | 1.91×10¹⁵ |
| 300 | 3×10¹⁹ | −0.082 | −315 | −317 | −316 | −316 | −318 | 5.61×10¹⁵ |
| 300 | 10²⁰ | −0.050 | −207 | −208 | −208 | −208 | −211 | 1.75×10¹⁶ |
| 300 | 3×10²⁰ | −0.016 | −96 | −98 | −97 | −97 | −105 | 4.28×10¹⁶ |
| 300 | 10²¹ | +0.048 | +115 | +113 | +113 | +113 | +63 | 3.87×10¹⁶ |
| 600 | 10¹⁷ | −0.475 | −812 | −813 | −813 | −813 | −824 | 9.41×10¹² |
| 600 | 3×10¹⁷ | −0.418 | −717 | −718 | −718 | −718 | −729 | 2.82×10¹³ |
| 600 | 10¹⁸ | −0.355 | −614 | −614 | −614 | −614 | −625 | 9.40×10¹³ |
| 600 | 3×10¹⁸ | −0.299 | −519 | −520 | −520 | −519 | −530 | 2.82×10¹⁴ |
| 600 | 10¹⁹ | −0.236 | −415 | −415 | −415 | −415 | −426 | 9.33×10¹⁴ |
| 600 | 3×10¹⁹ | −0.178 | −319 | −319 | −319 | −319 | −330 | 2.75×10¹⁵ |
| 600 | 10²⁰ | −0.113 | −210 | −211 | −211 | −210 | −223 | 8.63×10¹⁵ |
| 600 | 3×10²⁰ | −0.047 | −99 | −100 | −100 | −100 | −117 | 2.13×10¹⁶ |
| 600 | 10²¹ | +0.081 | +112 | +111 | +111 | +112 | +41 | 1.98×10¹⁶ |
| 900 | 10¹⁷ | −0.719 | −814 | −814 | −814 | −814 | −830 | 6.23×10¹² |
| 900 | 3×10¹⁷ | −0.634 | −719 | −719 | −719 | −719 | −735 | 1.87×10¹³ |
| 900 | 10¹⁸ | −0.540 | −615 | −616 | −615 | −615 | −632 | 6.22×10¹³ |
| 900 | 3×10¹⁸ | −0.455 | −520 | −521 | −520 | −521 | −537 | 1.86×10¹⁴ |
| 900 | 10¹⁹ | −0.361 | −416 | −417 | −416 | −416 | −433 | 6.18×10¹⁴ |
| 900 | 3×10¹⁹ | −0.275 | −320 | −321 | −320 | −320 | −337 | 1.82×10¹⁵ |
| 900 | 10²⁰ | −0.177 | −211 | −212 | −211 | −212 | −230 | 5.73×10¹⁵ |
| 900 | 3×10²⁰ | −0.077 | −101 | −102 | −101 | −101 | −124 | 1.42×10¹⁶ |
| 900 | 10²¹ | +0.114 | +103 | +101 | +109 | +105 | +19 | 1.34×10¹⁶ |

With four different tenths of the k-points left out of the fit, the mean S at 300 K and 10¹⁹ electrons per cm³ is −412.2, −412.2, −412.2 and −412.2.

### Ordering F2-3

#### From the bands alone

The Seebeck coefficient S is the mean entropy that a carrier takes with it, over its charge. It depends on how the time between collisions changes with energy, and not on its size, so with few carriers, all of one kind, the bands nearly settle it. Rigid bands are filled to each doping. Two simple models show how much it hangs on the scattering: one time for all carriers, and a rate in proportion to the density of states, as sound waves give. σ/τ is the conductivity for each second of that one time. A mean S is tr(σS)/tr σ, in which each direction counts by its conductivity, so off-diagonal terms can put it outside the three entries shown. The second model's rate can turn the sign of S, which is that model's doing and no prediction. Where heat excites about as many carriers as the doping gives, electrons and holes cancel in S, which then hangs on the gap and on the ratio of their times.

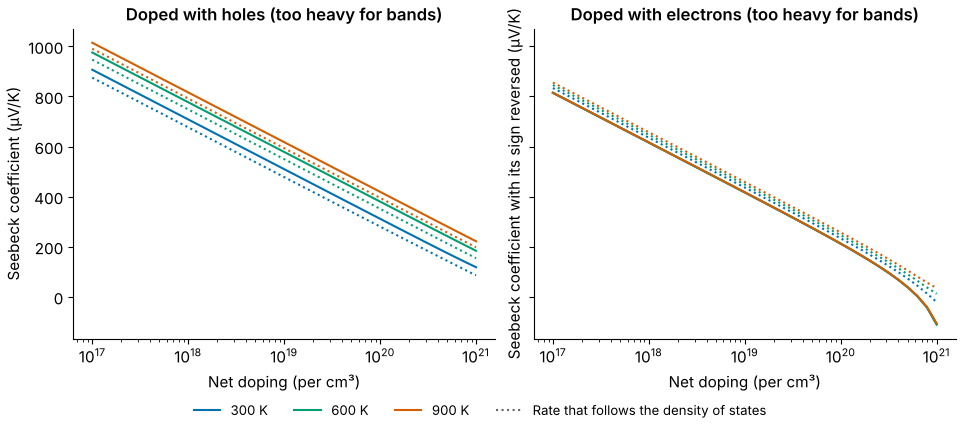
The Seebeck coefficient of ordering F2-3 of Ti6Sn2PbBr36 (F2) from its bands alone, for grains side by side. Solid lines give every carrier the same time between collisions, and dotted ones a rate of scattering in proportion to the density of states. Where the carriers are too heavy for bands, the values are only formal.

With holes, which are too heavy for band transport, so that these are formal values, BoltzTraP2's sums give the following, with S in μV/K:

| T (K) | Net doping per cm³ | Fermi level into the band (eV) | S xx | S yy | S zz | Mean S | Mean S in the second model | σ/τ (S/(m s)) |
| --- | --- | --- | --- | --- | --- | --- | --- | --- |
| 300 | 10¹⁷ | −0.230 | +954 | +888 | +891 | +907 | +875 | 2.86×10¹⁴ |
| 300 | 3×10¹⁷ | −0.201 | +859 | +793 | +796 | +812 | +781 | 8.56×10¹⁴ |
| 300 | 10¹⁸ | −0.170 | +756 | +689 | +692 | +708 | +677 | 2.85×10¹⁵ |
| 300 | 3×10¹⁸ | −0.142 | +661 | +595 | +598 | +614 | +582 | 8.56×10¹⁵ |
| 300 | 10¹⁹ | −0.110 | +557 | +491 | +494 | +510 | +478 | 2.85×10¹⁶ |
| 300 | 3×10¹⁹ | −0.082 | +462 | +396 | +399 | +415 | +384 | 8.48×10¹⁶ |
| 300 | 10²⁰ | −0.050 | +358 | +292 | +295 | +312 | +281 | 2.77×10¹⁷ |
| 300 | 3×10²⁰ | −0.019 | +263 | +198 | +201 | +218 | +187 | 7.78×10¹⁷ |
| 300 | 10²¹ | +0.021 | +158 | +97 | +99 | +119 | +86 | 2.09×10¹⁸ |
| 600 | 10¹⁷ | −0.514 | +999 | +962 | +962 | +975 | +947 | 1.41×10¹⁴ |
| 600 | 3×10¹⁷ | −0.457 | +905 | +868 | +867 | +881 | +852 | 4.22×10¹⁴ |
| 600 | 10¹⁸ | −0.395 | +801 | +764 | +764 | +777 | +748 | 1.41×10¹⁵ |
| 600 | 3×10¹⁸ | −0.338 | +706 | +669 | +669 | +682 | +654 | 4.22×10¹⁵ |
| 600 | 10¹⁹ | −0.276 | +603 | +565 | +565 | +579 | +550 | 1.40×10¹⁶ |
| 600 | 3×10¹⁹ | −0.219 | +508 | +471 | +471 | +484 | +455 | 4.20×10¹⁶ |
| 600 | 10²⁰ | −0.156 | +404 | +367 | +367 | +380 | +352 | 1.38×10¹⁷ |
| 600 | 3×10²⁰ | −0.097 | +309 | +273 | +273 | +286 | +257 | 4.01×10¹⁷ |
| 600 | 10²¹ | −0.029 | +204 | +172 | +171 | +184 | +155 | 1.19×10¹⁸ |
| 900 | 10¹⁷ | −0.815 | +1029 | +1007 | +1004 | +1015 | +990 | 9.05×10¹³ |
| 900 | 3×10¹⁷ | −0.730 | +934 | +912 | +909 | +920 | +896 | 2.71×10¹⁴ |
| 900 | 10¹⁸ | −0.636 | +831 | +808 | +806 | +816 | +792 | 9.05×10¹⁴ |
| 900 | 3×10¹⁸ | −0.551 | +736 | +714 | +711 | +721 | +697 | 2.71×10¹⁵ |
| 900 | 10¹⁹ | −0.458 | +632 | +610 | +607 | +618 | +594 | 9.04×10¹⁵ |
| 900 | 3×10¹⁹ | −0.372 | +538 | +515 | +513 | +523 | +499 | 2.71×10¹⁶ |
| 900 | 10²⁰ | −0.279 | +434 | +412 | +409 | +419 | +395 | 8.95×10¹⁶ |
| 900 | 3×10²⁰ | −0.192 | +339 | +317 | +315 | +325 | +301 | 2.63×10¹⁷ |
| 900 | 10²¹ | −0.093 | +234 | +215 | +212 | +222 | +198 | 8.11×10¹⁷ |

With four different tenths of the k-points left out of the fit, the mean S at 300 K and 10¹⁹ holes per cm³ is +509.4, +507.6, +507.1 and +510.0.

With electrons, which are too heavy for band transport, so that these are formal values, BoltzTraP2's sums give the following, with S in μV/K:

| T (K) | Net doping per cm³ | Fermi level into the band (eV) | S xx | S yy | S zz | Mean S | Mean S in the second model | σ/τ (S/(m s)) |
| --- | --- | --- | --- | --- | --- | --- | --- | --- |
| 300 | 10¹⁷ | −0.235 | −814 | −812 | −818 | −814 | −834 | 1.65×10¹³ |
| 300 | 3×10¹⁷ | −0.207 | −720 | −717 | −723 | −720 | −739 | 4.96×10¹³ |
| 300 | 10¹⁸ | −0.176 | −616 | −614 | −619 | −616 | −635 | 1.65×10¹⁴ |
| 300 | 3×10¹⁸ | −0.147 | −521 | −519 | −524 | −521 | −541 | 4.95×10¹⁴ |
| 300 | 10¹⁹ | −0.116 | −417 | −415 | −420 | −417 | −437 | 1.64×10¹⁵ |
| 300 | 3×10¹⁹ | −0.087 | −321 | −319 | −324 | −321 | −341 | 4.85×10¹⁵ |
| 300 | 10²⁰ | −0.055 | −212 | −210 | −215 | −212 | −234 | 1.52×10¹⁶ |
| 300 | 3×10²⁰ | −0.021 | −101 | −99 | −105 | −102 | −129 | 3.79×10¹⁶ |
| 300 | 10²¹ | +0.043 | +110 | +112 | +107 | +110 | +21 | 3.58×10¹⁶ |
| 600 | 10¹⁷ | −0.480 | −815 | −814 | −816 | −815 | −846 | 8.29×10¹² |
| 600 | 3×10¹⁷ | −0.423 | −720 | −719 | −722 | −720 | −751 | 2.49×10¹³ |
| 600 | 10¹⁸ | −0.361 | −616 | −615 | −618 | −616 | −647 | 8.29×10¹³ |
| 600 | 3×10¹⁸ | −0.304 | −522 | −520 | −523 | −522 | −552 | 2.48×10¹⁴ |
| 600 | 10¹⁹ | −0.241 | −417 | −416 | −419 | −417 | −448 | 8.23×10¹⁴ |
| 600 | 3×10¹⁹ | −0.184 | −321 | −320 | −323 | −321 | −353 | 2.43×10¹⁵ |
| 600 | 10²⁰ | −0.118 | −213 | −211 | −214 | −213 | −246 | 7.64×10¹⁵ |
| 600 | 3×10²⁰ | −0.052 | −102 | −101 | −103 | −102 | −143 | 1.90×10¹⁶ |
| 600 | 10²¹ | +0.075 | +109 | +111 | +108 | +109 | −12 | 1.81×10¹⁶ |
| 900 | 10¹⁷ | −0.724 | −815 | −814 | −816 | −815 | −856 | 5.53×10¹² |
| 900 | 3×10¹⁷ | −0.639 | −721 | −720 | −721 | −720 | −761 | 1.66×10¹³ |
| 900 | 10¹⁸ | −0.546 | −617 | −616 | −618 | −617 | −657 | 5.53×10¹³ |
| 900 | 3×10¹⁸ | −0.460 | −522 | −521 | −523 | −522 | −563 | 1.66×10¹⁴ |
| 900 | 10¹⁹ | −0.366 | −418 | −417 | −419 | −418 | −459 | 5.49×10¹⁴ |
| 900 | 3×10¹⁹ | −0.280 | −322 | −321 | −323 | −322 | −363 | 1.62×10¹⁵ |
| 900 | 10²⁰ | −0.182 | −213 | −212 | −214 | −213 | −257 | 5.10×10¹⁵ |
| 900 | 3×10²⁰ | −0.082 | −103 | −101 | −103 | −102 | −156 | 1.27×10¹⁶ |
| 900 | 10²¹ | +0.108 | +103 | +108 | +105 | +106 | −35 | 1.22×10¹⁶ |

With four different tenths of the k-points left out of the fit, the mean S at 300 K and 10¹⁹ electrons per cm³ is −416.8, −416.9, −416.9 and −416.8.

### Ordering F2-4

#### From the bands alone

The Seebeck coefficient S is the mean entropy that a carrier takes with it, over its charge. It depends on how the time between collisions changes with energy, and not on its size, so with few carriers, all of one kind, the bands nearly settle it. Rigid bands are filled to each doping. Two simple models show how much it hangs on the scattering: one time for all carriers, and a rate in proportion to the density of states, as sound waves give. σ/τ is the conductivity for each second of that one time. A mean S is tr(σS)/tr σ, in which each direction counts by its conductivity, so off-diagonal terms can put it outside the three entries shown. The second model's rate can turn the sign of S, which is that model's doing and no prediction. Where heat excites about as many carriers as the doping gives, electrons and holes cancel in S, which then hangs on the gap and on the ratio of their times.

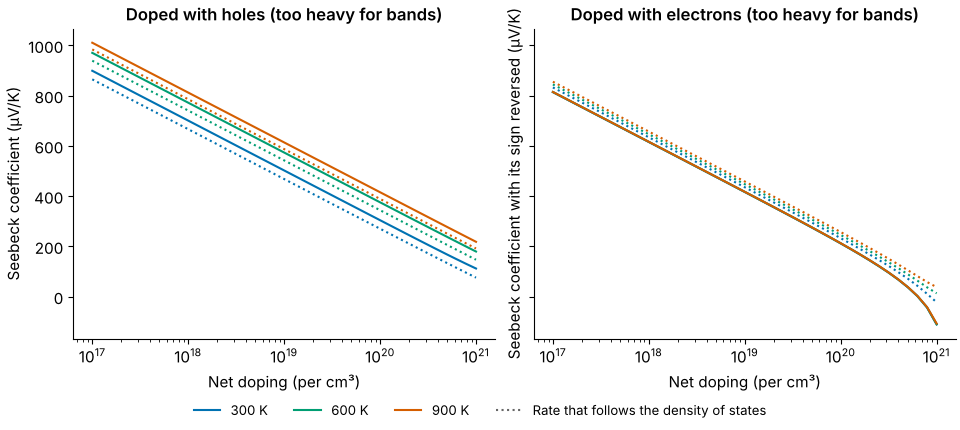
The Seebeck coefficient of ordering F2-4 of Ti6Sn2PbBr36 (F2) from its bands alone, for grains side by side. Solid lines give every carrier the same time between collisions, and dotted ones a rate of scattering in proportion to the density of states. Where the carriers are too heavy for bands, the values are only formal.

With holes, which are too heavy for band transport, so that these are formal values, BoltzTraP2's sums give the following, with S in μV/K:

| T (K) | Net doping per cm³ | Fermi level into the band (eV) | S xx | S yy | S zz | Mean S | Mean S in the second model | σ/τ (S/(m s)) |
| --- | --- | --- | --- | --- | --- | --- | --- | --- |
| 300 | 10¹⁷ | −0.228 | +952 | +882 | +881 | +899 | +865 | 3.23×10¹⁴ |
| 300 | 3×10¹⁷ | −0.199 | +858 | +788 | +787 | +805 | +770 | 9.70×10¹⁴ |
| 300 | 10¹⁸ | −0.168 | +754 | +684 | +683 | +701 | +667 | 3.23×10¹⁵ |
| 300 | 3×10¹⁸ | −0.140 | +659 | +589 | +588 | +606 | +572 | 9.69×10¹⁵ |
| 300 | 10¹⁹ | −0.108 | +556 | +485 | +484 | +502 | +468 | 3.22×10¹⁶ |
| 300 | 3×10¹⁹ | −0.080 | +461 | +391 | +390 | +408 | +374 | 9.60×10¹⁶ |
| 300 | 10²⁰ | −0.048 | +357 | +287 | +286 | +304 | +270 | 3.12×10¹⁷ |
| 300 | 3×10²⁰ | −0.017 | +262 | +192 | +191 | +211 | +177 | 8.70×10¹⁷ |
| 300 | 10²¹ | +0.023 | +156 | +91 | +90 | +112 | +76 | 2.28×10¹⁸ |
| 600 | 10¹⁷ | −0.512 | +996 | +958 | +957 | +971 | +939 | 1.51×10¹⁴ |
| 600 | 3×10¹⁷ | −0.455 | +901 | +864 | +862 | +876 | +845 | 4.54×10¹⁴ |
| 600 | 10¹⁸ | −0.393 | +798 | +760 | +758 | +772 | +741 | 1.51×10¹⁵ |
| 600 | 3×10¹⁸ | −0.336 | +703 | +665 | +664 | +677 | +646 | 4.53×10¹⁵ |
| 600 | 10¹⁹ | −0.274 | +599 | +561 | +560 | +574 | +542 | 1.51×10¹⁶ |
| 600 | 3×10¹⁹ | −0.217 | +505 | +467 | +465 | +479 | +448 | 4.51×10¹⁶ |
| 600 | 10²⁰ | −0.154 | +401 | +363 | +362 | +376 | +344 | 1.48×10¹⁷ |
| 600 | 3×10²⁰ | −0.095 | +305 | +269 | +268 | +281 | +250 | 4.29×10¹⁷ |
| 600 | 10²¹ | −0.027 | +200 | +168 | +167 | +180 | +147 | 1.26×10¹⁸ |
| 900 | 10¹⁷ | −0.814 | +1026 | +1002 | +1002 | +1011 | +984 | 9.48×10¹³ |
| 900 | 3×10¹⁷ | −0.728 | +931 | +907 | +907 | +916 | +890 | 2.85×10¹⁴ |
| 900 | 10¹⁸ | −0.635 | +828 | +804 | +803 | +812 | +786 | 9.48×10¹⁴ |
| 900 | 3×10¹⁸ | −0.550 | +733 | +709 | +708 | +718 | +691 | 2.84×10¹⁵ |
| 900 | 10¹⁹ | −0.456 | +629 | +605 | +605 | +614 | +587 | 9.47×10¹⁵ |
| 900 | 3×10¹⁹ | −0.371 | +535 | +511 | +510 | +519 | +493 | 2.84×10¹⁶ |
| 900 | 10²⁰ | −0.277 | +431 | +407 | +407 | +416 | +389 | 9.37×10¹⁶ |
| 900 | 3×10²⁰ | −0.190 | +336 | +313 | +312 | +321 | +295 | 2.75×10¹⁷ |
| 900 | 10²¹ | −0.092 | +231 | +210 | +210 | +218 | +192 | 8.44×10¹⁷ |

With four different tenths of the k-points left out of the fit, the mean S at 300 K and 10¹⁹ holes per cm³ is +501.7, +499.5, +495.1 and +501.4.

With electrons, which are too heavy for band transport, so that these are formal values, BoltzTraP2's sums give the following, with S in μV/K:

| T (K) | Net doping per cm³ | Fermi level into the band (eV) | S xx | S yy | S zz | Mean S | Mean S in the second model | σ/τ (S/(m s)) |
| --- | --- | --- | --- | --- | --- | --- | --- | --- |
| 300 | 10¹⁷ | −0.235 | −814 | −818 | −812 | −814 | −833 | 1.63×10¹³ |
| 300 | 3×10¹⁷ | −0.207 | −720 | −723 | −717 | −719 | −738 | 4.90×10¹³ |
| 300 | 10¹⁸ | −0.176 | −616 | −619 | −613 | −616 | −634 | 1.63×10¹⁴ |
| 300 | 3×10¹⁸ | −0.147 | −521 | −524 | −518 | −521 | −540 | 4.88×10¹⁴ |
| 300 | 10¹⁹ | −0.116 | −417 | −420 | −414 | −417 | −436 | 1.62×10¹⁵ |
| 300 | 3×10¹⁹ | −0.087 | −321 | −324 | −318 | −321 | −340 | 4.78×10¹⁵ |
| 300 | 10²⁰ | −0.055 | −212 | −215 | −209 | −212 | −233 | 1.50×10¹⁶ |
| 300 | 3×10²⁰ | −0.021 | −101 | −105 | −99 | −101 | −128 | 3.73×10¹⁶ |
| 300 | 10²¹ | +0.043 | +110 | +107 | +113 | +111 | +23 | 3.51×10¹⁶ |
| 600 | 10¹⁷ | −0.480 | −815 | −816 | −813 | −815 | −845 | 8.17×10¹² |
| 600 | 3×10¹⁷ | −0.423 | −720 | −722 | −719 | −720 | −750 | 2.45×10¹³ |
| 600 | 10¹⁸ | −0.361 | −616 | −618 | −615 | −616 | −646 | 8.17×10¹³ |
| 600 | 3×10¹⁸ | −0.304 | −521 | −523 | −520 | −521 | −552 | 2.45×10¹⁴ |
| 600 | 10¹⁹ | −0.241 | −417 | −419 | −416 | −417 | −448 | 8.11×10¹⁴ |
| 600 | 3×10¹⁹ | −0.183 | −321 | −323 | −320 | −321 | −352 | 2.39×10¹⁵ |
| 600 | 10²⁰ | −0.118 | −212 | −214 | −211 | −212 | −245 | 7.53×10¹⁵ |
| 600 | 3×10²⁰ | −0.052 | −102 | −103 | −101 | −102 | −142 | 1.87×10¹⁶ |
| 600 | 10²¹ | +0.076 | +110 | +108 | +111 | +110 | −13 | 1.78×10¹⁶ |
| 900 | 10¹⁷ | −0.724 | −815 | −816 | −814 | −815 | −856 | 5.45×10¹² |
| 900 | 3×10¹⁷ | −0.639 | −720 | −721 | −719 | −720 | −761 | 1.63×10¹³ |
| 900 | 10¹⁸ | −0.545 | −617 | −618 | −616 | −616 | −657 | 5.45×10¹³ |
| 900 | 3×10¹⁸ | −0.460 | −522 | −523 | −521 | −522 | −562 | 1.63×10¹⁴ |
| 900 | 10¹⁹ | −0.366 | −418 | −419 | −417 | −417 | −458 | 5.41×10¹⁴ |
| 900 | 3×10¹⁹ | −0.280 | −322 | −323 | −321 | −321 | −363 | 1.60×10¹⁵ |
| 900 | 10²⁰ | −0.182 | −213 | −214 | −212 | −213 | −257 | 5.02×10¹⁵ |
| 900 | 3×10²⁰ | −0.082 | −102 | −103 | −101 | −102 | −156 | 1.25×10¹⁶ |
| 900 | 10²¹ | +0.108 | +104 | +106 | +109 | +107 | −38 | 1.19×10¹⁶ |

With four different tenths of the k-points left out of the fit, the mean S at 300 K and 10¹⁹ electrons per cm³ is −416.6, −416.6, −416.6 and −416.6.

#### Limits

The error bar on a Seebeck coefficient from the bands alone is its largest change when a tenth of the k-points is left out of the fit. That covers the sampling alone, and not the functional or the model. Two of the holes' bands meet within 0.1 eV of the edge. The series rounds such a crossing, which can move the mass by more than its error bar. Spin–orbit coupling is left out of F2-1, F2-3 and F2-4, though heavy elements make up much of a band edge in the run that relaxed the cell, so that side's mass is uncertain. No power factor of F2-1 is given for holes. The holes' conductivity mass is over 3 electron masses, so they would go only about an atomic spacing between collisions, and band transport doesn't describe them. No power factor of F2-1 is given for electrons. The electrons' conductivity mass is over 3 electron masses, so they would go only about an atomic spacing between collisions, and band transport doesn't describe them. The holes are so heavy that they may hop, and the Seebeck coefficient of a band then doesn't apply. The electrons are so heavy that they may hop, and the Seebeck coefficient of a band then doesn't apply. The bands are taken as rigid, and as they are at 0 K. Whether the crystal can be doped so far, or survives these temperatures, isn't decided here.
